# Simulated properties of NaZn6Cu6Ag5I24, polymorph F2 (part 4 of 4)

The nominal charges in NaZn6Cu6Ag5I24 are Na +1, Zn +2, Cu +1, Ag +1 and I -1. A structure search gave the polymorphs and their orderings their names. “The learned potential” is the interatomic potential of that search. PET-MAD and PET-OMat are open learned potentials, and are named wherever they're used. These logs supplement a report on the compound, whose other calculations supply the inputs that aren't derived here.

F2-1, one ordering of polymorph F2, as relaxed in r²SCAN+rVV10 with no U, in fractional coordinates:
P1; a 11.449, b 11.489, c 12.087, α 105.6, β 105.4, γ 106.6
Na 0.501 0.509 0.254
Zn 0.007 0.008 0.000
Zn 0.336 0.676 0.995
Zn 0.671 0.337 0.994
Zn 0.997 0.993 0.500
Zn 0.330 0.662 0.504
Zn 0.668 0.329 0.506
Cu 0.252 0.249 0.382
Cu 0.586 0.920 0.380
Cu 0.921 0.583 0.379
Cu 0.163 0.833 0.744
Cu 0.499 0.499 0.745
Cu 0.835 0.162 0.745
Ag 0.167 0.840 0.254
Ag 0.834 0.175 0.255
Ag 0.251 0.252 0.869
Ag 0.585 0.920 0.874
Ag 0.919 0.586 0.872
I 0.261 0.447 0.315
I 0.469 0.268 0.058
I 0.220 0.060 0.187
I 0.390 0.876 0.453
I 0.606 0.120 0.313
I 0.806 0.947 0.067
I 0.555 0.738 0.178
I 0.732 0.545 0.463
I 0.938 0.781 0.309
I 0.138 0.611 0.066
I 0.884 0.392 0.183
I 0.055 0.209 0.455
I 0.292 0.472 0.803
I 0.458 0.288 0.566
I 0.213 0.028 0.672
I 0.362 0.883 0.939
I 0.627 0.135 0.801
I 0.789 0.952 0.563
I 0.547 0.697 0.676
I 0.698 0.547 0.941
I 0.959 0.807 0.805
I 0.123 0.622 0.566
I 0.884 0.361 0.678
I 0.033 0.215 0.942
Na has 4 I at 2.96–2.97 Å; Zn has 4 I at 2.60–2.64 Å; Cu has 4 I at 2.59–2.60 Å; Ag has 4 I at 2.81–2.84 Å.
By those neighbours, no two Na share an anion; no two Zn share an anion; the Cu polyhedra share corners with one another and form isolated groups; the Ag polyhedra share corners with one another and form isolated groups. All the bonds between cations and anions together form a three-dimensional network.

F2-51, an ordering of polymorph F2, as relaxed in r²SCAN+rVV10 with no U, in fractional coordinates:
P1; a 11.425, b 11.437, c 12.298, α 105.6, β 105.4, γ 106.6
Na 0.335 0.674 0.998
Zn 0.505 0.497 0.266
Zn 0.170 0.839 0.735
Zn 0.500 0.502 0.737
Zn 0.838 0.169 0.748
Zn 0.162 0.834 0.264
Zn 0.833 0.168 0.250
Cu 0.254 0.248 0.380
Cu 0.917 0.586 0.380
Cu 0.001 0.999 0.496
Cu 0.332 0.662 0.503
Cu 0.669 0.333 0.498
Cu 0.585 0.919 0.865
Ag 0.589 0.920 0.384
Ag 0.004 0.005 0.006
Ag 0.666 0.332 0.001
Ag 0.254 0.254 0.874
Ag 0.919 0.581 0.872
I 0.292 0.455 0.320
I 0.454 0.284 0.083
I 0.223 0.040 0.202
I 0.368 0.872 0.449
I 0.623 0.133 0.307
I 0.772 0.953 0.061
I 0.563 0.696 0.198
I 0.717 0.546 0.450
I 0.948 0.788 0.312
I 0.116 0.619 0.087
I 0.891 0.382 0.202
I 0.042 0.202 0.431
I 0.279 0.450 0.774
I 0.464 0.289 0.560
I 0.214 0.041 0.669
I 0.380 0.905 0.926
I 0.621 0.117 0.794
I 0.811 0.957 0.577
I 0.547 0.714 0.682
I 0.695 0.555 0.935
I 0.964 0.796 0.797
I 0.123 0.621 0.560
I 0.879 0.364 0.671
I 0.037 0.233 0.948
Na has 4 I at 2.96–2.98 Å; Zn has 4 I at 2.61–2.64 Å; Cu has 4 I at 2.60–2.62 Å; Ag has 4 I at 2.80–2.84 Å.
By those neighbours, no two Na share an anion; no two Zn share an anion; the Cu polyhedra share corners with one another and form sheets; the Ag polyhedra share corners with one another and form isolated groups and chains. All the bonds between cations and anions together form a three-dimensional network.

A calculation below may use another cell or other axes, or relax the structure again.

## Band edges against the vacuum of NaZn₆Cu₆Ag₅I₂₄, polymorph F2

### Set-up

The slabs are cut from F2-51, the ordering of polymorph F2 that stands for the most weight at 300 K, 48%. The slabs are those of the surface energies, with the same indices.

A crystal's levels have no zero of their own, so a slab ties them to the vacuum. A thin slab's own levels are moved by its faces and by confinement, so the crystal's edges are carried into it instead, by the potential at the cores of the atoms in its middle. The ionisation energy runs from the valence top to the vacuum, and the electron affinity from the conduction bottom. Both depend on the face, through its dipole.

### The crystal

In r²SCAN+rVV10 on a 3×3×2 mesh, VASP printed the potential at each atom's core, and the levels at the k-points of the two edges:

```
 average (electrostatic) potential at core
       1 -51.0563       2 -60.4509       3 -60.4571       4 -60.4528       5 -60.4561
       6 -60.4667       7 -60.4392       8 -71.2131       9 -71.2128      10 -71.2199
      11 -71.2138      12 -71.2160      13 -71.2425      14 -95.7190      15 -95.7324
      16 -95.7205      17 -95.7060      18 -95.7165      19 -97.9923      20 -97.8603
      21 -97.9605      22 -97.8896      23 -97.9429      24 -97.9499      25 -97.6762
      26 -97.9688      27 -97.9800      28 -97.7039      29 -97.9138      30 -97.9576
      31 -97.6839      32 -97.9813      33 -97.8889      34 -97.7507      35 -97.9202
      36 -97.8987      37 -97.9874      38 -97.8642      39 -97.8400      40 -97.9693
      41 -97.9381      42 -97.8774

 k-point     1 :       0.0000    0.0000    0.0000
  band No.  band energies     occupation 
    202       2.8204      2.00000
    203       2.8389      2.00000
    204       2.8800      2.00000
    205       4.9673      0.00000
    206       5.7479      0.00000
    207       5.7904      0.00000
```

The highest filled level is 2.880 eV and the lowest empty one 4.967, on the crystal's own zero. The band structure of this state, which has more k-points and is given with its DFT results, found its top 0.000 eV above the mesh's, so at 2.880 eV, and a gap of 2.087.

### The (010) face

The slab has 42 atoms in 1 repeat of the crystal, and as cut is 9.4 Å thick. No thicker one was run in DFT.

This is VASP's electrostatic energy of an electron, averaged over planes, on the slab's own zero. Each pair is a height above the slab's middle in Å and the energy in eV.

```
−11.62 3.886; −11.12 3.885; −10.62 3.885; −10.12 3.885; −9.62 3.884; −9.12 3.883; −8.62 3.881; −8.12 3.879; −7.62 3.874; −7.12 3.863; −6.62 3.823; −6.12 3.654; −5.62 2.892; −5.12 0.165; −4.62 −3.041; −4.12 −3.587; −3.62 −3.213; −3.12 −4.427; −2.62 −5.337; −2.12 −4.227; −1.62 −4.159; −1.12 −4.606; −0.62 −5.794; −0.12 −6.305; 0.38 −5.702; 0.88 −5.004; 1.38 −4.254; 1.88 −4.711; 2.38 −6.303; 2.88 −6.491; 3.38 −5.121; 3.88 −4.023; 4.38 −3.934; 4.88 −2.222; 5.38 0.775; 5.88 2.667; 6.38 3.050; 6.88 3.138; 7.38 3.158; 7.88 3.162; 8.38 3.164; 8.88 3.164; 9.38 3.164; 9.88 3.165; 10.38 3.165; 10.88 3.165; 11.38 3.165
```

The vacuum level, read 1.5 Å from the cell's edge, is 3.885 eV below the slab and 3.165 above it. It changes by 0.001 eV over the next 0.7 Å inward.

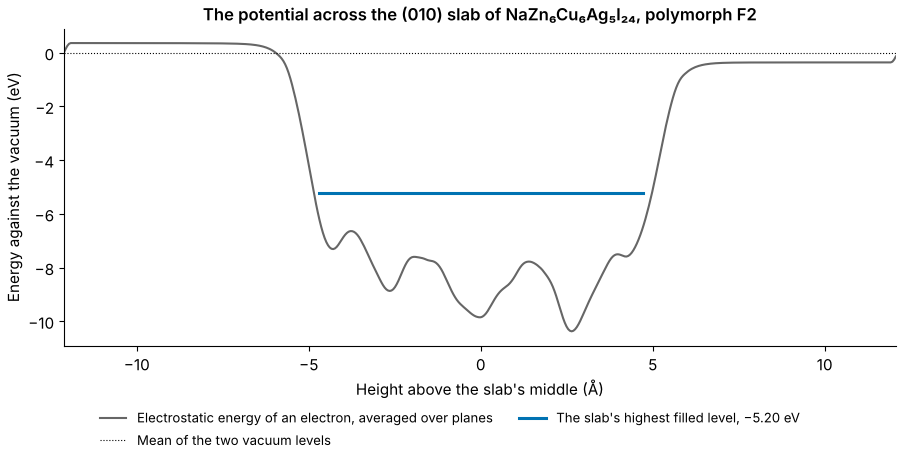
The potential across the (010) slab in r²SCAN+rVV10, with the slab's own highest filled level. The step at the cell's edge is the dipole correction.

VASP printed the potential at each atom's core, and the levels at the k-points of the slab's highest filled one and its lowest empty one:

```
 average (electrostatic) potential at core
       1 -55.8665       2 -64.8402       3 -65.0802       4 -65.4399       5 -65.4271
       6 -65.5871       7 -65.7626       8 -75.8375       9 -75.8148      10 -76.3394
      11 -76.3159      12 -76.5480      13 -76.5328      14-100.3150      15-100.6996
      16-100.7318      17-100.8532      18-100.9834      19-102.0681      20-101.7189
      21-101.7154      22-101.2262      23-102.4946      24-102.6785      25-102.6904
      26-102.4051      27-102.8961      28-102.9626      29-102.8190      30-102.7241
      31-102.9615      32-102.9863      33-103.0587      34-103.1891      35-103.2338
      36-103.1868      37-103.1072      38-103.1751      39-102.8886      40-102.8563
      41-102.7464      42-102.7843

 k-point     1 :       0.0000    0.0000    0.0000
  band No.  band energies     occupation 
    202      -2.0979      2.00000
    203      -1.8008      2.00000
    204      -1.6799      2.00000
    205       0.1333      0.00000
    206       0.5741      0.00000
    207       0.6509      0.00000
```

The potential at each atom's core, in eV, is compared with that at the same site of the crystal. The atoms marked as inner give the shift between the two zeros, and the others show how far the face's influence reaches.

| Atom | Height (Å) | In the slab | In the crystal | Shift | Inner |
| --- | --- | --- | --- | --- | --- |
| I 20 | −4.73 | −101.719 | −97.676 | −4.043 |  |
| I 19 | −4.65 | −102.068 | −97.987 | −4.081 |  |
| Na 1 | −4.32 | −55.867 | −51.056 | −4.810 |  |
| I 22 | −4.23 | −101.226 | −97.704 | −3.522 |  |
| I 21 | −4.00 | −101.715 | −97.969 | −3.746 |  |
| Cu 2 | −3.49 | −64.840 | −60.456 | −4.384 |  |
| I 23 | −3.09 | −102.495 | −97.864 | −4.630 |  |
| I 24 | −3.00 | −102.678 | −97.969 | −4.710 |  |
| Ag 14 | −2.79 | −100.315 | −95.716 | −4.599 |  |
| Cu 3 | −2.76 | −65.080 | −60.457 | −4.623 |  |
| Zn 9 | −2.60 | −75.815 | −71.213 | −4.602 |  |
| Zn 8 | −2.60 | −75.838 | −71.220 | −4.618 |  |
| I 26 | −2.06 | −102.405 | −97.684 | −4.721 |  |
| I 25 | −1.98 | −102.690 | −97.992 | −4.698 |  |
| I 27 | −1.33 | −102.896 | −97.914 | −4.982 | yes |
| I 28 | −1.15 | −102.963 | −97.938 | −5.024 | yes |
| Cu 4 | −0.83 | −65.440 | −60.467 | −4.973 | yes |
| Ag 15 | −0.82 | −100.700 | −95.721 | −4.979 | yes |
| I 29 | −0.39 | −102.819 | −97.981 | −4.838 | yes |
| I 30 | −0.34 | −102.724 | −97.860 | −4.864 | yes |
| Ag 16 | −0.04 | −100.732 | −95.706 | −5.026 | yes |
| Cu 5 | 0.03 | −65.427 | −60.451 | −4.976 | yes |
| I 31 | 0.18 | −102.962 | −97.877 | −5.084 | yes |
| I 32 | 0.50 | −102.986 | −97.958 | −5.029 | yes |
| Zn 10 | 0.84 | −76.339 | −71.214 | −5.126 | yes |
| Zn 11 | 0.85 | −76.316 | −71.243 | −5.073 | yes |
| I 33 | 1.20 | −103.059 | −97.943 | −5.116 | yes |
| I 34 | 1.36 | −103.189 | −97.920 | −5.269 | yes |
| I 36 | 2.14 | −103.187 | −97.960 | −5.226 |  |
| I 35 | 2.19 | −103.234 | −97.889 | −5.345 |  |
| Ag 17 | 2.50 | −100.853 | −95.732 | −5.121 |  |
| Cu 6 | 2.57 | −65.587 | −60.453 | −5.134 |  |
| Cu 7 | 2.59 | −65.763 | −60.439 | −5.323 |  |
| Ag 18 | 2.73 | −100.983 | −95.719 | −5.264 |  |
| I 37 | 3.04 | −103.107 | −97.899 | −5.209 |  |
| I 38 | 3.06 | −103.175 | −97.950 | −5.225 |  |
| Zn 12 | 3.54 | −76.548 | −71.213 | −5.335 |  |
| Zn 13 | 3.66 | −76.533 | −71.216 | −5.317 |  |
| I 39 | 3.84 | −102.889 | −97.751 | −5.138 |  |
| I 40 | 4.34 | −102.856 | −97.890 | −4.967 |  |
| I 42 | 4.73 | −102.784 | −97.980 | −4.804 |  |
| I 41 | 4.78 | −102.746 | −97.840 | −4.906 |  |

The 14 inner atoms' mean shift is −5.026 eV, with a scatter of 0.076 about a slope that, if it went on, would drop 0.41 eV from the middle to a side.

No band edges are taken from this face, since its two sides differ, and its middle holds a field of about 0.09 V/Å, in a slab 9 Å thick. Its own highest filled level lies 5.56 and 4.84 eV under the vacuum below and above.

### The (100) face

The slab has 42 atoms in 1 repeat of the crystal, and as cut is 9.4 Å thick. No thicker one was run in DFT.

This is VASP's electrostatic energy of an electron, averaged over planes, on the slab's own zero. Each pair is a height above the slab's middle in Å and the energy in eV.

```
−11.61 4.048; −11.11 4.048; −10.61 4.048; −10.11 4.047; −9.61 4.047; −9.11 4.047; −8.61 4.046; −8.11 4.046; −7.61 4.044; −7.11 4.035; −6.61 3.996; −6.11 3.812; −5.61 2.956; −5.11 −0.152; −4.61 −2.943; −4.11 −3.636; −3.61 −4.307; −3.11 −5.674; −2.61 −5.424; −2.11 −3.914; −1.61 −4.003; −1.11 −5.023; −0.61 −6.077; −0.11 −6.540; 0.39 −5.583; 0.89 −4.787; 1.39 −4.193; 1.89 −4.738; 2.39 −5.869; 2.89 −5.414; 3.39 −4.645; 3.89 −4.200; 4.39 −3.956; 4.89 −2.111; 5.39 0.429; 5.89 2.453; 6.39 2.964; 6.89 3.076; 7.39 3.100; 7.89 3.105; 8.39 3.107; 8.89 3.107; 9.39 3.107; 9.89 3.107; 10.39 3.108; 10.89 3.108; 11.39 3.108
```

The vacuum level, read 1.5 Å from the cell's edge, is 4.047 eV below the slab and 3.108 above it. It changes by 0.001 eV over the next 0.7 Å inward.

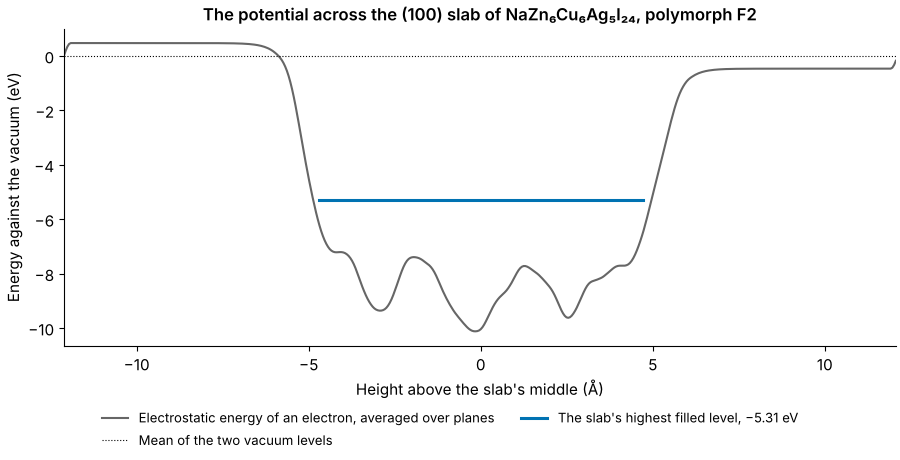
The potential across the (100) slab in r²SCAN+rVV10, with the slab's own highest filled level. The step at the cell's edge is the dipole correction.

VASP printed the potential at each atom's core, and the levels at the k-points of the slab's highest filled one and its lowest empty one:

```
 average (electrostatic) potential at core
       1 -56.3843       2 -64.8670       3 -65.1223       4 -65.4568       5 -65.4959
       6 -65.7076       7 -65.8364       8 -75.8717       9 -75.9103      10 -76.3674
      11 -76.4059      12 -76.5674      13 -76.6207      14-100.1514      15-100.3824
      16-100.8296      17-100.7663      18-101.0358      19-102.0760      20-101.9938
      21-101.6021      22-101.6944      23-102.7374      24-102.6413      25-102.6673
      26-102.7200      27-103.0065      28-102.9925      29-102.8130      30-102.8550
      31-102.7155      32-103.1546      33-103.2595      34-103.0906      35-103.0863
      36-103.2989      37-103.3064      38-102.9325      39-103.0144      40-102.8408
      41-102.8713      42-102.6267

 k-point     1 :       0.0000    0.0000    0.0000
  band No.  band energies     occupation 
    202      -2.1437      2.00000
    203      -1.8403      2.00000
    204      -1.7327      2.00000
    205       0.1222      0.00000
    206       0.4309      0.00000
    207       0.5764      0.00000
```

The potential at each atom's core, in eV, is compared with that at the same site of the crystal. The atoms marked as inner give the shift between the two zeros, and the others show how far the face's influence reaches.

| Atom | Height (Å) | In the slab | In the crystal | Shift | Inner |
| --- | --- | --- | --- | --- | --- |
| I 20 | −4.76 | −101.994 | −97.877 | −4.116 |  |
| I 19 | −4.64 | −102.076 | −97.958 | −4.118 |  |
| I 21 | −4.50 | −101.602 | −97.840 | −3.762 |  |
| I 22 | −3.94 | −101.694 | −97.980 | −3.714 |  |
| Ag 14 | −3.65 | −100.151 | −95.732 | −4.419 |  |
| Cu 2 | −3.52 | −64.867 | −60.453 | −4.414 |  |
| I 23 | −3.20 | −102.737 | −97.914 | −4.824 |  |
| I 24 | −3.06 | −102.641 | −97.938 | −4.703 |  |
| Ag 15 | −2.92 | −100.382 | −95.716 | −4.666 |  |
| Cu 3 | −2.81 | −65.122 | −60.457 | −4.665 |  |
| Zn 8 | −2.74 | −75.872 | −71.214 | −4.658 |  |
| Zn 9 | −2.63 | −75.910 | −71.243 | −4.668 |  |
| I 25 | −2.32 | −102.667 | −97.899 | −4.769 |  |
| I 26 | −1.92 | −102.720 | −97.950 | −4.770 |  |
| I 27 | −1.41 | −103.007 | −97.969 | −5.038 | yes |
| I 28 | −1.18 | −102.993 | −97.864 | −5.128 | yes |
| Cu 4 | −0.92 | −65.457 | −60.467 | −4.990 | yes |
| Ag 16 | −0.89 | −100.830 | −95.721 | −5.109 | yes |
| I 29 | −0.45 | −102.813 | −97.943 | −4.870 | yes |
| I 30 | −0.43 | −102.855 | −97.920 | −4.935 | yes |
| Ag 17 | −0.11 | −100.766 | −95.719 | −5.047 | yes |
| Cu 5 | −0.06 | −65.496 | −60.439 | −5.057 | yes |
| I 31 | 0.16 | −102.716 | −97.676 | −5.039 | yes |
| I 32 | 0.32 | −103.155 | −97.987 | −5.167 | yes |
| Zn 10 | 0.75 | −76.367 | −71.213 | −5.154 | yes |
| Zn 11 | 0.80 | −76.406 | −71.220 | −5.186 | yes |
| I 33 | 1.16 | −103.260 | −97.981 | −5.278 | yes |
| I 34 | 1.27 | −103.091 | −97.860 | −5.230 | yes |
| I 35 | 2.10 | −103.086 | −97.751 | −5.336 |  |
| I 36 | 2.13 | −103.299 | −97.890 | −5.409 |  |
| Ag 18 | 2.35 | −101.036 | −95.706 | −5.330 |  |
| Cu 6 | 2.49 | −65.708 | −60.456 | −5.252 |  |
| Na 1 | 2.64 | −56.384 | −51.056 | −5.328 |  |
| Cu 7 | 2.67 | −65.836 | −60.451 | −5.386 |  |
| I 37 | 2.95 | −103.306 | −97.992 | −5.314 |  |
| I 38 | 3.12 | −102.933 | −97.684 | −5.249 |  |
| Zn 12 | 3.63 | −76.567 | −71.213 | −5.355 |  |
| Zn 13 | 3.68 | −76.621 | −71.216 | −5.405 |  |
| I 39 | 4.00 | −103.014 | −97.960 | −5.054 |  |
| I 40 | 4.18 | −102.841 | −97.889 | −4.952 |  |
| I 41 | 4.72 | −102.871 | −97.969 | −4.902 |  |
| I 42 | 4.97 | −102.627 | −97.704 | −4.923 |  |

The 14 inner atoms' mean shift is −5.088 eV, with a scatter of 0.084 about a slope that, if it went on, would drop 0.40 eV from the middle to a side.

No band edges are taken from this face, since its two sides differ, and its middle holds a field of about 0.08 V/Å, in a slab 9 Å thick. Its own highest filled level lies 5.78 and 4.84 eV under the vacuum below and above.

### The (001) face

The slab has 42 atoms in 1 repeat of the crystal, and as cut is 10.9 Å thick. No thicker one was run in DFT.

This is VASP's electrostatic energy of an electron, averaged over planes, on the slab's own zero. Each pair is a height above the slab's middle in Å and the energy in eV.

```
−12.38 3.308; −11.88 3.308; −11.38 3.308; −10.88 3.308; −10.38 3.308; −9.88 3.307; −9.38 3.307; −8.88 3.306; −8.38 3.303; −7.88 3.289; −7.38 3.224; −6.88 2.943; −6.38 1.574; −5.88 −0.486; −5.38 −0.794; −4.88 −0.109; −4.38 −2.988; −3.88 −6.686; −3.38 −6.396; −2.88 −4.467; −2.38 −5.799; −1.88 −6.633; −1.38 −6.547; −0.88 −5.072; −0.38 −4.196; 0.12 −4.414; 0.62 −4.701; 1.12 −5.046; 1.62 −5.624; 2.12 −5.237; 2.62 −6.364; 3.12 −6.350; 3.62 −4.466; 4.12 −3.779; 4.62 −2.441; 5.12 0.203; 5.62 1.440; 6.12 2.464; 6.62 3.651; 7.12 3.945; 7.62 4.012; 8.12 4.028; 8.62 4.031; 9.12 4.032; 9.62 4.032; 10.12 4.032; 10.62 4.032; 11.12 4.032; 11.62 4.032; 12.12 4.032; 12.62 4.032
```

The vacuum level, read 1.5 Å from the cell's edge, is 3.308 eV below the slab and 4.032 above it. It changes by 0.000 eV over the next 0.7 Å inward.

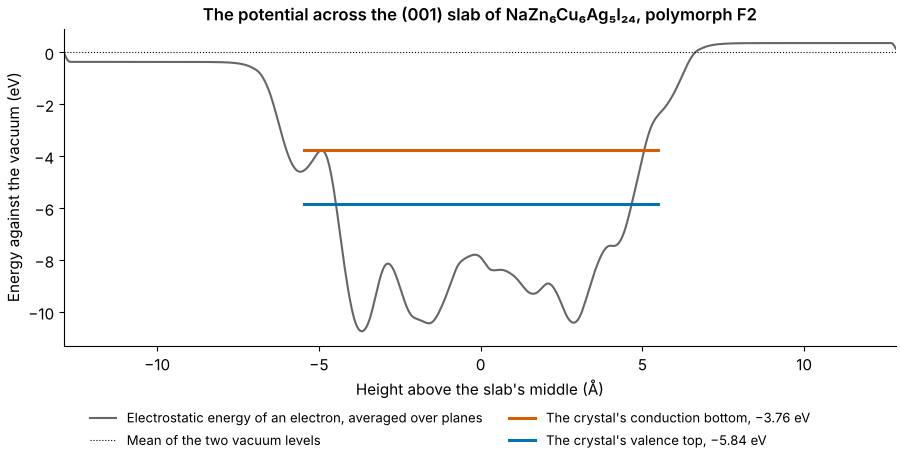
The potential across the (001) slab in r²SCAN+rVV10, with the crystal's band edges placed on it. The step at the cell's edge is the dipole correction.

VASP printed the potential at each atom's core, and the levels at the k-points of the slab's highest filled one and its lowest empty one:

```
 average (electrostatic) potential at core
       1 -56.8273       2 -65.6916       3 -65.4742       4 -65.7434       5 -65.4036
       6 -65.2663       7 -65.2598       8 -76.3649       9 -76.3975      10 -76.2271
      11 -76.4257      12 -75.3405      13 -76.3309      14-100.8574      15-100.8360
      16-100.6845      17-101.0848      18-100.5928      19-102.1053      20-102.3406
      21-102.8441      22-103.0908      23-102.5748      24-102.8693      25-103.1358
      26-102.5734      27-103.2011      28-103.1017      29-102.9644      30-102.9618
      31-103.0514      32-102.9601      33-103.1768      34-102.4985      35-102.9624
      36-103.0710      37-102.4912      38-103.0292      39-101.9192      40-102.4610
      41-102.4538      42-100.9789

 k-point     1 :       0.0000    0.0000    0.0000
  band No.  band energies     occupation 
    202      -2.1865      2.00000
    203      -2.1529      2.00000
    204      -2.0469      2.00000
    205       0.0707      0.00000
    206       0.5664      0.00000
    207       0.6705      0.00000
```

The potential at each atom's core, in eV, is compared with that at the same site of the crystal. The atoms marked as inner give the shift between the two zeros, and the others show how far the face's influence reaches.

| Atom | Height (Å) | In the slab | In the crystal | Shift | Inner |
| --- | --- | --- | --- | --- | --- |
| I 19 | −5.82 | −102.105 | −97.860 | −4.245 |  |
| I 20 | −5.50 | −102.341 | −97.950 | −4.391 |  |
| Na 1 | −4.57 | −56.827 | −51.056 | −5.771 |  |
| I 21 | −3.96 | −102.844 | −97.877 | −4.967 |  |
| Ag 15 | −3.86 | −100.836 | −95.721 | −5.115 |  |
| I 22 | −3.86 | −103.091 | −97.864 | −5.227 |  |
| I 23 | −3.73 | −102.575 | −97.751 | −4.824 |  |
| Ag 14 | −3.63 | −100.857 | −95.732 | −5.125 |  |
| Ag 16 | −3.27 | −100.684 | −95.706 | −4.978 |  |
| Cu 2 | −3.21 | −65.692 | −60.439 | −5.252 |  |
| I 24 | −2.68 | −102.869 | −97.840 | −5.029 |  |
| I 25 | −2.26 | −103.136 | −97.920 | −5.216 |  |
| I 26 | −2.07 | −102.573 | −97.684 | −4.890 | yes |
| Ag 17 | −1.88 | −101.085 | −95.716 | −5.368 |  |
| Zn 8 | −1.79 | −76.365 | −71.214 | −5.151 | yes |
| Zn 9 | −1.66 | −76.397 | −71.220 | −5.178 | yes |
| Zn 10 | −1.65 | −76.227 | −71.213 | −5.014 | yes |
| I 27 | −1.07 | −103.201 | −97.987 | −5.214 | yes |
| I 28 | −0.95 | −103.102 | −97.938 | −5.164 | yes |
| I 29 | −0.92 | −102.964 | −97.889 | −5.075 | yes |
| I 30 | 0.09 | −102.962 | −97.899 | −5.063 | yes |
| I 31 | 0.28 | −103.051 | −97.981 | −5.070 | yes |
| I 32 | 0.28 | −102.960 | −97.969 | −4.991 | yes |
| Cu 3 | 0.91 | −65.474 | −60.456 | −5.018 | yes |
| Cu 4 | 0.96 | −65.743 | −60.467 | −5.277 | yes |
| Cu 5 | 0.98 | −65.404 | −60.453 | −4.951 | yes |
| I 33 | 1.49 | −103.177 | −97.969 | −5.208 | yes |
| I 34 | 1.50 | −102.499 | −97.890 | −4.609 | yes |
| I 35 | 1.69 | −102.962 | −97.958 | −5.005 | yes |
| Cu 7 | 2.30 | −65.260 | −60.457 | −4.803 |  |
| Ag 18 | 2.31 | −100.593 | −95.719 | −4.874 |  |
| Cu 6 | 2.33 | −65.266 | −60.451 | −4.815 |  |
| I 36 | 2.92 | −103.071 | −97.992 | −5.079 |  |
| I 37 | 2.99 | −102.491 | −97.980 | −4.511 |  |
| Zn 11 | 2.99 | −76.426 | −71.213 | −5.213 |  |
| Zn 13 | 3.04 | −76.331 | −71.243 | −5.088 |  |
| I 38 | 3.10 | −103.029 | −97.943 | −5.086 |  |
| Zn 12 | 3.74 | −75.341 | −71.216 | −4.125 |  |
| I 39 | 4.26 | −101.919 | −97.960 | −3.959 |  |
| I 40 | 4.29 | −102.461 | −97.914 | −4.547 |  |
| I 41 | 4.49 | −102.454 | −97.676 | −4.778 |  |
| I 42 | 5.64 | −100.979 | −97.704 | −3.275 |  |

The 16 inner atoms' mean shift is −5.055 eV, with a scatter of 0.150 about a slope that, if it went on, would drop 0.15 eV from the middle to a side.

So the crystal's valence top lies at 2.880 + (−5.055) = −2.175 eV on the slab's zero. The ionisation energy is 3.670 − (−2.175) = 5.845 eV, as the mean of 5.48 below and 6.21 above. The electron affinity is that less the gap, 5.845 − 2.087 = 3.758 eV.

At each point of the relaxation the driver returned the mean vacuum level and the held cores' mean potential, in eV.

| Point | Vacuum | Cores | Difference |
| --- | --- | --- | --- |
| 1 | 3.674 | −90.940 | 94.614 |
| 2 | 3.670 | −90.941 | 94.611 |

For both energies the error in eV is 0.150 for the inner cores' scatter, 0.152 for the field inside, 0.003 for the last step of the relaxation and 0.000 for the mesh, which combine as √(0.150² + 0.152² + 0.003² + 0.000²) = 0.214, with the mesh's taken from (100). The slab's highest filled level lies 0.13 eV above the crystal's valence top. Within the atoms' spheres it is 60% Cu d and 36% I p, with 14% on the 31% of the atoms that lie within 2.5 Å of the outermost. The slab's lowest empty level lies 0.16 eV above the crystal's conduction bottom. Within the atoms' spheres it is 29% I p, 23% Zn s and 22% I s, with 29% on the 31% of the atoms that lie within 2.5 Å of the outermost.

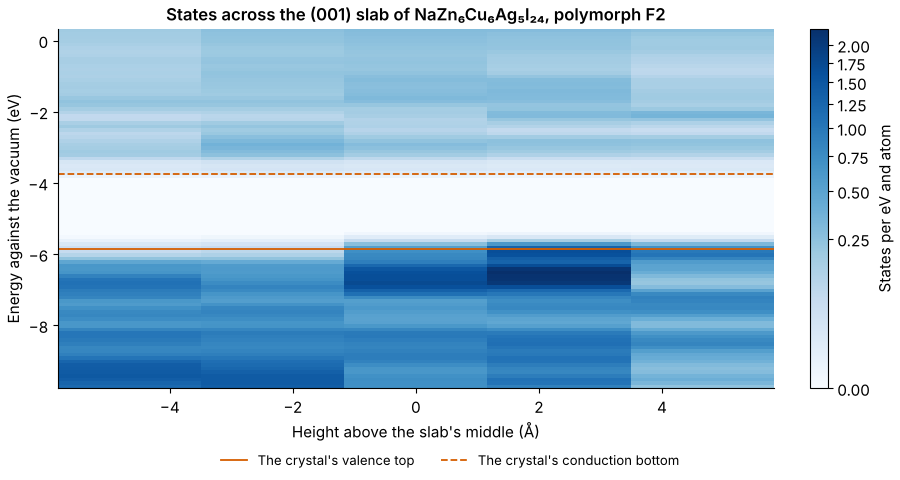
The density of states in slices across the (001) slab in r²SCAN+rVV10, counting only what lies within the atoms' spheres, with each atom shared between its two nearest slices. It comes from a 2×2×1 mesh with each level broadened by a Gaussian of 0.1 eV, so edges are blurred and a wide band can show false dips. The colour scale is stretched at its low end, so that faint states show.

These are the states per eV and atom near the edges, by slices of height in Å. Energies are in eV from the crystal's valence top.

| Energy | −5.8 to −3.5 | −3.5 to −1.2 | −1.2 to 1.2 | 1.2 to 3.5 | 3.5 to 5.8 |
| --- | --- | --- | --- | --- | --- |
| −2.47 | 1.025 | 0.918 | 0.985 | 1.049 | 0.713 |
| −2.27 | 0.841 | 0.831 | 0.820 | 0.741 | 0.425 |
| −2.07 | 0.639 | 0.658 | 0.521 | 0.464 | 0.298 |
| −1.87 | 0.812 | 0.799 | 0.522 | 0.574 | 0.553 |
| −1.67 | 0.703 | 0.825 | 0.614 | 0.799 | 0.799 |
| −1.47 | 0.627 | 0.553 | 0.546 | 0.729 | 0.844 |
| −1.27 | 0.896 | 0.661 | 1.102 | 1.010 | 0.793 |
| −1.07 | 1.060 | 0.847 | 1.617 | 1.663 | 0.284 |
| −0.87 | 1.049 | 0.665 | 1.661 | 2.144 | 0.236 |
| −0.67 | 0.661 | 0.586 | 1.627 | 2.248 | 0.410 |
| −0.47 | 0.641 | 0.587 | 1.221 | 1.683 | 0.505 |
| −0.27 | 0.238 | 0.240 | 0.819 | 1.366 | 0.848 |
| −0.07 | 0.073 | 0.097 | 0.719 | 1.654 | 0.990 |
| 0.13 | 0.020 | 0.030 | 0.261 | 0.601 | 0.316 |
| 0.33 | 0.000 | 0.001 | 0.010 | 0.021 | 0.011 |
| 0.53 | 0.000 | 0.000 | 0.000 | 0.000 | 0.000 |
| 0.73 | 0.000 | 0.000 | 0.000 | 0.000 | 0.000 |
| 0.93 | 0.000 | 0.000 | 0.000 | 0.000 | 0.000 |
| 1.13 | 0.000 | 0.000 | 0.000 | 0.000 | 0.000 |
| 1.33 | 0.000 | 0.000 | 0.000 | 0.000 | 0.000 |
| 1.53 | 0.000 | 0.000 | 0.000 | 0.000 | 0.000 |
| 1.73 | 0.000 | 0.000 | 0.000 | 0.000 | 0.000 |
| 1.93 | 0.000 | 0.000 | 0.000 | 0.000 | 0.000 |
| 2.13 | 0.012 | 0.015 | 0.012 | 0.009 | 0.009 |
| 2.33 | 0.019 | 0.025 | 0.020 | 0.015 | 0.016 |
| 2.53 | 0.087 | 0.128 | 0.090 | 0.061 | 0.056 |
| 2.73 | 0.188 | 0.297 | 0.219 | 0.188 | 0.179 |
| 2.93 | 0.156 | 0.362 | 0.282 | 0.245 | 0.234 |
| 3.13 | 0.105 | 0.263 | 0.185 | 0.176 | 0.167 |
| 3.33 | 0.127 | 0.184 | 0.111 | 0.075 | 0.061 |
| 3.53 | 0.151 | 0.180 | 0.129 | 0.156 | 0.138 |
| 3.73 | 0.081 | 0.099 | 0.160 | 0.301 | 0.350 |
| 3.93 | 0.168 | 0.167 | 0.169 | 0.231 | 0.203 |
| 4.13 | 0.240 | 0.240 | 0.282 | 0.272 | 0.172 |
| 4.33 | 0.173 | 0.189 | 0.291 | 0.302 | 0.181 |
| 4.53 | 0.169 | 0.206 | 0.265 | 0.290 | 0.150 |

### The hybrid's correction

A semilocal functional usually puts a crystal's filled levels too high and its gap too narrow. The effect of the hybrid HSE06 is found on a thin slab of 42 atoms cut on (100) and relaxed in PET-MAD, and on the crystal. Each is run in both functionals at one geometry, cutoff (500 eV) and mesh, so that those errors cancel. The slab gives the move of the valence top against the vacuum, and the crystal the change of the gap.

The thin slab in r²SCAN+rVV10, with its cycles, its levels at the two edges and its planar average:

```
       N       E                     dE             d eps       ncg     rms          rms(c)
DAV:   1    -0.810632366015E+03   -0.81063E+03   -0.11917E+01   825   0.171E+01    0.802E+00
DAV:   2    -0.810323724123E+03    0.30864E+00   -0.15423E+00   750   0.109E+01    0.537E+00
DAV:   3    -0.810319175400E+03    0.45487E-02   -0.65368E-01   930   0.433E+00    0.453E+00
DAV:   4    -0.810319450581E+03   -0.27518E-03   -0.16387E-01   885   0.324E+00    0.233E+00
DAV:   5    -0.810318595108E+03    0.85547E-03   -0.92688E-02   900   0.225E+00    0.572E-01
DAV:   6    -0.810317132594E+03    0.14625E-02   -0.23025E-02   870   0.120E+00    0.439E-01
DAV:   7    -0.810316443687E+03    0.68891E-03   -0.70652E-03   915   0.579E-01    0.305E-01
DAV:   8    -0.810316321332E+03    0.12235E-03   -0.18845E-03   810   0.166E-01    0.153E-01
DAV:   9    -0.810316103822E+03    0.21751E-03   -0.63922E-04   915   0.212E-01    0.567E-02
DAV:  10    -0.810316165171E+03   -0.61350E-04   -0.40360E-04   900   0.805E-02    0.679E-02
DAV:  11    -0.810316159987E+03    0.51848E-05   -0.22475E-05   435   0.534E-02
   1 F= -.81031616E+03 E0= -.81031616E+03  d E =-.177325E-58

 k-point     1 :       0.0000    0.0000    0.0000
  band No.  band energies     occupation 
    202      -2.1262      2.00000
    203      -1.8334      2.00000
    204      -1.7006      2.00000
    205       0.1030      0.00000
    206       0.4155      0.00000
    207       0.5563      0.00000

−11.61 4.102; −11.11 4.102; −10.61 4.102; −10.11 4.101; −9.61 4.101; −9.11 4.100; −8.61 4.099; −8.11 4.097; −7.61 4.093; −7.11 4.080; −6.61 4.032; −6.11 3.824; −5.61 2.882; −5.11 −0.440; −4.61 −3.052; −4.11 −3.539; −3.61 −4.213; −3.11 −5.538; −2.61 −5.245; −2.11 −3.845; −1.61 −3.995; −1.11 −5.033; −0.61 −6.088; −0.11 −6.553; 0.39 −5.593; 0.89 −4.780; 1.39 −4.119; 1.89 −4.588; 2.39 −5.914; 2.89 −5.561; 3.39 −4.494; 3.89 −4.020; 4.39 −4.071; 4.89 −2.415; 5.39 0.279; 5.89 2.398; 6.39 2.927; 6.89 3.044; 7.39 3.069; 7.89 3.075; 8.39 3.076; 8.89 3.076; 9.39 3.076; 9.89 3.076; 10.39 3.076; 10.89 3.076; 11.39 3.076
```

The crystal in r²SCAN+rVV10:

```
       N       E                     dE             d eps       ncg     rms          rms(c)
DAV:   1    -0.814778428358E+03   -0.81478E+03   -0.12597E+01   750   0.170E+01    0.882E+00
DAV:   2    -0.814442726141E+03    0.33570E+00   -0.46108E+00   720   0.211E+01    0.564E+00
DAV:   3    -0.814444957253E+03   -0.22311E-02   -0.73115E-01   825   0.536E+00    0.305E+00
DAV:   4    -0.814445834210E+03   -0.87696E-03   -0.10570E-01   870   0.250E+00    0.622E-01
DAV:   5    -0.814445171793E+03    0.66242E-03   -0.42402E-02   750   0.166E+00    0.366E-01
DAV:   6    -0.814446165648E+03   -0.99386E-03   -0.10209E-02   915   0.372E-01    0.323E-01
DAV:   7    -0.814446108294E+03    0.57355E-04   -0.52793E-04   855   0.109E-01    0.265E-01
DAV:   8    -0.814446036155E+03    0.72138E-04   -0.44864E-04   795   0.217E-01    0.128E-01
DAV:   9    -0.814445982734E+03    0.53421E-04   -0.23471E-04   825   0.167E-01    0.993E-02
DAV:  10    -0.814445992285E+03   -0.95508E-05   -0.20147E-04   780   0.750E-02    0.680E-02
DAV:  11    -0.814445990399E+03    0.18855E-05   -0.12622E-05   345   0.255E-02
   1 F= -.81444599E+03 E0= -.81444599E+03  d E =-.318533E-22

 k-point     1 :       0.0000    0.0000    0.0000
  band No.  band energies     occupation 
    202       2.8308      2.00000
    203       2.8484      2.00000
    204       2.8906      2.00000
    205       4.9696      0.00000
    206       5.7508      0.00000
    207       5.7935      0.00000
```

The thin slab in HSE06, with its cycles, its levels at the two edges and its planar average:

```
       N       E                     dE             d eps       ncg     rms          rms(c)
DAV:   1    -0.970701234933E+02   -0.97070E+02   -0.15519E+01   990   0.342E+01    0.124E+01
DAV:   2    -0.970452364861E+02    0.24887E-01   -0.49462E+00   900   0.141E+01    0.153E+01
DAV:   3    -0.973118345143E+02   -0.26660E+00   -0.37579E-01   900   0.467E+00    0.175E+01
DAV:   4    -0.968537641455E+02    0.45807E+00   -0.12294E+00   660   0.133E+01    0.897E+00
DAV:   5    -0.969160646816E+02   -0.62301E-01   -0.94027E-01   900   0.308E+00    0.431E+00
DAV:   6    -0.969049474383E+02    0.11117E-01   -0.88252E-02   840   0.263E+00    0.278E+00
DAV:   7    -0.969129204043E+02   -0.79730E-02   -0.58496E-02   810   0.212E+00    0.142E+00
DAV:   8    -0.968937403258E+02    0.19180E-01   -0.50447E-02   810   0.314E+00    0.657E-01
DAV:   9    -0.969006460252E+02   -0.69057E-02   -0.64343E-02   960   0.701E-01    0.303E-01
DAV:  10    -0.969009555162E+02   -0.30949E-03   -0.32127E-03   900   0.252E-01    0.275E-01
DAV:  11    -0.969011847305E+02   -0.22921E-03   -0.52286E-04   840   0.112E-01    0.308E-01
DAV:  12    -0.968985259972E+02    0.26587E-02   -0.38968E-03   660   0.784E-01    0.203E-01
DAV:  13    -0.968987671736E+02   -0.24118E-03   -0.86479E-03   960   0.492E-01    0.157E-01
DAV:  14    -0.968989511493E+02   -0.18398E-03   -0.10070E-03   840   0.152E-01    0.183E-01
DAV:  15    -0.968989815593E+02   -0.30410E-04   -0.94208E-05   840   0.108E-01    0.167E-01
DAV:  16    -0.968989924088E+02   -0.10849E-04   -0.16621E-04   990   0.720E-02    0.173E-01
DAV:  17    -0.968989280735E+02    0.64335E-04   -0.66984E-05   840   0.986E-02    0.140E-01
DAV:  18    -0.968989150616E+02    0.13012E-04   -0.14953E-04   960   0.762E-02    0.102E-01
DAV:  19    -0.968989324590E+02   -0.17397E-04   -0.20007E-05   630   0.375E-02    0.939E-02
DAV:  20    -0.968989390380E+02   -0.65790E-05   -0.11404E-05   570   0.407E-02    0.655E-02
DAV:  21    -0.968989818085E+02   -0.42770E-04   -0.22103E-04   900   0.157E-01    0.310E-02
DAV:  22    -0.968989750829E+02    0.67256E-05   -0.93148E-05   870   0.511E-02    0.299E-02
DAV:  23    -0.968989682024E+02    0.68805E-05   -0.32679E-06   480   0.212E-02    0.265E-02
DAV:  24    -0.968989636744E+02    0.45279E-05   -0.18437E-05   660   0.345E-02    0.177E-02
DAV:  25    -0.968989682031E+02   -0.45286E-05   -0.81031E-06   510   0.137E-02    0.121E-02
DAV:  26    -0.968989714212E+02   -0.32181E-05   -0.29636E-06   450   0.894E-03
   1 F= -.96898971E+02 E0= -.96898971E+02  d E =-.148724E-12

 k-point     1 :       0.0000    0.0000    0.0000
  band No.  band energies     occupation 
    202      -2.8952      2.00000
    203      -2.6405      2.00000
    204      -2.4537      2.00000
    205       0.2823      0.00000
    206       0.6603      0.00000
    207       0.8158      0.00000

−11.61 4.110; −11.11 4.109; −10.61 4.109; −10.11 4.109; −9.61 4.109; −9.11 4.109; −8.61 4.109; −8.11 4.108; −7.61 4.105; −7.11 4.096; −6.61 4.051; −6.11 3.847; −5.61 2.907; −5.11 −0.408; −4.61 −3.011; −4.11 −3.493; −3.61 −4.164; −3.11 −5.496; −2.61 −5.224; −2.11 −3.849; −1.61 −4.001; −1.11 −5.025; −0.61 −6.075; −0.11 −6.547; 0.39 −5.605; 0.89 −4.808; 1.39 −4.159; 1.89 −4.616; 2.39 −5.920; 2.89 −5.568; 3.39 −4.507; 3.89 −4.039; 4.39 −4.091; 4.89 −2.434; 5.39 0.260; 5.89 2.376; 6.39 2.910; 6.89 3.028; 7.39 3.054; 7.89 3.060; 8.39 3.061; 8.89 3.061; 9.39 3.061; 9.89 3.061; 10.39 3.061; 10.89 3.061; 11.39 3.062
```

The crystal in HSE06:

```
       N       E                     dE             d eps       ncg     rms          rms(c)
DAV:   1    -0.988686308990E+02   -0.98869E+02   -0.15182E+01  1080   0.301E+01    0.141E+01
DAV:   2    -0.987288947271E+02    0.13974E+00   -0.41991E+00   960   0.123E+01    0.154E+01
DAV:   3    -0.988014088923E+02   -0.72514E-01   -0.25787E-01   780   0.997E-01    0.157E+01
DAV:   4    -0.986854519769E+02    0.11596E+00   -0.93628E-01   720   0.962E+00    0.134E+01
DAV:   5    -0.988272860717E+02   -0.14183E+00   -0.73489E-01   780   0.794E+00    0.125E+01
DAV:   6    -0.994974639098E+02   -0.67018E+00   -0.45172E+00   780   0.222E+01    0.780E+00
DAV:   7    -0.996209091696E+02   -0.12345E+00   -0.21813E+00   900   0.323E+00    0.825E+00
DAV:   8    -0.997335214413E+02   -0.11261E+00   -0.11978E-01   960   0.122E+00    0.875E+00
DAV:   9    -0.995034884025E+02    0.23003E+00   -0.36604E-02   900   0.172E+00    0.813E+00
DAV:  10    -0.988912694255E+02    0.61222E+00   -0.70246E-01   960   0.534E+00    0.577E+00
DAV:  11    -0.988825332494E+02    0.87362E-02   -0.19855E-01   960   0.115E+00    0.510E+00
DAV:  12    -0.988885472233E+02   -0.60140E-02   -0.73619E-03   900   0.216E-01    0.500E+00
DAV:  13    -0.988831673304E+02    0.53799E-02   -0.64747E-04  1140   0.118E-01    0.494E+00
DAV:  14    -0.988883215634E+02   -0.51542E-02   -0.80365E-05   840   0.615E-02    0.496E+00
DAV:  15    -0.988088489978E+02    0.79473E-01   -0.24193E-02   840   0.117E+00    0.442E+00
DAV:  16    -0.986144912319E+02    0.19436E+00   -0.37389E-01   900   0.449E+00    0.275E+00
DAV:  17    -0.986195815116E+02   -0.50903E-02   -0.16332E-01  1020   0.127E+00    0.246E+00
DAV:  18    -0.986136631505E+02    0.59184E-02   -0.19918E-02   960   0.938E-01    0.235E+00
DAV:  19    -0.986123682273E+02    0.12949E-02   -0.49343E-03   960   0.244E-01    0.224E+00
DAV:  20    -0.986111846803E+02    0.11835E-02   -0.90928E-04   960   0.172E-01    0.197E+00
DAV:  21    -0.986081900340E+02    0.29946E-02   -0.85986E-04  1020   0.232E-01    0.151E+00
DAV:  22    -0.986069416977E+02    0.12483E-02   -0.80080E-04  1140   0.118E-01    0.120E+00
DAV:  23    -0.986067528624E+02    0.18884E-03   -0.11694E-04  1020   0.385E-02    0.112E+00
DAV:  24    -0.986033517531E+02    0.34011E-02   -0.30598E-03  1020   0.587E-01    0.753E-01
DAV:  25    -0.986028505766E+02    0.50118E-03   -0.24962E-03  1140   0.206E-01    0.513E-01
DAV:  26    -0.986028704072E+02   -0.19831E-04   -0.31201E-04  1020   0.925E-02    0.390E-01
DAV:  27    -0.986025738820E+02    0.29653E-03   -0.12196E-04  1020   0.112E-01    0.288E-01
DAV:  28    -0.986021589684E+02    0.41491E-03   -0.49551E-04  1020   0.224E-01    0.166E-01
DAV:  29    -0.986021058792E+02    0.53089E-04   -0.52322E-04  1140   0.110E-01    0.975E-02
DAV:  30    -0.986020761008E+02    0.29778E-04   -0.94052E-05  1020   0.782E-02    0.694E-02
DAV:  31    -0.986020683869E+02    0.77139E-05   -0.10991E-04  1020   0.705E-02    0.438E-02
DAV:  32    -0.986020767096E+02   -0.83227E-05   -0.34604E-05   960   0.270E-02    0.348E-02
DAV:  33    -0.986020770378E+02   -0.32821E-06   -0.16948E-06   480   0.700E-03
   1 F= -.98602077E+02 E0= -.98602077E+02  d E =-.773738E-29

 k-point     1 :       0.0000    0.0000    0.0000
  band No.  band energies     occupation 
    202       2.1109      2.00000
    203       2.1199      2.00000
    204       2.1458      2.00000
    205       5.1942      0.00000
    206       6.0327      0.00000
    207       6.0781      0.00000
```

| eV | r²SCAN+rVV10 | HSE06 |
| --- | --- | --- |
| Slab (1×1×1): vacuum level | 3.589 | 3.585 |
| Slab: highest filled level | −1.701 | −2.454 |
| Slab: their difference | 5.290 | 6.039 |
| Crystal (1×1×1): highest filled level | 2.891 | 2.146 |
| Crystal: lowest empty level | 4.970 | 5.194 |
| Crystal: gap on that mesh | 2.079 | 3.048 |

HSE06 changes the ionisation energy by 6.039 − 5.290 = +0.749 eV, and the gap by +0.969 eV, to 3.06. The electron affinity therefore changes by −0.220 eV. These changes are applied to every face, which assumes that the thin slab's levels respond as the crystal's do. As a test, the thin slab's own gap goes from 1.804 to 2.736 eV, a change that differs from the crystal's by 0.037 eV. That is taken as the error of the shift, though it tests the gap and not the valence top alone.

### The alignment

| Face | Ionisation energy, r²SCAN+rVV10 (eV) | Electron affinity (eV) | Ionisation energy, shifted by HSE06 (eV) | Electron affinity (eV) |
| --- | --- | --- | --- | --- |
| (001) | 5.84 | 3.76 | 6.59 | 3.54 |

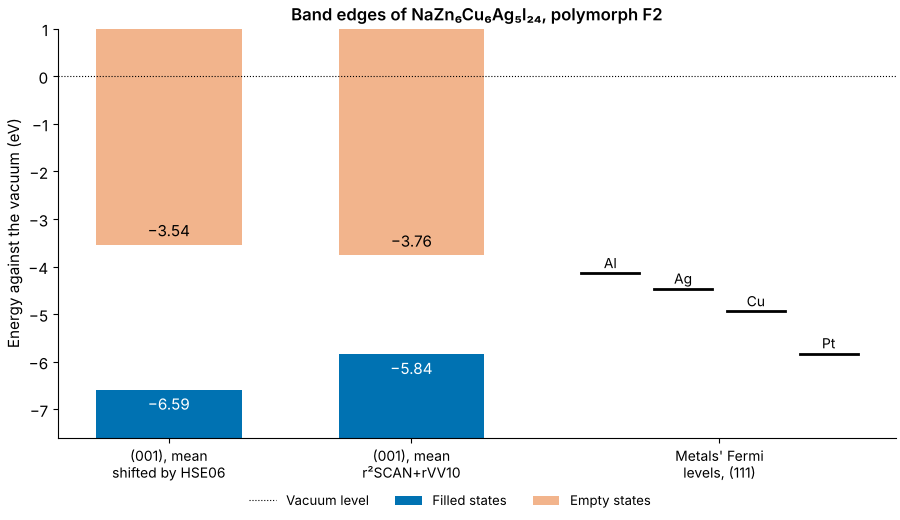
The band edges against the vacuum, face by face, beside the Fermi levels of metals as calculated in r²SCAN+rVV10. A mean is that of a slab's two unlike sides.

In r²SCAN+rVV10 the (001) slab has no state as much as 0.15 eV inside the crystal's gap, on its k-mesh.

By the Schottky–Mott rule a metal of work function Φ has a barrier of Φ less the affinity for electrons, and of the ionisation energy less Φ for holes. A negative barrier means that carriers spill in. Real interfaces have states of their own, which draw the barriers toward a common value. The metals' work functions come from (111) slabs, calculated in r²SCAN+rVV10 by the same method. For each, the Fermi level and the planar average were:

```
Al, 9 layers, 20×20×1 mesh

 E-fermi :   4.0038     XC(G=0):  -7.6679     alpha+bet : -9.9940

−14.64 8.146; −13.14 8.146; −11.64 8.032; −10.14 3.371; −8.64 −3.695; −7.14 −11.490; −5.64 3.044; −4.14 −6.661; −2.64 −9.401; −1.14 3.188; 0.36 −9.142; 1.86 −6.858; 3.36 3.047; 4.86 −11.383; 6.36 −4.547; 7.86 2.814; 9.36 −13.411; 10.86 7.278; 12.36 8.130; 13.86 8.147; 15.36 8.145
```

So Al has 8.146 − (4.004) = 4.14 eV.

```
Ag, 9 layers, 20×20×1 mesh

 E-fermi :   3.0705     XC(G=0):  -8.9833     alpha+bet : -6.3007

−15.12 7.538; −13.62 7.537; −12.12 7.489; −10.62 5.384; −9.12 −10.134; −7.62 −4.396; −6.12 2.654; −4.62 −13.264; −3.12 0.235; −1.62 −0.237; −0.12 −13.071; 1.38 2.918; 2.88 −5.026; 4.38 −9.917; 5.88 3.656; 7.38 −9.875; 8.88 −4.741; 10.38 3.585; 11.88 7.450; 13.38 7.536; 14.88 7.538
```

So Ag has 7.538 − (3.070) = 4.47 eV.

```
Cu, 10 layers, 22×22×1 mesh

 E-fermi :   1.7365     XC(G=0):  -9.4817     alpha+bet : -7.3724

−14.81 6.679; −13.31 6.674; −11.81 6.627; −10.31 4.255; −8.81 −5.879; −7.31 −8.695; −5.81 −1.137; −4.31 0.255; −2.81 −7.567; −1.31 −7.301; 0.19 0.661; 1.69 −1.623; 3.19 −9.003; 4.69 −5.147; 6.19 1.355; 7.69 −3.765; 9.19 −9.046; 10.69 5.743; 12.19 6.656; 13.69 6.675; 15.19 6.680
```

So Cu has 6.679 − (1.736) = 4.94 eV.

```
Pt, 9 layers, 20×20×1 mesh

 E-fermi :   4.3449     XC(G=0): -10.1580     alpha+bet : -9.2344

−14.69 10.172; −13.19 10.170; −11.69 10.127; −10.19 6.765; −8.69 −10.223; −7.19 −10.721; −5.69 3.965; −4.19 −12.144; −2.69 −10.215; −1.19 3.995; 0.31 −12.902; 1.81 −9.117; 3.31 3.831; 4.81 −13.684; 6.31 −8.427; 7.81 4.113; 9.31 −14.334; 10.81 9.616; 12.31 10.164; 13.81 10.171; 15.31 10.172
```

So Pt has 10.172 − (4.345) = 5.83 eV.

The barriers are those on (001), as the mean of its two sides, in the HSE06-shifted levels, whose ionisation energy is 6.59 eV and affinity 3.54 eV.

| Metal | Φ on (111) (eV) | Barrier for electrons (eV) | Barrier for holes (eV) |
| --- | --- | --- | --- |
| Al | 4.14 | 0.60 | 2.45 |
| Ag | 4.47 | 0.93 | 2.13 |
| Cu | 4.94 | 1.41 | 1.65 |
| Pt | 5.83 | 2.29 | 0.77 |

### Other orderings of this polymorph

#### F2-199

It stands for 31% of the weight at 300 K. For its crystal VASP printed:

```
 average (electrostatic) potential at core
       1 -51.0272       2 -60.4493       3 -60.4596       4 -60.4425       5 -60.4496
       6 -60.4421       7 -60.4473       8 -71.2032       9 -71.2303      10 -71.1998
      11 -71.2228      12 -71.2224      13 -71.2151      14 -95.7211      15 -95.7010
      16 -95.7177      17 -95.7211      18 -95.6999      19 -97.8405      20 -97.9180
      21 -97.9315      22 -97.9688      23 -97.7454      24 -97.9579      25 -97.9358
      26 -97.6862      27 -97.9091      28 -97.8935      29 -97.8809      30 -97.8967
      31 -97.9513      32 -97.6952      33 -97.9855      34 -97.9683      35 -97.9523
      36 -97.9686      37 -97.9090      38 -97.8618      39 -97.9202      40 -97.8667
      41 -97.6691      42 -97.9492

 k-point     1 :       0.0000    0.0000    0.0000
  band No.  band energies     occupation 
    202       2.8229      2.00000
    203       2.8401      2.00000
    204       2.8682      2.00000
    205       4.9742      0.00000
    206       5.7195      0.00000
    207       5.8196      0.00000
```

With the k-points of its band structure as well, its valence top is 2.868 eV, and its gap is 2.105 eV.

##### The (010) face of F2-199

The slab has 42 atoms in 1 repeat of the crystal, and as cut is 9.7 Å thick. No thicker one was run in DFT.

This is VASP's electrostatic energy of an electron, averaged over planes, on the slab's own zero. Each pair is a height above the slab's middle in Å and the energy in eV.

```
−11.76 4.029; −11.26 4.029; −10.76 4.029; −10.26 4.028; −9.76 4.028; −9.26 4.027; −8.76 4.026; −8.26 4.025; −7.76 4.022; −7.26 4.015; −6.76 3.986; −6.26 3.856; −5.76 3.277; −5.26 0.890; −4.76 −2.192; −4.26 −3.986; −3.76 −4.692; −3.26 −5.225; −2.76 −5.476; −2.26 −4.055; −1.76 −3.813; −1.26 −4.707; −0.76 −5.930; −0.26 −6.912; 0.24 −5.990; 0.74 −4.735; 1.24 −3.565; 1.74 −3.885; 2.24 −5.799; 2.74 −6.663; 3.24 −4.799; 3.74 −4.100; 4.24 −3.738; 4.74 −2.894; 5.24 −0.939; 5.74 1.494; 6.24 2.764; 6.74 3.016; 7.24 3.072; 7.74 3.085; 8.24 3.088; 8.74 3.089; 9.24 3.089; 9.74 3.090; 10.24 3.090; 10.74 3.090; 11.24 3.090; 11.74 3.090
```

The vacuum level, read 1.5 Å from the cell's edge, is 4.029 eV below the slab and 3.090 above it. It changes by 0.001 eV over the next 0.7 Å inward.

VASP printed the potential at each atom's core, and the levels at the k-points of the slab's highest filled one and its lowest empty one:

```
 average (electrostatic) potential at core
       1 -56.4280       2 -64.8427       3 -64.8672       4 -65.1058       5 -65.1543
       6 -65.4431       7 -65.8289       8 -75.8716       9 -75.9035      10 -76.3952
      11 -76.3649      12 -76.5952      13 -76.6322      14-100.7527      15-100.7550
      16-100.7410      17-100.9419      18-101.0668      19-102.0962      20-102.0587
      21-101.6820      22-101.7127      23-102.7352      24-102.7996      25-102.6390
      26-102.6890      27-102.9783      28-103.0088      29-102.7697      30-102.7746
      31-102.7277      32-102.9970      33-103.1125      34-103.2500      35-103.1014
      36-103.2490      37-102.9947      38-103.2316      39-102.8805      40-103.0036
      41-102.6483      42-102.8928

 k-point     1 :       0.0000    0.0000    0.0000
  band No.  band energies     occupation 
    202      -1.8121      2.00000
    203      -1.7679      2.00000
    204      -1.6612      2.00000
    205       0.1251      0.00000
    206       0.4917      0.00000
    207       0.6073      0.00000
```

The potential at each atom's core, in eV, is compared with that at the same site of the crystal. The atoms marked as inner give the shift between the two zeros, and the others show how far the face's influence reaches.

| Atom | Height (Å) | In the slab | In the crystal | Shift | Inner |
| --- | --- | --- | --- | --- | --- |
| I 20 | −4.81 | −102.059 | −97.931 | −4.127 |  |
| I 19 | −4.75 | −102.096 | −97.986 | −4.111 |  |
| I 22 | −4.13 | −101.713 | −97.958 | −3.755 |  |
| I 21 | −4.13 | −101.682 | −97.969 | −3.713 |  |
| Cu 2 | −3.68 | −64.843 | −60.450 | −4.393 |  |
| Cu 3 | −3.66 | −64.867 | −60.460 | −4.408 |  |
| I 23 | −3.42 | −102.735 | −97.969 | −4.766 |  |
| I 24 | −3.15 | −102.800 | −97.968 | −4.831 |  |
| Cu 4 | −2.96 | −65.106 | −60.449 | −4.657 |  |
| Cu 5 | −2.88 | −65.154 | −60.447 | −4.707 |  |
| Zn 8 | −2.86 | −75.872 | −71.222 | −4.649 |  |
| Zn 9 | −2.79 | −75.903 | −71.230 | −4.673 |  |
| I 25 | −2.37 | −102.639 | −97.909 | −4.730 |  |
| I 26 | −2.31 | −102.689 | −97.920 | −4.769 |  |
| I 27 | −1.46 | −102.978 | −97.936 | −5.043 | yes |
| I 28 | −1.37 | −103.009 | −97.909 | −5.100 | yes |
| Ag 14 | −1.12 | −100.753 | −95.721 | −5.032 | yes |
| Cu 6 | −1.04 | −65.443 | −60.443 | −5.001 | yes |
| I 29 | −0.59 | −102.770 | −97.894 | −4.876 | yes |
| I 30 | −0.52 | −102.775 | −97.867 | −4.908 | yes |
| Ag 15 | −0.15 | −100.755 | −95.700 | −5.055 | yes |
| Ag 16 | −0.13 | −100.741 | −95.701 | −5.040 | yes |
| I 31 | 0.06 | −102.728 | −97.686 | −5.041 | yes |
| I 32 | 0.15 | −102.997 | −97.862 | −5.135 | yes |
| Zn 10 | 0.67 | −76.395 | −71.200 | −5.195 | yes |
| Zn 11 | 0.68 | −76.365 | −71.203 | −5.162 | yes |
| I 33 | 1.12 | −103.112 | −97.841 | −5.272 | yes |
| I 34 | 1.14 | −103.250 | −97.951 | −5.299 | yes |
| I 35 | 2.17 | −103.101 | −97.669 | −5.432 |  |
| I 36 | 2.17 | −103.249 | −97.881 | −5.368 |  |
| Ag 18 | 2.38 | −101.067 | −95.721 | −5.346 |  |
| Ag 17 | 2.62 | −100.942 | −95.718 | −5.224 |  |
| Na 1 | 2.66 | −56.428 | −51.027 | −5.401 |  |
| Cu 7 | 2.66 | −65.829 | −60.442 | −5.387 |  |
| I 38 | 2.99 | −103.232 | −97.918 | −5.314 |  |
| I 37 | 3.01 | −102.995 | −97.695 | −5.299 |  |
| Zn 13 | 3.68 | −76.632 | −71.223 | −5.409 |  |
| Zn 12 | 3.78 | −76.595 | −71.215 | −5.380 |  |
| I 40 | 4.09 | −103.004 | −97.949 | −5.054 |  |
| I 39 | 4.15 | −102.880 | −97.897 | −4.984 |  |
| I 42 | 4.96 | −102.893 | −97.952 | −4.941 |  |
| I 41 | 5.03 | −102.648 | −97.745 | −4.903 |  |

The 14 inner atoms' mean shift is −5.083 eV, with a scatter of 0.082 about a slope that, if it went on, would drop 0.48 eV from the middle to a side.

No band edges are taken from this face, since its two sides differ, and its middle holds a field of about 0.1 V/Å, in a slab 10 Å thick. Its own highest filled level lies 5.69 and 4.75 eV under the vacuum below and above.

#### F2-1

It stands for 15% of the weight at 300 K. For its crystal VASP printed:

```
 average (electrostatic) potential at core
       1 -50.9636       2 -60.3646       3 -60.3719       4 -60.3653       5 -60.3674
       6 -60.3696       7 -60.3722       8 -71.1170       9 -71.1140      10 -71.1162
      11 -71.1314      12 -71.1287      13 -71.1260      14 -95.6461      15 -95.6314
      16 -95.6290      17 -95.6203      18 -95.6259      19 -97.6538      20 -97.6059
      21 -97.8669      22 -97.8108      23 -97.8356      24 -97.7532      25 -97.6665
      26 -97.6405      27 -97.8597      28 -97.7721      29 -97.8436      30 -97.7983
      31 -97.8275      32 -97.8950      33 -97.8074      34 -97.8234      35 -97.8147
      36 -97.9081      37 -97.8174      38 -97.8425      39 -97.8233      40 -97.8744
      41 -97.8054      42 -97.8446

 k-point     1 :       0.0000    0.0000    0.0000
  band No.  band energies     occupation 
    202       2.8883      2.00000
    203       2.8973      2.00000
    204       2.9321      2.00000
    205       5.1016      0.00000
    206       5.8867      0.00000
    207       5.9088      0.00000
```

With the k-points of its band structure as well, its valence top is 2.932 eV, and its gap is 2.169 eV.

##### The (001) face of F2-1

The slab has 42 atoms in 1 repeat of the crystal, and as cut is 10.2 Å thick. No thicker one was run in DFT.

This is VASP's electrostatic energy of an electron, averaged over planes, on the slab's own zero. Each pair is a height above the slab's middle in Å and the energy in eV.

```
−12.02 4.229; −11.52 4.228; −11.02 4.228; −10.52 4.228; −10.02 4.228; −9.52 4.228; −9.02 4.227; −8.52 4.227; −8.02 4.225; −7.52 4.217; −7.02 4.178; −6.52 3.993; −6.02 3.149; −5.52 −0.194; −5.02 −2.382; −4.52 −2.515; −4.02 −4.629; −3.52 −6.614; −3.02 −4.792; −2.52 −4.315; −2.02 −4.075; −1.52 −4.224; −1.02 −4.425; −0.52 −4.261; −0.02 −5.209; 0.48 −5.867; 0.98 −5.611; 1.48 −6.267; 1.98 −6.537; 2.48 −7.047; 2.98 −7.591; 3.48 −4.827; 3.98 −3.144; 4.48 −3.610; 4.98 −1.579; 5.48 1.819; 5.98 2.843; 6.48 3.062; 6.98 3.110; 7.48 3.120; 7.98 3.123; 8.48 3.123; 8.98 3.124; 9.48 3.124; 9.98 3.125; 10.48 3.125; 10.98 3.125; 11.48 3.125; 11.98 3.125
```

The vacuum level, read 1.5 Å from the cell's edge, is 4.228 eV below the slab and 3.125 above it. It changes by 0.000 eV over the next 0.7 Å inward.

VASP printed the potential at each atom's core, and the levels at the k-points of the slab's highest filled one and its lowest empty one:

```
 average (electrostatic) potential at core
       1 -56.9994       2 -64.8009       3 -64.8154       4 -64.7816       5 -65.4036
       6 -65.4438       7 -65.2373       8 -75.5168       9 -75.5044      10 -75.5128
      11 -76.2621      12 -76.2378      13 -76.4919      14-100.8601      15-100.8761
      16-100.9654      17-101.2856      18-101.2376      19-101.8115      20-101.7996
      21-101.7868      22-101.8895      23-101.8769      24-101.8957      25-102.5444
      26-102.4757      27-102.4797      28-102.5020      29-102.4909      30-102.5041
      31-103.2208      32-102.9141      33-103.3575      34-103.1752      35-102.8719
      36-103.3322      37-102.7105      38-103.0529      39-103.0775      40-102.2101
      41-102.5304      42-102.6796

 k-point     1 :       0.0000    0.0000    0.0000
  band No.  band energies     occupation 
    202      -1.8081      2.00000
    203      -1.7718      2.00000
    204      -1.6044      2.00000
    205       0.1617      0.00000
    206       0.5784      0.00000
    207       0.7939      0.00000
```

The potential at each atom's core, in eV, is compared with that at the same site of the crystal. The atoms marked as inner give the shift between the two zeros, and the others show how far the face's influence reaches.

| Atom | Height (Å) | In the slab | In the crystal | Shift | Inner |
| --- | --- | --- | --- | --- | --- |
| I 19 | −5.09 | −101.811 | −97.860 | −3.952 |  |
| I 21 | −5.04 | −101.787 | −97.654 | −4.133 |  |
| I 20 | −5.03 | −101.800 | −97.836 | −3.964 |  |
| I 23 | −3.75 | −101.877 | −97.798 | −4.079 |  |
| I 22 | −3.74 | −101.889 | −97.811 | −4.079 |  |
| I 24 | −3.68 | −101.896 | −97.641 | −4.255 |  |
| Cu 2 | −3.66 | −64.801 | −60.365 | −4.436 |  |
| Cu 4 | −3.64 | −64.782 | −60.365 | −4.417 |  |
| Cu 3 | −3.63 | −64.815 | −60.372 | −4.444 |  |
| Zn 8 | −3.19 | −75.517 | −71.131 | −4.385 |  |
| Zn 9 | −3.15 | −75.504 | −71.129 | −4.376 |  |
| Zn 10 | −3.12 | −75.513 | −71.126 | −4.387 |  |
| I 27 | −2.27 | −102.480 | −97.874 | −4.605 |  |
| I 25 | −2.26 | −102.544 | −97.908 | −4.636 |  |
| I 26 | −2.25 | −102.476 | −97.895 | −4.581 |  |
| I 28 | −1.19 | −102.502 | −97.807 | −4.695 | yes |
| I 29 | −1.15 | −102.491 | −97.817 | −4.673 | yes |
| I 30 | −1.13 | −102.504 | −97.805 | −4.699 | yes |
| Cu 5 | −0.42 | −65.404 | −60.367 | −5.036 | yes |
| Cu 6 | −0.40 | −65.444 | −60.372 | −5.072 | yes |
| Cu 7 | −0.40 | −65.237 | −60.370 | −4.868 | yes |
| I 31 | 0.20 | −103.221 | −97.815 | −5.406 | yes |
| I 32 | 0.22 | −102.914 | −97.828 | −5.087 | yes |
| I 33 | 0.25 | −103.358 | −97.823 | −5.534 | yes |
| Ag 14 | 0.94 | −100.860 | −95.629 | −5.231 | yes |
| Ag 15 | 0.97 | −100.876 | −95.626 | −5.250 | yes |
| Ag 16 | 1.00 | −100.965 | −95.620 | −5.345 | yes |
| I 34 | 1.69 | −103.175 | −97.823 | −5.352 | yes |
| I 35 | 1.71 | −102.872 | −97.843 | −5.029 | yes |
| I 36 | 1.73 | −103.332 | −97.845 | −5.488 | yes |
| Zn 12 | 2.35 | −76.238 | −71.114 | −5.124 |  |
| Zn 11 | 2.40 | −76.262 | −71.116 | −5.146 |  |
| Zn 13 | 2.46 | −76.492 | −71.117 | −5.375 |  |
| Ag 17 | 2.82 | −101.286 | −95.646 | −5.639 |  |
| Ag 18 | 2.84 | −101.238 | −95.631 | −5.606 |  |
| I 37 | 3.07 | −102.710 | −97.606 | −5.105 |  |
| I 38 | 3.16 | −103.053 | −97.772 | −5.281 |  |
| I 39 | 3.17 | −103.078 | −97.753 | −5.324 |  |
| Na 1 | 3.99 | −56.999 | −50.964 | −6.036 |  |
| I 40 | 4.45 | −102.210 | −97.666 | −4.544 |  |
| I 41 | 4.57 | −102.530 | −97.844 | −4.687 |  |
| I 42 | 4.63 | −102.680 | −97.867 | −4.813 |  |

The 15 inner atoms' mean shift is −5.118 eV, with a scatter of 0.185 about a slope that, if it went on, would drop 1.06 eV from the middle to a side.

No band edges are taken from this face, since its two sides differ, and its middle holds a field of about 0.2 V/Å, in a slab 10 Å thick. Its own highest filled level lies 5.83 and 4.73 eV under the vacuum below and above.

### Wall times

VASP, r²SCAN+rVV10: the crystal of 42 atoms on a 3×3×2 mesh took 14 minutes on a machine with 60 CPU cores. VASP, HSE06 and r²SCAN+rVV10 together: the crystal of 42 atoms on a 1×1×1 mesh took 9 minutes on a machine with 60 CPU cores. VASP, HSE06 and r²SCAN+rVV10 together: the thin slab of 42 atoms on a 1×1×1 mesh took 13 minutes on half of a machine with 60 CPU cores.

### Result

On (001), the lowest of the faces that give band edges in DFT, the ionisation energy is 6.59 ± 0.22 eV and the electron affinity 3.54 ± 0.22 eV in the HSE06-shifted levels, with a gap of 3.06 eV. These are the means of its two unlike sides. The error in eV is 0.150 for the inner cores' scatter, 0.152 for the field inside, 0.003 for the last step of the relaxation, 0.000 for the mesh and 0.037 for the hybrid's shift, which combine as √(0.150² + 0.152² + 0.003² + 0.000² + 0.037²) = 0.217, and leaves out the functional's own. In r²SCAN+rVV10 they are 5.84 and 3.76 eV, which shows how much the functional matters.

By the Schottky–Mott rule, which ignores the interface's own states, the barrier for electrons from Al is 0.60 eV, and that for holes from Pt is 0.77 eV. Water's redox levels weren't simulated, so nothing is claimed about splitting it.

### Limits

The faces are clean and in vacuum. Water, adsorbates or another termination add dipoles, which would move these levels. Spin–orbit coupling is left out, and would move an edge that lies on a heavy element. (010) gives no band edges, since its two sides differ, and its middle holds a field of about 0.09 V/Å, in a slab 9 Å thick. (100) gives no band edges, since its two sides differ, and its middle holds a field of about 0.08 V/Å, in a slab 9 Å thick. No other ordering gave band edges, so these are for F2-51 alone.

HSE06's shift comes from a thin slab of (100), a face whose full slab holds an electric field, so it is less sure on the other faces than the ± says.

Further known sources of error: forms, sites, paths or phases that the search missed.

## Adsorption of small molecules on NaZn₆Cu₆Ag₅I₂₄, polymorph F2

### Set-up

The slabs are cut from F2-51, the ordering of polymorph F2 that stands for the most weight at 300 K, 48%. Its indices are those of the surface energies.

The adsorption energy is E = E_both − E_slab − E_molecule, which is negative where the molecule binds. It bears on how the crystal takes to air, and on its use as a sensor or a catalyst.

The face is (−1 0 0), on its best cut. It is the upper side of the (100) slab, whose other side differs and isn't searched. It is in a slab of 42 atoms whose surface cell is 11.44 by 12.30 Å at 74.4°, with one molecule in it. The sites are searched in PET-MAD, an open machine-learned potential trained on r²SCAN, with the D3 dispersion correction added. In each try the molecule is turned at random, lowered at a random place until it touches, and relaxed together with 16 of the slab's atoms. Those over 4 Å under the top are held. Water is also started split, as OH and H. A molecule counts as split if its own bonds have changed. After each try the molecule is taken away and the face relaxed again. If that lies over 0.05 eV under the clean face, the molecule has also set off a change of the face, and E_slab is the changed face's energy. A try doesn't count if it gains over 6 eV, if it only swaps an H with the slab, or if the molecule or a piece of it ends over 4.5 Å from the slab.

### The search

PET-MAD returned −113.4207 eV for the clean slab, and the following for the molecules alone.

| Molecule | Energy (eV) | Bonds (Å) |
| --- | --- | --- |
| H₂O | −15.3019 | O–H 0.96, O–H 0.96 |
| CO₂ | −24.7570 | C–O 1.16, C–O 1.16 |
| CO | −16.0395 | O–C 1.13 |
| NH₃ | −20.7768 | N–H 1.01, N–H 1.01, N–H 1.01 |

#### H₂O

The contacts are the shortest distance from each of the molecule's elements to the slab, and name the molecule's atom first. The height is its mean above the face's outermost atom.

| Started | Ended | Energy (eV) | E_slab (eV) | Adsorption energy (eV) | Its bonds (Å) | Closest contacts (Å) | Height (Å) | Face's largest move (Å) | Counts |
| --- | --- | --- | --- | --- | --- | --- | --- | --- | --- |
| split | whole | −129.6540 | −113.4207 | −0.931 | O–H 0.97, O–H 0.97 | O–Zn 2.07, H–Zn 2.58 | 0.39 | 0.64 | yes |
| split | whole | −129.6536 | −113.4207 | −0.931 | O–H 0.97, O–H 0.97 | O–Zn 2.07, H–Zn 2.58 | 0.41 | 0.63 | yes |
| whole | whole | −129.6520 | −113.4207 | −0.929 | O–H 0.97, O–H 0.97 | O–Zn 2.07, H–Zn 2.58 | 0.36 | 0.68 | yes |
| whole | whole | −129.5847 | −113.4207 | −0.862 | O–H 0.96, O–H 0.97 | O–Zn 2.08, H–Zn 2.55 | 0.41 | 0.59 | yes |
| whole | whole | −129.5809 | −113.4207 | −0.858 | O–H 0.96, O–H 0.97 | O–Zn 2.07, H–I 2.61 | 0.45 | 0.56 | yes |
| whole | whole | −129.4709 | −113.4207 | −0.748 | O–H 0.96, O–H 0.97 | O–Zn 2.10, H–Zn 2.68 | 0.86 | 0.59 | yes |
| split | whole | −129.3908 | −113.4207 | −0.668 | O–H 0.96, O–H 0.96 | O–Zn 2.14, H–Zn 2.59 | 1.06 | 0.42 | yes |
| split | whole | −129.3723 | −113.4207 | −0.650 | O–H 0.96, O–H 0.96 | O–Zn 2.12, H–Zn 2.63 | 0.94 | 0.50 | yes, though still falling |
| whole | whole | −129.3347 | −113.4207 | −0.612 | O–H 0.96, O–H 0.96 | O–Na 2.32, H–Na 2.90 | −1.13 | 0.82 | yes |
| whole | whole | −129.3012 | −113.4207 | −0.579 | O–H 0.96, O–H 0.97 | O–Cu 2.15, H–Cu 2.63 | −0.31 | 0.65 | yes |
| split | whole | −129.1659 | −113.4207 | −0.443 | O–H 0.96, O–H 0.97 | O–Ag 2.46, H–I 2.96 | 0.06 | 0.96 | yes |
| whole | whole | −129.1299 | −113.4207 | −0.407 | O–H 0.96, O–H 0.96 | O–Ag 2.50, H–Ag 2.87 | 0.18 | 0.75 | yes |
| whole | whole | −128.8987 | −113.4207 | −0.176 | O–H 0.96, O–H 0.96 | H–I 3.06, O–I 3.33 | 1.49 | 0.29 | yes |
| whole | whole | −128.8743 | −113.4207 | −0.152 | O–H 0.96, O–H 0.96 | H–I 2.98, O–I 3.42 | 1.53 | 0.27 | yes |
| whole | whole | −128.8514 | −113.4207 | −0.129 | O–H 0.96, O–H 0.96 | H–I 2.83, O–I 3.67 | 1.35 | 0.26 | yes |
| whole | whole | −128.8414 | −113.4207 | −0.119 | O–H 0.96, O–H 0.96 | H–I 3.11, O–I 3.52 | 1.41 | 0.18 | yes |
| split | whole | −128.8410 | −113.4207 | −0.118 | O–H 0.96, O–H 0.96 | H–I 3.23, O–I 3.75 | 1.04 | 0.29 | yes |
| split | whole | −128.8266 | −113.4207 | −0.104 | O–H 0.96, O–H 0.99 | O–Zn 1.98, H–I 2.38 | −2.35 | 2.48 | yes |
| whole | whole | −128.8175 | −113.4207 | −0.095 | O–H 0.96, O–H 0.96 | H–I 2.90, O–I 3.77 | 2.56 | 0.27 | yes |
| whole | whole | −128.8048 | −113.4207 | −0.082 | O–H 0.96, O–H 0.96 | H–I 2.87, O–I 3.82 | 2.65 | 0.32 | yes |
| whole | whole | −128.7701 | −113.4207 | −0.048 | O–H 0.96, O–H 0.96 | H–I 3.46, O–I 3.93 | 3.19 | 0.26 | yes |
| split | split | −127.5203 | −113.4207 | 1.202 | O–H 0.96 | H–I 1.64, O–Zn 1.83 | −0.17 | 0.94 | yes |
| split | split | −127.3088 | −113.4207 | 1.414 | O–H 0.96 | H–I 1.73, O–Zn 1.81 | −0.43 | 1.37 | yes |
| split | split | −127.3048 | −113.4207 | 1.418 | O–H 0.96 | H–I 1.75, O–Zn 1.81 | −0.70 | 1.40 | yes |
| split | split | −126.5220 | −113.4207 | 2.201 | O–H 0.96 | H–I 1.67, O–Na 2.23 | −0.60 | 1.66 | yes |
| split | split | −126.2607 | −113.4207 | 2.462 | O–H 0.96 | H–I 1.67, O–Cu 1.90 | −0.45 | 1.24 | yes |
| split | split | −126.0590 | −113.4207 | 2.664 | O–H 0.97 | H–Zn 1.52, O–I 2.11 | −0.34 | 1.44 | yes |
| split | split | −124.9664 | −113.4207 | 3.756 | O–H 1.00 | H–Cu 1.51, O–I 2.00 | −0.25 | 1.21 | yes |

#### CO₂

| Started | Ended | Energy (eV) | E_slab (eV) | Adsorption energy (eV) | Its bonds (Å) | Closest contacts (Å) | Height (Å) | Face's largest move (Å) | Counts |
| --- | --- | --- | --- | --- | --- | --- | --- | --- | --- |
| whole | whole | −138.6221 | −113.4207 | −0.444 | C–O 1.15, C–O 1.17 | O–Zn 2.41, C–Zn 3.27 | 1.18 | 0.28 | yes |
| whole | whole | −138.6117 | −113.4207 | −0.434 | C–O 1.15, C–O 1.17 | O–Zn 2.42, C–Zn 3.25 | 1.69 | 0.26 | yes |
| whole | whole | −138.5667 | −113.4207 | −0.389 | C–O 1.16, C–O 1.16 | O–Cu 3.22, C–I 3.56 | 0.88 | 0.24 | yes |
| whole | whole | −138.5622 | −113.4207 | −0.384 | C–O 1.16, C–O 1.16 | O–Cu 3.08, C–I 3.70 | 0.96 | 0.22 | yes |
| whole | whole | −138.5471 | −113.4207 | −0.369 | C–O 1.16, C–O 1.17 | O–Ag 2.97, C–Ag 3.69 | 1.03 | 0.33 | yes |
| whole | whole | −138.5470 | −113.4207 | −0.369 | C–O 1.16, C–O 1.17 | O–Zn 2.52, C–Zn 3.34 | 1.91 | 0.20 | yes |
| whole | whole | −138.5233 | −113.4207 | −0.346 | C–O 1.16, C–O 1.16 | C–I 3.69, O–I 3.84 | 1.49 | 0.12 | yes |
| whole | whole | −138.5135 | −113.4207 | −0.336 | C–O 1.16, C–O 1.16 | O–Ag 3.52, C–I 3.68 | 0.98 | 0.12 | yes |
| whole | whole | −138.5085 | −113.4207 | −0.331 | C–O 1.16, C–O 1.16 | O–I 3.88, C–I 4.05 | 2.03 | 0.25 | yes |
| whole | whole | −138.4998 | −113.4207 | −0.322 | C–O 1.16, C–O 1.16 | O–I 3.77, C–I 3.81 | 1.84 | 0.20 | yes |
| whole | whole | −138.4570 | −113.4207 | −0.279 | C–O 1.16, C–O 1.16 | C–I 3.66, O–I 3.78 | 2.66 | 0.35 | yes |
| whole | whole | −138.4482 | −113.4207 | −0.270 | C–O 1.16, C–O 1.16 | C–I 3.66, O–I 3.83 | 2.24 | 0.15 | yes |
| whole | whole | −138.4480 | −113.4207 | −0.270 | C–O 1.16, C–O 1.16 | C–I 3.86, O–I 3.88 | 3.43 | 0.14 | yes |
| whole | whole | −138.4472 | −113.4207 | −0.270 | C–O 1.16, C–O 1.16 | C–I 3.83, O–I 3.92 | 2.62 | 0.26 | yes |

#### CO

| Started | Ended | Energy (eV) | E_slab (eV) | Adsorption energy (eV) | Its bonds (Å) | Closest contacts (Å) | Height (Å) | Face's largest move (Å) | Counts |
| --- | --- | --- | --- | --- | --- | --- | --- | --- | --- |
| whole | whole | −130.0318 | −113.4207 | −0.572 | O–C 1.12 | C–Zn 2.06, O–Zn 3.17 | 1.25 | 0.63 | yes |
| whole | whole | −129.8684 | −113.4207 | −0.408 | O–C 1.13 | C–Ag 2.14, O–Ag 3.25 | 1.06 | 1.40 | yes |
| whole | whole | −129.6398 | −113.4207 | −0.180 | O–C 1.13 | C–Cu 3.37, O–I 3.87 | 0.81 | 0.20 | yes, though still falling |
| whole | whole | −129.6158 | −113.4207 | −0.156 | O–C 1.13 | O–Cu 3.33, C–I 3.86 | 0.84 | 0.24 | yes |
| whole | whole | −129.6041 | −113.4207 | −0.144 | O–C 1.13 | O–Zn 3.02, C–I 3.90 | 1.62 | 0.26 | yes |
| whole | whole | −129.5915 | −113.4207 | −0.131 | O–C 1.13 | C–I 3.88, O–Ag 4.12 | 0.98 | 0.22 | yes |
| whole | whole | −129.5913 | −113.4207 | −0.131 | O–C 1.13 | O–Zn 3.25, C–I 3.89 | 1.53 | 0.17 | yes |
| whole | whole | −129.5877 | −113.4207 | −0.128 | O–C 1.13 | C–I 3.85, O–I 4.10 | 1.84 | 0.28 | yes |
| whole | whole | −129.5830 | −113.4207 | −0.123 | O–C 1.13 | O–I 3.80, C–I 3.96 | 1.86 | 0.19 | yes |
| whole | whole | −129.5808 | −113.4207 | −0.121 | O–C 1.13 | C–I 3.83, O–I 4.04 | 2.02 | 0.10 | yes |
| whole | whole | −129.5759 | −113.4207 | −0.116 | O–C 1.13 | C–I 3.84, O–I 3.99 | 2.42 | 0.13 | yes |
| whole | whole | −129.5622 | −113.4207 | −0.102 | O–C 1.13 | C–I 3.81, O–Zn 3.86 | 2.58 | 0.14 | yes |
| whole | whole | −129.5450 | −113.4207 | −0.085 | O–C 1.13 | C–I 3.76, O–I 4.04 | 2.95 | 0.32 | yes |
| whole | whole | −129.5281 | −113.4207 | −0.068 | O–C 1.13 | C–I 4.05, O–I 4.39 | 3.74 | 0.20 | yes |

#### NH₃

| Started | Ended | Energy (eV) | E_slab (eV) | Adsorption energy (eV) | Its bonds (Å) | Closest contacts (Å) | Height (Å) | Face's largest move (Å) | Counts |
| --- | --- | --- | --- | --- | --- | --- | --- | --- | --- |
| whole | whole | −135.5588 | −113.4207 | −1.361 | N–H 1.01, N–H 1.02, N–H 1.02 | N–Zn 2.05, H–Zn 2.58 | 0.76 | 0.69 | yes |
| whole | whole | −135.5546 | −113.4207 | −1.357 | N–H 1.01, N–H 1.01, N–H 1.02 | N–Zn 2.05, H–Zn 2.57 | 0.85 | 0.70 | yes |
| whole | whole | −135.5542 | −113.4207 | −1.357 | N–H 1.01, N–H 1.02, N–H 1.02 | N–Zn 2.04, H–Zn 2.59 | 0.68 | 0.71 | yes |
| whole | whole | −135.4274 | −113.4207 | −1.230 | N–H 1.01, N–H 1.02, N–H 1.02 | N–Zn 2.07, H–Zn 2.58 | 0.89 | 0.69 | yes |
| whole | whole | −135.1647 | −113.4207 | −0.967 | N–H 1.01, N–H 1.01, N–H 1.02 | N–Cu 2.02, H–Cu 2.56 | 0.08 | 0.88 | yes |
| whole | whole | −134.9265 | −113.4207 | −0.729 | N–H 1.01, N–H 1.01, N–H 1.01 | N–Ag 2.33, H–Ag 2.81 | 0.40 | 1.24 | yes |
| whole | whole | −134.8343 | −113.4207 | −0.637 | N–H 1.01, N–H 1.01, N–H 1.02 | N–Na 2.45, H–Na 2.93 | −0.54 | 1.28 | yes |
| whole | whole | −134.3521 | −113.4207 | −0.155 | N–H 1.01, N–H 1.01, N–H 1.01 | H–I 3.39, N–I 3.55 | 1.74 | 0.35 | yes |
| whole | whole | −134.3316 | −113.4207 | −0.134 | N–H 1.01, N–H 1.01, N–H 1.01 | N–I 3.59, H–I 3.64 | 1.46 | 0.16 | yes |
| whole | whole | −134.3303 | −113.4207 | −0.133 | N–H 1.01, N–H 1.01, N–H 1.01 | H–I 3.26, N–I 3.73 | 1.93 | 0.18 | yes |
| whole | whole | −134.2874 | −113.4207 | −0.090 | N–H 1.01, N–H 1.01, N–H 1.01 | H–I 3.14, N–I 4.07 | 1.96 | 0.30 | yes |
| whole | whole | −134.2738 | −113.4207 | −0.076 | N–H 1.01, N–H 1.01, N–H 1.01 | H–I 3.12, N–I 3.84 | 2.46 | 0.36 | yes |
| whole | whole | −134.2543 | −113.4207 | −0.057 | N–H 1.01, N–H 1.01, N–H 1.01 | H–I 3.19, N–I 3.80 | 2.76 | 0.37 | yes |
| whole | whole | −134.2332 | −113.4207 | −0.036 | N–H 1.01, N–H 1.01, N–H 1.01 | H–I 3.41, N–I 3.88 | 3.49 | 0.20 | yes |

For the most strongly bound try, NH₃, E = −135.5588 − (−113.4207) − (−20.7768) = −1.361 eV. The whole search took 3 minutes on a machine with 60 CPU cores.

### The check in DFT

These lowest tries are run as they are in r²SCAN+rVV10, with a dipole correction, a 600 eV cutoff and a 2×2×1 mesh. Forces remain, since DFT relaxes nothing here and the held atoms never moved. For the clean slab VASP printed:

```
       N       E                     dE             d eps       ncg     rms          rms(c)
DAV:   1    -0.811041738126E+03   -0.81104E+03   -0.13987E+01  3345   0.206E+01    0.880E+00
DAV:   2    -0.810516989568E+03    0.52475E+00   -0.52419E+00  2640   0.254E+01    0.562E+00
DAV:   3    -0.810576810392E+03   -0.59821E-01   -0.13161E+00  3615   0.619E+00    0.315E+00
DAV:   4    -0.810574424408E+03    0.23860E-02   -0.23838E-01  2865   0.464E+00    0.150E+00
DAV:   5    -0.810567206308E+03    0.72181E-02   -0.14907E-01  2610   0.319E+00    0.360E-01
DAV:   6    -0.810569926624E+03   -0.27203E-02   -0.28665E-02  3720   0.680E-01    0.341E-01
DAV:   7    -0.810570098532E+03   -0.17191E-03   -0.14767E-03  3075   0.184E-01    0.366E-01
DAV:   8    -0.810570051781E+03    0.46751E-04   -0.34713E-04  2670   0.259E-01    0.254E-01
DAV:   9    -0.810570135312E+03   -0.83531E-04   -0.17942E-03  3495   0.313E-01    0.141E-01
DAV:  10    -0.810570142278E+03   -0.69659E-05   -0.47299E-04  2790   0.101E-01    0.134E-01
DAV:  11    -0.810570102067E+03    0.40211E-04   -0.30380E-05  1455   0.680E-02
   1 F= -.81057010E+03 E0= -.81057010E+03  d E =-.604207E-11

  FREE ENERGIE OF THE ION-ELECTRON SYSTEM (eV)
  ---------------------------------------------------
  free  energy   TOTEN  =      -810.57010207 eV

  energy  without entropy=     -810.57010207  energy(sigma->0) =     -810.57010207

 dipolmoment           0.000000      0.000000     -0.732624 electrons x Angstroem
```

With NH₃:

```
       N       E                     dE             d eps       ncg     rms          rms(c)
DAV:   1    -0.832515742275E+03   -0.83252E+03   -0.14009E+01  3315   0.205E+01    0.879E+00
DAV:   2    -0.831995067567E+03    0.52067E+00   -0.51239E+00  2760   0.256E+01    0.559E+00
DAV:   3    -0.832073209505E+03   -0.78142E-01   -0.14002E+00  3585   0.603E+00    0.315E+00
DAV:   4    -0.832071858162E+03    0.13513E-02   -0.40807E-01  2820   0.556E+00    0.206E+00
DAV:   5    -0.832057313416E+03    0.14545E-01   -0.22199E-01  2655   0.381E+00    0.475E-01
DAV:   6    -0.832060002076E+03   -0.26887E-02   -0.39101E-02  3570   0.954E-01    0.404E-01
DAV:   7    -0.832060317466E+03   -0.31539E-03   -0.44891E-03  2850   0.245E-01    0.385E-01
DAV:   8    -0.832060277686E+03    0.39780E-04   -0.36039E-04  2025   0.134E-01
   1 F= -.83206028E+03 E0= -.83206028E+03  d E =-.152491E-23

  FREE ENERGIE OF THE ION-ELECTRON SYSTEM (eV)
  ---------------------------------------------------
  free  energy   TOTEN  =      -832.06027769 eV

  energy  without entropy=     -832.06027769  energy(sigma->0) =     -832.06027769

 dipolmoment           0.000000      0.000000     -1.162235 electrons x Angstroem

 POSITION                                       TOTAL-FORCE (eV/Angst)
 -----------------------------------------------------------------------------------
      4.23140      0.91108     17.76812        -0.050644      0.052048     -0.033973
      8.12036     11.63996     18.83397        -0.027506     -0.028484      0.110834
      5.84017      0.69212     17.92953         0.087916      0.036079     -0.019537
      4.94617      0.20408     17.91724        -0.016566      0.004791      0.023647
      9.93932      6.98362     15.02607        -0.001063     -0.024032     -0.025550
      9.72482      9.53247      8.75482        -0.012849     -0.030418     -0.006152
     13.65586      8.46818      9.45112        -0.023022     -0.040450     -0.020937
      4.94509     11.31153     11.35312         0.029154     -0.059588     -0.070274
      7.29809      4.16032     12.21162        -0.035840      0.046103     -0.065322
      8.22141      0.87981     14.73573         0.008738      0.023146      0.009759
      4.27438     11.12409     14.92154        -0.013753      0.018709     -0.010357
      4.85539      1.74041      9.55001         0.032957     -0.045518     -0.077135
      6.53346      7.70713      9.66083         0.025346      0.056346     -0.058760
     13.20313      9.24225     13.02523        -0.110973     -0.080754     -0.211129
     11.37431      2.98753     13.07613        -0.143499     -0.001103     -0.067578
      6.54949      3.71290     15.81792         0.002453     -0.016229      0.007661
      8.26515     10.59677     16.47196        -0.003085     -0.008376     -0.116989
      7.92939      3.64345      8.53089        -0.033127     -0.059786      0.018316
     11.79796      2.50035      9.26443        -0.024090     -0.061201     -0.019023
      3.29770      5.44129     11.38353         0.036643      0.049976      0.021391
      9.02317     10.28629     12.16479         0.001435      0.002951     -0.265260
      2.63406      4.84020     14.26609        -0.026524     -0.036588      0.018530
      7.50868      8.95255      7.64875         0.023169      0.014748     -0.002870
      5.35880      3.19700      7.52586         0.013044      0.028615     -0.024795
      9.77959      1.89483      7.62224         0.094789     -0.005451      0.030049
     11.53141      7.84952      8.33113         0.009305      0.087844      0.049900
      4.12198      6.83185      9.05613        -0.002496     -0.019196      0.034387
      2.48746      0.65501      9.22123         0.022716     -0.031804     -0.012482
     10.04573     11.75018      9.94845         0.011871      0.008186     -0.067916
      8.18404      5.73053     10.35684         0.006378     -0.049195     -0.000012
     13.94274     10.54754     10.86445        -0.042548      0.073604      0.084721
     12.05313      4.54806     11.09037        -0.030143      0.046403     -0.037534
      6.44854      9.23718     11.82485         0.027863      0.003415      0.166417
      4.91662      3.16737     11.83976         0.042261      0.090751      0.128110
     10.88940      8.19715     12.43168         0.051617     -0.127035      0.148068
      8.91737      2.15008     12.59279         0.153025     -0.033969      0.016708
      1.75495      1.10303     13.37996        -0.004967     -0.055648      0.036157
      3.51894      7.34347     13.55491         0.040780      0.013232      0.060767
      7.16668      5.69641     14.37177        -0.014075      0.026453     -0.012643
      5.74314      0.14280     14.37701         0.005892      0.017144      0.090554
     13.19806     10.72474     15.18893         0.020955      0.038657      0.045029
     11.48444      4.33973     15.31200         0.022424      0.023030      0.075819
      5.85702      9.64716     16.19018        -0.134761      0.069625      0.011831
      4.08556      3.52264     16.36315        -0.049255      0.007155     -0.004855
      8.23205      2.23857     16.99944         0.015201     -0.002437     -0.024187
      9.90966      8.83923     17.35532         0.014852     -0.021751      0.066614
 -----------------------------------------------------------------------------------
    total drift:                                0.009273     -0.084736     -0.099230
```

For NH₃ alone:

```
  FREE ENERGIE OF THE ION-ELECTRON SYSTEM (eV)
  ---------------------------------------------------
  free  energy   TOTEN  =       -20.19720939 eV

  energy  without entropy=      -20.19720939  energy(sigma->0) =      -20.19720939
```

So E = −832.0603 − (−810.5701) − (−20.1972) = −1.293 eV, against PET-MAD's −1.361. The largest force on the molecule's atoms is 0.12 eV/Å.

With H₂O:

```
       N       E                     dE             d eps       ncg     rms          rms(c)
DAV:   1    -0.827022301039E+03   -0.82702E+03   -0.14047E+01  3345   0.207E+01    0.878E+00
DAV:   2    -0.826497942870E+03    0.52436E+00   -0.51690E+00  2640   0.258E+01    0.558E+00
DAV:   3    -0.826574131816E+03   -0.76189E-01   -0.14058E+00  3540   0.607E+00    0.318E+00
DAV:   4    -0.826571949609E+03    0.21822E-02   -0.38007E-01  2835   0.547E+00    0.199E+00
DAV:   5    -0.826559523938E+03    0.12426E-01   -0.21187E-01  2745   0.373E+00    0.483E-01
DAV:   6    -0.826562256909E+03   -0.27330E-02   -0.38170E-02  3510   0.960E-01    0.402E-01
DAV:   7    -0.826562549517E+03   -0.29261E-03   -0.42813E-03  3015   0.240E-01    0.389E-01
DAV:   8    -0.826562506129E+03    0.43388E-04   -0.26812E-04  2100   0.112E-01
   1 F= -.82656251E+03 E0= -.82656251E+03  d E =-.835606E-15

  FREE ENERGIE OF THE ION-ELECTRON SYSTEM (eV)
  ---------------------------------------------------
  free  energy   TOTEN  =      -826.56250613 eV

  energy  without entropy=     -826.56250613  energy(sigma->0) =     -826.56250613

 dipolmoment           0.000000      0.000000     -0.822930 electrons x Angstroem

 POSITION                                       TOTAL-FORCE (eV/Angst)
 -----------------------------------------------------------------------------------
      5.81916      0.56934     17.97782         0.065261      0.058777     -0.018992
      4.47450      1.10150     17.44712        -0.018559      0.103348     -0.024304
      4.90762      0.30056     17.78881        -0.039493     -0.124094      0.079024
      9.93291      7.00287     15.03408        -0.000235     -0.018633     -0.014401
      9.72482      9.53247      8.75482        -0.014632     -0.031665     -0.005719
     13.65586      8.46818      9.45112        -0.024954     -0.040894     -0.020689
      4.94509     11.31153     11.35312         0.025434     -0.066377     -0.080258
      7.29809      4.16032     12.21162        -0.034988      0.047838     -0.067330
      8.16332      0.89644     14.72211         0.013979      0.017014      0.028664
      4.21508     11.16755     14.92607         0.002927      0.006031     -0.010317
      4.85539      1.74041      9.55001         0.032417     -0.048173     -0.077791
      6.53346      7.70713      9.66083         0.022855      0.053506     -0.058993
     13.20313      9.24225     13.02523        -0.108887     -0.080944     -0.215043
     11.37431      2.98753     13.07613        -0.154694      0.019008     -0.050532
      6.52240      3.69302     15.82056         0.017677     -0.024223      0.028175
      8.18217     10.58586     16.42306         0.007184     -0.041192     -0.069165
      7.92939      3.64345      8.53089        -0.035887     -0.061279      0.018951
     11.79796      2.50035      9.26443        -0.024626     -0.064226     -0.018977
      3.29770      5.44129     11.38353         0.035309      0.050952      0.030581
      9.02317     10.28629     12.16479         0.012714     -0.013812     -0.280674
      2.59761      4.84625     14.26505        -0.030198     -0.012507      0.007400
      7.50868      8.95255      7.64875         0.020505      0.013483     -0.001932
      5.35880      3.19700      7.52586         0.011231      0.027035     -0.023891
      9.77959      1.89483      7.62224         0.093671     -0.006434      0.030673
     11.53141      7.84952      8.33113         0.007616      0.086362      0.049678
      4.12198      6.83185      9.05613        -0.005152     -0.020784      0.035849
      2.48746      0.65501      9.22123         0.022235     -0.032393     -0.014676
     10.04573     11.75018      9.94845         0.012081      0.007414     -0.074148
      8.18404      5.73053     10.35684        -0.000305     -0.049933      0.012168
     13.94274     10.54754     10.86445        -0.042987      0.067051      0.078135
     12.05313      4.54806     11.09037        -0.034898      0.052456     -0.030665
      6.44854      9.23718     11.82485         0.014518     -0.003774      0.172052
      4.91662      3.16737     11.83976         0.034750      0.106956      0.117467
     10.88940      8.19715     12.43168         0.032441     -0.135862      0.142733
      8.91737      2.15008     12.59279         0.115810     -0.035217      0.018035
      1.74991      1.10576     13.37369         0.007867     -0.055280      0.052493
      3.52120      7.34467     13.55773         0.023611     -0.007525      0.065056
      7.16508      5.67635     14.38922        -0.006789      0.039783      0.007217
      5.68580      0.16222     14.34957         0.003218      0.012978      0.050679
     13.15171     10.73656     15.17327         0.019866      0.086753      0.093184
     11.45963      4.32776     15.32507         0.017275      0.013095      0.077969
      5.75909      9.71216     16.26136        -0.030684      0.061054     -0.003784
      4.05624      3.52459     16.38037        -0.039181     -0.041454     -0.018045
      8.15508      2.18133     17.02698        -0.024812      0.017653     -0.047129
      9.85247      8.89995     17.35016        -0.000489      0.068127      0.031272
 -----------------------------------------------------------------------------------
    total drift:                                0.097447     -0.021636     -0.100477
```

For H₂O alone:

```
  FREE ENERGIE OF THE ION-ELECTRON SYSTEM (eV)
  ---------------------------------------------------
  free  energy   TOTEN  =       -15.06444121 eV

  energy  without entropy=      -15.06444121  energy(sigma->0) =      -15.06444121
```

So E = −826.5625 − (−810.5701) − (−15.0644) = −0.928 eV, against PET-MAD's −0.931. The largest force on the molecule's atoms is 0.15 eV/Å.

With CO₂:

```
       N       E                     dE             d eps       ncg     rms          rms(c)
DAV:   1    -0.836470949504E+03   -0.83647E+03   -0.13648E+01  3510   0.194E+01    0.855E+00
DAV:   2    -0.836003984671E+03    0.46696E+00   -0.45830E+00  2580   0.241E+01    0.552E+00
DAV:   3    -0.836076466669E+03   -0.72482E-01   -0.12859E+00  3555   0.599E+00    0.294E+00
DAV:   4    -0.836074243358E+03    0.22233E-02   -0.31174E-01  2715   0.527E+00    0.182E+00
DAV:   5    -0.836062418462E+03    0.11825E-01   -0.19060E-01  2505   0.371E+00    0.325E-01
DAV:   6    -0.836065318936E+03   -0.29005E-02   -0.29258E-02  3480   0.705E-01    0.319E-01
DAV:   7    -0.836065474259E+03   -0.15532E-03   -0.18162E-03  2925   0.189E-01    0.324E-01
DAV:   8    -0.836065504451E+03   -0.30192E-04   -0.14536E-04  1875   0.891E-02
   1 F= -.83606550E+03 E0= -.83606550E+03  d E =-.840632E-45

  FREE ENERGIE OF THE ION-ELECTRON SYSTEM (eV)
  ---------------------------------------------------
  free  energy   TOTEN  =      -836.06550445 eV

  energy  without entropy=     -836.06550445  energy(sigma->0) =     -836.06550445

 dipolmoment           0.000000      0.000000     -0.847410 electrons x Angstroem

 POSITION                                       TOTAL-FORCE (eV/Angst)
 -----------------------------------------------------------------------------------
      3.65422      0.45092     18.45747        -0.065516      0.092943      0.034805
      4.63420      0.09455     17.93601         0.280536     -0.111368     -0.113075
      2.69761      0.81111     18.98965        -0.182746      0.045315      0.066206
      9.92794      6.86287     14.95461         0.008277     -0.023214     -0.007204
      9.72482      9.53247      8.75482        -0.015589     -0.030500     -0.006248
     13.65586      8.46818      9.45112        -0.026023     -0.044428     -0.024238
      4.94509     11.31153     11.35312         0.020714     -0.059313     -0.073005
      7.29809      4.16032     12.21162        -0.042540      0.054871     -0.063038
      8.22738      0.91887     14.75292         0.001074      0.026421      0.037718
      4.19955     11.13347     14.86580        -0.009581      0.032456      0.005201
      4.85539      1.74041      9.55001         0.026904     -0.023279     -0.057386
      6.53346      7.70713      9.66083         0.019048      0.035018     -0.077575
     13.20313      9.24225     13.02523        -0.121508     -0.070404     -0.216720
     11.37431      2.98753     13.07613        -0.121762      0.027476     -0.044105
      6.53498      3.70017     15.86795         0.033922     -0.003489      0.008342
      8.21071     10.32874     16.16498        -0.021152     -0.010156     -0.046877
      7.92939      3.64345      8.53089        -0.036322     -0.063545      0.019264
     11.79796      2.50035      9.26443        -0.029453     -0.066073     -0.020745
      3.29770      5.44129     11.38353         0.023384      0.024828      0.028383
      9.02317     10.28629     12.16479         0.006755      0.020624     -0.262825
      2.64555      4.91859     14.42457        -0.019559     -0.024885      0.022446
      7.50868      8.95255      7.64875         0.013958      0.021377     -0.000040
      5.35880      3.19700      7.52586         0.011295      0.031294     -0.030286
      9.77959      1.89483      7.62224         0.088864     -0.012498      0.032413
     11.53141      7.84952      8.33113         0.005492      0.084869      0.054397
      4.12198      6.83185      9.05613         0.001081     -0.015661      0.026079
      2.48746      0.65501      9.22123         0.012614     -0.039772     -0.026271
     10.04573     11.75018      9.94845         0.015386     -0.000361     -0.049783
      8.18404      5.73053     10.35684         0.007161     -0.045599      0.012230
     13.94274     10.54754     10.86445        -0.051355      0.081025      0.081516
     12.05313      4.54806     11.09037        -0.036808      0.044140     -0.012384
      6.44854      9.23718     11.82485         0.031459      0.013071      0.187445
      4.91662      3.16737     11.83976         0.036582      0.067603      0.107917
     10.88940      8.19715     12.43168         0.017730     -0.125435      0.127224
      8.91737      2.15008     12.59279         0.117761     -0.053197      0.005397
      1.76092      1.10378     13.37174        -0.017286     -0.071762      0.065268
      3.52509      7.34736     13.52984         0.039893     -0.007303      0.060819
      7.13557      5.67843     14.38160        -0.024219      0.055275     -0.035444
      5.71925      0.15256     14.38794        -0.036241      0.014792      0.072817
     13.14470     10.71032     15.19337         0.044590      0.052389      0.113272
     11.48874      4.28866     15.34622         0.017134     -0.003478      0.039092
      5.72970      9.65525     16.21512         0.009773      0.047437     -0.032794
      4.08119      3.46379     16.38766        -0.066292     -0.002848     -0.046372
      8.23607      2.23730     17.00311         0.042558     -0.007215     -0.042204
      9.82318      8.75047     17.28016        -0.009994      0.042559      0.080372
 -----------------------------------------------------------------------------------
    total drift:                                0.163703     -0.122633     -0.106893
```

For CO₂ alone:

```
  FREE ENERGIE OF THE ION-ELECTRON SYSTEM (eV)
  ---------------------------------------------------
  free  energy   TOTEN  =       -25.19075556 eV

  energy  without entropy=      -25.19075556  energy(sigma->0) =      -25.19075556
```

So E = −836.0655 − (−810.5701) − (−25.1908) = −0.305 eV, against PET-MAD's −0.444. The largest force on the molecule's atoms is 0.32 eV/Å.

### Result

| Molecule | PET-MAD (eV) | DFT at that geometry, where checked (eV) | Closest contacts (Å) |
| --- | --- | --- | --- |
| NH₃ | −1.36 | −1.29 | N–Zn 2.05, H–Zn 2.58 |
| H₂O | −0.93 | −0.93 | O–Zn 2.07, H–Zn 2.58 |
| CO | −0.57 |  | C–Zn 2.06, O–Zn 3.17 |
| CO₂ | −0.44 | −0.30 | O–Zn 2.41, C–Zn 3.27 |
| H₂O, split | 1.20 |  | H–I 1.64, O–Zn 1.83 |

DFT differs from PET-MAD by +0.07, 0.00 and +0.14 eV. The largest in size, 0.14 eV, is taken as PET-MAD's error bar for the molecules that were checked.

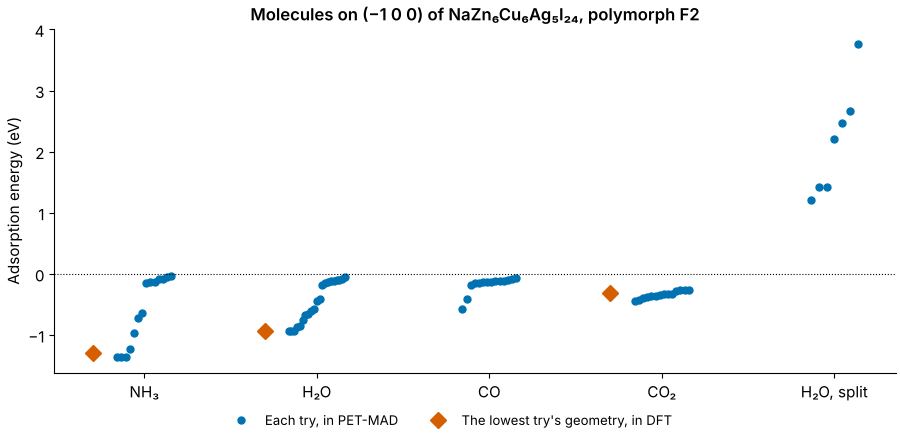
The adsorption energy at the end of each try that counts. Below zero the molecule is bound.

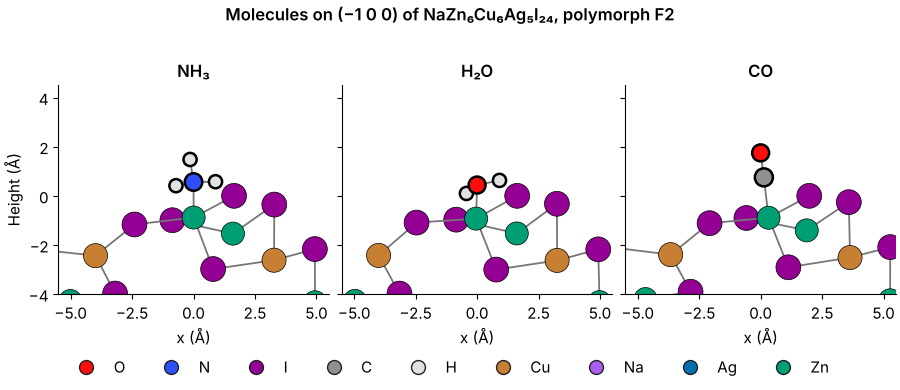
The geometries of the most strongly bound molecules in PET-MAD, seen along y, with a slice of the slab 7.2 Å deep. The molecule's atoms have heavy outlines and are drawn in front, and heights are from the face's outermost atom, which can lie outside the slice.

### Limits

These are static energies at 0 K for one molecule in each cell, with no zero-point energy or entropy. No barrier to splitting was calculated, and a search from random starts can miss the lowest site. Molecules with a spin, such as O₂, were left out, as PET-MAD has none. CO₂ was only started straight, and its lowest try stayed nearly so. Bent and bonded to the face, it might bind far more strongly.

## Native point defects in polymorph F2 of NaZn₆Cu₆Ag₅I₂₄

### The set-up

The host is state F2-51, which belongs to polymorph F2. Its space group is P1, with 42 atoms in its smallest cell. Only one of the polymorph's orderings was used, and it stands for orderings with 48% of the weight at 300 K.

Each defect is put in a supercell of 84 atoms, whose edges are 13.67, 14.36 and 14.39 Å and whose angles are 100.8°, 95.2° and 84.7°. A defect lies 13.67 Å from its nearest image. The supercell's vectors are the rows (1, 1, 0), (1, 0, 1) and (0, −1, −1) in the small cell's. The cell is held at the perfect crystal's size and shape, as suits a dilute defect, and all the atoms move, with no symmetry imposed.

The energies are from VASP in r²SCAN+rVV10, with plane waves to 330 eV and lighter PAW datasets than the crystal's own relaxation had, as is usual for supercells. The supercell has one k-point, (0.230, −0.230, 0.250), chosen so that the waves of the shortest lattice vectors are small there, which is meant to average a defect level's dispersion. A second point, (0.230, 0.228, −0.333), is used to measure the error of that choice. VASP's output for the small cell, with these settings, ended as follows.

```
       N       E                     dE             d eps       ncg     rms          rms(c)
...
DAV:   3    -0.826581773966E+03    0.44869E-02   -0.79082E-01  6558   0.858E+00    0.239E+00
DAV:   4    -0.826587757344E+03   -0.59834E-02   -0.12108E-01  6351   0.346E+00    0.910E-01
DAV:   5    -0.826586917321E+03    0.84002E-03   -0.59404E-02  6306   0.335E+00    0.415E-01
DAV:   6    -0.826586852226E+03    0.65095E-04   -0.11485E-02  6621   0.121E+00    0.189E-01
DAV:   7    -0.826586842541E+03    0.96851E-05   -0.13916E-03  6360   0.345E-01    0.135E-01
DAV:   8    -0.826586939130E+03   -0.96590E-04   -0.11284E-03  5649   0.438E-01    0.659E-02
DAV:   9    -0.826586871874E+03    0.67257E-04   -0.33427E-04  4272   0.267E-01    0.167E-02
DAV:  10    -0.826586868679E+03    0.31945E-05   -0.70787E-05  3480   0.783E-02
   1 F= -.82658687E+03 E0= -.82658687E+03  d E =-.292094E-27

  free  energy   TOTEN  =      -826.58686868 eV
  energy  without entropy=     -826.58686868  energy(sigma->0) =     -826.58686868
```

The perfect supercell's runs took 5 min of wall time on 60 CPU cores. VASP's last iterations for it, and its energy in eV, were these.

```
       N       E                     dE             d eps       ncg     rms          rms(c)
DAV:   1    -0.165326291705E+04   -0.16533E+04   -0.30123E+00   810   0.307E+00    0.251E+00
DAV:   2    -0.165324021322E+04    0.22704E-01   -0.16872E-01   960   0.114E+00    0.717E-01
DAV:   3    -0.165323213867E+04    0.80745E-02   -0.36071E-02  1035   0.661E-01    0.403E-01
DAV:   4    -0.165323204854E+04    0.90134E-04   -0.17439E-02  1095   0.551E-01    0.173E-01
DAV:   5    -0.165323232874E+04   -0.28020E-03   -0.39871E-03  1125   0.420E-01    0.205E-01
DAV:   6    -0.165323232787E+04    0.87891E-06   -0.48018E-04   555   0.167E-01
   1 F= -.16532323E+04 E0= -.16532323E+04  d E =-.289416E-33

  free  energy   TOTEN  =     -1653.23232787 eV
  energy  without entropy=    -1653.23232787  energy(sigma->0) =    -1653.23232787
```

With the second sampling of k, which measures the error of the first, it gave this.

```
   1 F= -.16531845E+04 E0= -.16531845E+04  d E =-.911168E-13
```

Its levels round the gap, in eV, were these.

```
 k-point     1 :       0.2300   -0.2300    0.2500
  band No.  band energies     occupation
    363       2.6230      2.00000
    364       2.6565      2.00000
    365       2.6798      2.00000
    366       2.7004      2.00000
    367       2.7302      2.00000
    368       2.7963      2.00000
    369       5.3862      0.00000
    370       5.6831      0.00000
    371       5.7359      0.00000
    372       5.7506      0.00000
    373       5.7598      0.00000
    374       5.7983      0.00000
```

It printed this electrostatic potential at each atom, as an electron's energy in eV. Its atoms are Na 1 to 2, Cu 3 to 14, Zn 15 to 26, Ag 27 to 36 and I 37 to 84.

```
       1 -51.0618       2 -51.0623       3 -72.1840       4 -72.1870       5 -72.1819
       6 -72.1811       7 -72.1856       8 -72.1738       9 -72.1826      10 -72.1844
      11 -72.1842      12 -72.1819      13 -72.1856      14 -72.1745      15 -41.8996
      16 -41.9083      17 -41.9106      18 -41.9037      19 -41.9067      20 -41.9380
      21 -41.8984      22 -41.9104      23 -41.9109      24 -41.9050      25 -41.9074
      26 -41.9380      27 -79.9071      28 -79.9367      29 -79.9255      30 -79.9082
      31 -79.9127      32 -79.9065      33 -79.9364      34 -79.9251      35 -79.9081
      36 -79.9129      37 -97.9933      38 -97.8603      39 -97.9752      40 -97.9023
      41 -97.9446      42 -97.9747      43 -97.6785      44 -97.9596      45 -97.9974
      46 -97.7169      47 -97.9238      48 -97.9775      49 -97.6991      50 -97.9878
      51 -97.9062      52 -97.7815      53 -97.9448      54 -97.8975      55 -97.9868
      56 -97.8861      57 -97.8470      58 -97.9886      59 -97.9442      60 -97.8984
      61 -97.9938      62 -97.8599      63 -97.9757      64 -97.9038      65 -97.9444
      66 -97.9767      67 -97.6803      68 -97.9656      69 -98.0008      70 -97.7160
      71 -97.9234      72 -97.9784      73 -97.6991      74 -97.9880      75 -97.9071
      76 -97.7819      77 -97.9439      78 -97.9037      79 -97.9899      80 -97.8855
      81 -97.8514      82 -97.9870      83 -97.9453      84 -97.8974
```

With these settings the largest force in the small cell was 0.052 eV/Å, so its atoms were relaxed again, which left 0.014 eV/Å on a 3×3×2 mesh. All the work on the small cell took 14 min of wall time on 60 CPU cores. The perfect supercell's energy is −1653.2323 eV, or −19.6813 eV per atom, against −826.5869/42 = −19.6806 from the small cell on that mesh. Defects are compared with the perfect supercell, and the second sampling shows how much of that difference cancels.

A defect's formation energy is

E_f = E_defect − E_perfect + E_corr − Σ n_i μ_i + q (E_v + E_F),

where n_i atoms of element i are added from a reservoir at the chemical potential μ_i, q is the defect's charge, E_v is the top of the valence band, E_F is the Fermi level above it, and E_corr removes what the charge owes to the cell's finite size. The sections that follow find each term.

### The band edges and the screening

These are the small cell's levels, in eV, at the k-points that hold the valence band's top and the conduction band's bottom.

```
 k-point     1 :       0.0000    0.0000    0.0000
  band No.  band energies     occupation
    181       2.5407      2.00000
    182       2.8020      2.00000
    183       2.8188      2.00000
    184       2.8625      2.00000
    185       4.9515      0.00000
    186       5.7347      0.00000
    187       5.7785      0.00000
    182       2.8017      2.00000
    183       2.8185      2.00000
    184       2.8622      2.00000
    188       6.0327      0.00000
```

In the small cell the valence band's top is at 2.862 eV and the conduction band's bottom at 4.952 eV, from the cell's mean electrostatic potential. That is a gap of 2.09 eV, against 2.09 eV with the fuller PAW datasets and cutoff of the crystal's own relaxation.

A semilocal gap is too narrow, and it's mostly the edges that are wrong, while a localised level stays nearly put against the mean potential. So the edges were also calculated in HSE06, at the same geometry, and both functionals were given the same 1×1×1 mesh. Together the two took 3 min of wall time on 60 CPU cores.

r²SCAN+rVV10 gave these levels at the two edges.

```
 k-point     1 :       0.0000    0.0000    0.0000
  band No.  band energies     occupation
    181       2.5481      2.00000
    182       2.8086      2.00000
    183       2.8244      2.00000
    184       2.8691      2.00000
    185       4.9535      0.00000
    186       5.7365      0.00000
    187       5.7805      0.00000
    188       6.0346      0.00000
```

HSE06 gave these levels at the two edges.

```
 k-point     1 :       0.0000    0.0000    0.0000
  band No.  band energies     occupation
    181       1.7256      2.00000
    182       2.1025      2.00000
    183       2.1098      2.00000
    184       2.1398      2.00000
    185       5.1751      0.00000
    186       6.0146      0.00000
    187       6.0618      0.00000
    188       6.3484      0.00000
```

| Edge on that mesh | r²SCAN+rVV10 (eV) | HSE06 (eV) | Shift (eV) |
|---|---|---|---|
| Valence top | 2.869 | 2.140 | −0.729 |
| Conduction bottom | 4.954 | 5.175 | +0.222 |

With those shifts E_v = 2.862 + (−0.729) = 2.133 eV, and the gap is 4.952 + (0.222) − (2.133) = 3.04 eV. All Fermi levels and transition levels below are measured from this E_v. The defects' own energies stay those of r²SCAN+rVV10. Spin–orbit coupling is left out.

A charged defect is screened by both the electrons and the relaxed ions, so its correction needs the static permittivity.

The tensor is the one that DFT gave for this polymorph's dielectric response, and its principal values are 6.5, 6.5 and 6.6.

| Static permittivity | x | y | z |
|---|---|---|---|
| x | 6.52 | −0.03 | 0.00 |
| y | −0.03 | 6.52 | 0.01 |
| z | 0.00 | 0.01 | 6.51 |

### The chemical potentials

The potentials must add up to the crystal's energy, and mustn't be so high that another phase would grow instead. From the competing phases that the structure search had relaxed in its learned potential, those that bound this region were picked, with the pure elements, and calculated with the supercells' settings. Each takes the form that that potential puts lowest at 0 K, or a nearly equal one, so molecular elements are solids or lone molecules with no thermal energy. A phase whose cell had already been relaxed in DFT, for the crystal's stability, keeps that cell, and only its atoms move.

VASP's last line for each phase is this, with the cell that it's for.

```
Ag1I1           1 F= -.45876915E+02 E0= -.45876915E+02  d E =-.250011E-15
Zn16I32         1 F= -.94801479E+03 E0= -.94801479E+03  d E =-.281187E-15
Na1I1           1 F= -.30583474E+02 E0= -.30583474E+02  d E =-.861170E-35
Zn1Ag2I4        1 F= -.15106745E+03 E0= -.15106745E+03  d E =-.182993E-17
Na8             1 F= -.26206601E+02 E0= -.26192075E+02  d E =-.290524E-01
Cu4I4           1 F= -.14102979E+03 E0= -.14102979E+03  d E =-.131456E-21
Cu1             1 F= -.10538473E+02 E0= -.10537720E+02  d E =-.150611E-02
Ag1             1 F= -.21045678E+02 E0= -.21044910E+02  d E =-.153641E-02
Cu5I6           1 F= -.20116346E+03 E0= -.20115161E+03  d E =-.236999E-01
Zn2             1 F= -.17116649E+02 E0= -.17116188E+02  d E =-.922897E-03
I4              1 F= -.97364301E+02 E0= -.97364301E+02  d E =-.122608E-12
Cu2Zn1I4        1 F= -.12974265E+03 E0= -.12974265E+03  d E =-.865487E-25
```

A phase's energy is its E0 over its atoms, and its formation energy is that less the pure elements' in the same proportions. For the crystal that is −19.6806 − (0.0238 × (−3.2740) + 0.1429 × (−8.5581) + 0.1429 × (−10.5377) + 0.1190 × (−21.0449) + 0.5714 × (−24.3411)) = −0.460 eV per atom.

| Phase | Space group | Energy (eV/atom) | Formation energy (eV/atom) | In the learned potential | Source | Wall time |
|---|---|---|---|---|---|---|
| AgI | P6_3mc | −22.9385 | −0.245 | −0.299 | DFT | 21 s on 16 CPU cores, with the cell held |
| ZnI₂ | P4_2/nmc | −19.7503 | −0.670 | −0.744 | DFT | 10 min on 60 CPU cores, with the cell held |
| NaI | Fm-3m | −15.2917 | −1.484 | −1.499 | DFT | 36 s on 16 CPU cores, with the cell held |
| ZnAg₂I₄ | I-4 | −21.5811 | −0.436 | −0.497 | DFT | 1 min on 16 CPU cores, with the cell held |
| Na | I-43d | −3.2740 | 0.000 | 0.000 | DFT | 20 min on 16 CPU cores, with the cell's relaxation |
| CuI | F-43m | −17.6287 | −0.189 | −0.319 | DFT | 2 min on 16 CPU cores, with the cell held |
| Cu | Fm-3m | −10.5377 | 0.000 | 0.000 | DFT | 1 min on 16 CPU cores, with the cell's relaxation |
| Ag | Fm-3m | −21.0449 | 0.000 | 0.000 | DFT | 2 min on 16 CPU cores, with the cell's relaxation |
| Cu₅I₆ | C2 | −18.2865 | −0.220 | −0.295 | DFT | 25 min on 16 CPU cores, with the cell's relaxation |
| Zn | P6_3/mmc | −8.5581 | 0.000 | 0.000 | DFT | 2 min on 16 CPU cores, with the cell's relaxation |
| I | Cmce | −24.3411 | 0.000 | 0.000 | DFT | 1 min on 16 CPU cores, with the cell held |
| ZnCu₂I₄ | I-42m | −18.5347 | −0.392 | −0.503 | DFT | 4 min on 16 CPU cores, with the cell held |
| NaZn₆Cu₆Ag₅I₂₄ | P1 | −19.6806 | −0.460 |  | DFT |  |

With these settings the crystal lies 17 meV per atom above a mixture of ZnI₂, NaI, ZnAg₂I₄, Cu and Cu₅I₆, so no chemical potentials make it stable. A choice has to be made, and the one made here is to raise every other phase by those 17 meV per atom. The crystal then just touches that mixture, and the potentials can move only as far as the mixture's own can. This describes a metastable crystal that is kept from splitting, and a potential can exceed its pure element's by that much.

Writing Δμ for a potential less the pure element's, the crystal requires 0.0238 Δμ(Na) + 0.1429 Δμ(Zn) + 0.1429 Δμ(Cu) + 0.1190 Δμ(Ag) + 0.5714 Δμ(I) = −0.460 eV. The region's corners are these, in eV.

| Δμ(Na) | Δμ(Zn) | Δμ(Cu) | Δμ(Ag) | Δμ(I) | Phases that it touches |
|---|---|---|---|---|---|
| −2.55 | −1.19 | 0.02 | −0.10 | −0.39 | ZnI₂, NaI, ZnAg₂I₄, Cu, Cu₅I₆ |

So the neighbouring phases leave the potentials no room, and there is only one condition, fixed by those rival phases.

### Choosing each defect's site

The small cell has 42 distinct sites, and the widest corners of the atoms' Voronoi cells give 8 distinct voids. Its vectors are (11.436, 0.011, −0.028), (−3.270, 10.947, −0.007) and (−3.283, −4.392, 11.008) Å.

| Site | Fractional coordinates | In the small cell | Nearest atom (Å) |
|---|---|---|---|
| Na1 | 0.326 0.665 0.002 | 1 |  |
| Zn1 | 0.503 0.495 0.734 | 1 |  |
| Zn2 | 0.161 0.830 0.265 | 1 |  |
| Zn3 | 0.498 0.500 0.263 | 1 |  |
| Zn4 | 0.831 0.162 0.252 | 1 |  |
| Zn5 | 0.166 0.838 0.736 | 1 |  |
| Zn6 | 0.832 0.167 0.750 | 1 |  |
| Cu1 | 0.752 0.746 0.620 | 1 |  |
| Cu2 | 0.414 0.083 0.620 | 1 |  |
| Cu3 | 0.001 0.999 0.504 | 1 |  |
| Cu4 | 0.338 0.668 0.497 | 1 |  |
| Cu5 | 0.667 0.331 0.502 | 1 |  |
| Cu6 | 0.081 0.415 0.135 | 1 |  |
| Ag1 | 0.080 0.411 0.616 | 1 |  |
| Ag2 | 0.995 0.996 0.994 | 1 |  |
| Ag3 | 0.668 0.334 0.999 | 1 |  |
| Ag4 | 0.746 0.746 0.126 | 1 |  |
| Ag5 | 0.419 0.081 0.128 | 1 |  |
| I1 | 0.545 0.708 0.680 | 1 |  |
| I2 | 0.716 0.546 0.917 | 1 |  |
| I3 | 0.960 0.777 0.798 | 1 |  |
| I4 | 0.128 0.632 0.551 | 1 |  |
| I5 | 0.867 0.377 0.693 | 1 |  |
| I6 | 0.047 0.228 0.939 | 1 |  |
| I7 | 0.304 0.437 0.802 | 1 |  |
| I8 | 0.454 0.283 0.550 | 1 |  |
| I9 | 0.212 0.052 0.688 | 1 |  |
| I10 | 0.381 0.884 0.913 | 1 |  |
| I11 | 0.618 0.109 0.798 | 1 |  |
| I12 | 0.798 0.958 0.569 | 1 |  |
| I13 | 0.550 0.721 0.226 | 1 |  |
| I14 | 0.711 0.536 0.440 | 1 |  |
| I15 | 0.959 0.786 0.331 | 1 |  |
| I16 | 0.095 0.620 0.074 | 1 |  |
| I17 | 0.883 0.379 0.206 | 1 |  |
| I18 | 0.043 0.189 0.423 | 1 |  |
| I19 | 0.286 0.453 0.318 | 1 |  |
| I20 | 0.445 0.305 0.065 | 1 |  |
| I21 | 0.204 0.036 0.203 | 1 |  |
| I22 | 0.379 0.877 0.440 | 1 |  |
| I23 | 0.636 0.121 0.329 | 1 |  |
| I24 | 0.767 0.963 0.052 | 1 |  |
| void 1 | 0.536 0.729 0.917 | 1 | 2.85 |
| void 2 | 0.213 0.074 0.923 | 1 | 2.84 |
| void 3 | 0.738 0.544 0.220 | 1 | 2.84 |
| void 4 | 0.401 0.878 0.219 | 1 | 2.81 |
| void 5 | 0.178 0.831 0.002 | 1 | 2.8 |
| void 6 | 0.071 0.215 0.716 | 1 | 2.8 |
| void 7 | 0.759 0.947 0.813 | 1 | 2.79 |
| void 8 | 0.092 0.608 0.815 | 1 | 2.79 |

Every vacancy, interstitial and antisite was first relaxed, shaken and neutral, in the potential PET-MAD, with the far atoms held, and the lowest site of each kind went on to DFT. Cations and anions were put on one another's sites only where their electronegativities are close. Such a potential knows no charge states, so a charged defect may prefer another site. The table gives the energy that it returned for each, in eV, with a star where the relaxation hadn't ended. The perfect supercell's was −223.385.

| Defect | Sites | Chosen |
|---|---|---|
| Na vacancy | Na1 −219.849 | Na1 |
| Na interstitial | void 1 −225.802; void 2 −225.918; void 3 −225.881; void 4 −225.740; void 5 −225.544; void 6 −225.849; void 7 −225.830; void 8 −225.794 | void 2 |
| Na-on-Zn antisite | Zn1 −224.242; Zn2 −224.281; Zn3 −224.295; Zn4 −224.244; Zn5 −224.212; Zn6 −224.326 | Zn6 |
| Na-on-Cu antisite | Cu1 −222.637; Cu2 −222.632; Cu3 −222.577; Cu4 −222.656; Cu5 −222.605; Cu6 −222.664 | Cu6 |
| Na-on-Ag antisite | Ag1 −223.569; Ag2 −223.661; Ag3 −223.668; Ag4 −223.605; Ag5 −223.604 | Ag3 |
| Zn vacancy | Zn1 −220.132; Zn2 −220.180; Zn3 −220.160; Zn4 −220.176; Zn5 −220.164; Zn6 −220.340 | Zn6 |
| Zn interstitial | void 1 −223.151; void 2 −223.355; void 3 −223.371; void 4 −223.193; void 5 −222.881; void 6 −223.341; void 7 −223.362; void 8 −223.175 | void 3 |
| Zn-on-Na antisite | Na1 −221.232 | Na1 |
| Zn-on-Cu antisite | Cu1 −220.784; Cu2 −220.790; Cu3 −220.803; Cu4 −220.783; Cu5 −220.784; Cu6 −220.785 | Cu3 |
| Zn-on-Ag antisite | Ag1 −221.677; Ag2 −221.541; Ag3 −221.548; Ag4 −221.643; Ag5 −221.639 | Ag1 |
| Cu vacancy | Cu1 −219.320; Cu2 −219.306; Cu3 −219.274; Cu4 −219.317; Cu5 −219.293; Cu6 −219.292 | Cu1 |
| Cu interstitial | void 1 −226.638; void 2 −226.613; void 3 −226.409*; void 4 −226.672; void 5 −226.340; void 6 −226.618*; void 7 −226.629*; void 8 −226.611 | void 4 |
| Cu-on-Na antisite | Na1 −223.838 | Na1 |
| Cu-on-Zn antisite | Zn1 −225.153; Zn2 −225.157; Zn3 −225.160; Zn4 −225.154; Zn5 −225.159; Zn6 −225.206 | Zn6 |
| Cu-on-Ag antisite | Ag1 −224.266; Ag2 −224.164; Ag3 −224.159; Ag4 −224.235; Ag5 −224.240 | Ag1 |
| Ag vacancy | Ag1 −220.203; Ag2 −220.180; Ag3 −220.158; Ag4 −220.162; Ag5 −220.175 | Ag1 |
| Ag interstitial | void 1 −225.435; void 2 −225.603; void 3 −225.603; void 4 −225.480*; void 5 −225.509; void 6 −225.590; void 7 −225.604; void 8 −225.658 | void 8 |
| Ag-on-Na antisite | Na1 −223.081 | Na1 |
| Ag-on-Zn antisite | Zn1 −224.101; Zn2 −224.122; Zn3 −224.135; Zn4 −224.108; Zn5 −224.092; Zn6 −224.189 | Zn6 |
| Ag-on-Cu antisite | Cu1 −222.480; Cu2 −222.474; Cu3 −222.436; Cu4 −222.482; Cu5 −222.454; Cu6 −222.477 | Cu4 |
| I vacancy | I1 −219.504; I2 −219.575; I3 −219.490; I4 −219.552; I5 −219.503; I6 −219.552; I7 −219.626; I8 −219.532; I9 −219.511; I10 −219.621; I11 −219.553; I12 −219.552; I13 −219.616; I14 −219.499; I15 −219.544; I16 −219.637; I17 −219.519; I18 −219.488; I19 −219.577; I20 −219.515; I21 −219.551; I22 −219.531; I23 −219.494; I24 −219.529 | I16 |
| I interstitial | void 1 −222.725; void 2 −222.821; void 3 −222.895*; void 4 −222.777; void 5 −222.989*; void 6 −222.633*; void 7 −222.802; void 8 −222.871 | void 5 |

Together these 136 relaxations took 3 min of wall time on 60 CPU cores.

### How a charged supercell is read

A charged supercell has a neutralising background, and its charge meets its own images. The correction is that of Kumagai and Oba: the energy of a point charge's lattice in the permittivity above is taken away, and so is q times the constant by which the potential at the far atoms differs from that point charge's. The scatter about that constant, to which strain, shifted layers and any carrier held far from the defect also add, goes into the error bar. One thing is added to their method. A host atom whose potential misses the far atoms' median by over 1.5 V, and five times their median miss, has usually changed its charge or its bonds. So it and its nearest neighbours aren't counted among the far atoms.

Each defect's orbitals are measured from the perfect supercell's highest filled level, 2.796 eV, after aligning the two cells' mean potentials. Those well inside its gap, which ends at 2.59 eV on this scale, are listed, with the last filled and first empty ones. That highest level isn't E_v, since the supercell's one k-point misses the true band edges. In the same functional those lie at 0.07 and 2.16 eV on this scale. Atoms are numbered as in each supercell.

An orbital spans 1/Σw² atoms, where w are its shares in the atoms' spheres. The perfect supercell's highest filled and lowest empty orbitals span 22.3 and 68.5. A carrier counts as gone to a band if its orbital spans over 40% as many atoms as that band's, and lies no more than 0.35 eV into the gap from it. If the orbital closely resembles the band's own, twice that depth is allowed. An orbital that spans at most 12 atoms, and is centred within 3.2 Å of the defect, always counts as the defect's own. So does one that is mostly on a single ion, or whose band's edge is itself a level of single ions.

### The defects, one by one

Each energy's error bar adds these in quadrature, in this order: its change with the second sampling of k, the charge times the scatter of the far atoms' potentials, and the energy that the optimiser still expected to gain, or that of the last three steps where a large force was left. The sum goes up to the next 0.01 eV, unless it's within 0.003 eV of the one below, and is never under 0.01 eV. In VASP's lines F is the free energy and E0 the energy without smearing, which is the one used, and the count of steps starts again whenever the program did. Each defect's first charges were guessed from its ions' nominal charges or valence electrons, and go up to three steps towards neutral or just past it. The cheaper defects at least got a further charge where the last had a half-filled level or lost a carrier to a band, and some a second start where two charges had relaxed to different structures. A transition level's error bar is found in the same way, from the difference of its two states' changes with k and from their other parts, over the change of charge.

The nominal charges, +1 for Na, +2 for Zn, +1 for Cu, +1 for Ag and −1 for I, balance the formula and choose the charges and dopants that are tried. They needn't be the ions' real ones.

#### The Na vacancy, on site Na1

##### Charge 0

VASP printed this energy after each step of the relaxation, in eV, and then these last iterations.

```
   1 F= -.16471543E+04 E0= -.16471537E+04  d E =-.128430E-02  mag=     0.9977
   1 F= -.16473143E+04 E0= -.16473142E+04  d E =-.164731E+04  mag=    -0.9017
   2 F= -.16473334E+04 E0= -.16473330E+04  d E =-.164733E+04  mag=    -0.9592
   3 F= -.16473423E+04 E0= -.16473420E+04  d E =-.164734E+04  mag=    -0.9829
   4 F= -.16473453E+04 E0= -.16473449E+04  d E =-.164735E+04  mag=    -1.0070
   5 F= -.16473489E+04 E0= -.16473486E+04  d E =-.164735E+04  mag=    -0.9952
   6 F= -.16473490E+04 E0= -.16473487E+04  d E =-.164735E+04  mag=    -1.0001
   7 F= -.16473506E+04 E0= -.16473502E+04  d E =-.164735E+04  mag=    -1.0003
   8 F= -.16473504E+04 E0= -.16473501E+04  d E =-.164735E+04  mag=    -0.9999
   1 F= -.16473503E+04 E0= -.16473500E+04  d E =-.608016E-03  mag=    -1.0000

       N       E                     dE             d eps       ncg     rms          rms(c)
...
DAV:   3    -0.164735546336E+04    0.34196E-02   -0.85635E-02  2145   0.245E+00    0.869E-01
DAV:   4    -0.164735152143E+04    0.39419E-02   -0.69014E-02  2235   0.225E+00    0.529E-01
DAV:   5    -0.164735158863E+04   -0.67201E-04   -0.28799E-02  2385   0.144E+00    0.478E-01
DAV:   6    -0.164735028091E+04    0.13077E-02   -0.16018E-02  2355   0.112E+00    0.189E-01
DAV:   7    -0.164735041250E+04   -0.13159E-03   -0.38770E-03  1785   0.419E-01    0.169E-01
DAV:   8    -0.164735030793E+04    0.10457E-03   -0.14183E-03  1215   0.307E-01
   1 F= -.16473503E+04 E0= -.16473500E+04  d E =-.608016E-03  mag=    -1.0000

  free  energy   TOTEN  =     -1647.35030793 eV
  energy  without entropy=    -1647.34969992  energy(sigma->0) =    -1647.35000393
```

It started from PET-MAD's structure, with the bonds round one or two ions bent to hold the extra charge, slightly shaken. In 10 steps F fell by 0.20 eV, E0 ended at −1647.3500 eV, and the largest force ended at 0.023 eV/Å. The cell's moment is −1.00 μB. The relaxation and the second sampling of k took 17 min of wall time on 60 CPU cores.

Its atoms are Na 1, Cu 2 to 13, Zn 14 to 25, Ag 26 to 35 and I 36 to 83. These are the relaxed atoms nearest to the defect, and any others that moved far or hold much spin, with the moments that VASP found in their spheres.

| Atom | From the defect (Å) | Offset x, y, z (Å) | Moved (Å) | Moment (μB) |
|---|---|---|---|---|
| I69 | 2.64 | 0.14 2.46 −0.95 | 0.34 | 0.00 |
| I48 | 2.66 | 1.44 −0.33 2.21 | 0.32 | 0.00 |
| I51 | 2.67 | −2.48 −0.71 0.68 | 0.30 | −0.01 |
| I66 | 2.70 | 1.07 −1.44 −2.01 | 0.28 | 0.00 |
| Ag35 | 4.15 | −0.71 3.90 1.23 | 0.16 | 0.00 |
| Ag29 | 4.19 | 3.97 0.29 1.30 | 0.16 | 0.00 |
| Cu7 | 4.22 | −2.41 −3.15 1.42 | 0.18 | −0.06 |
| Zn16 | 4.26 | 1.58 −2.82 2.77 | 0.17 | 0.00 |
| Zn15 | 4.27 | −3.21 0.63 2.74 | 0.13 | 0.00 |
| Ag31 | 4.32 | −0.64 −1.07 −4.14 | 0.16 | −0.01 |
| Zn24 | 4.39 | −1.45 2.98 −2.87 | 0.16 | 0.00 |
| Zn20 | 4.49 | 3.34 −0.71 −2.92 | 0.14 | 0.00 |
| I65 | 4.82 | −1.58 −4.50 −0.72 | 0.03 | −0.01 |
| I55 | 4.85 | 2.30 −4.22 0.65 | 0.01 | 0.00 |

VASP's levels round the last filled one were these, in eV.

```
 spin component 1
 k-point     1 :       0.2300   -0.2300    0.2500
  band No.  band energies     occupation
    359       2.4380      1.00000
    360       2.4578      1.00000
    361       2.4932      1.00000
    362       2.5067      1.00000
    363       2.5460      1.00000
    364       2.5767      0.99219
    365       2.6451      0.00782
    366       5.3097      0.00000
    367       5.5822      0.00000
    368       5.6235      0.00000
    369       5.6489      0.00000
    370       5.7045      0.00000
 spin component 2
 k-point     1 :       0.2300   -0.2300    0.2500
  band No.  band energies     occupation
    360       2.4122      1.00000
    361       2.4272      1.00000
    362       2.4406      1.00000
    363       2.4954      1.00000
    364       2.5297      1.00000
    365       2.5492      0.99999
    366       5.3064      0.00000
    367       5.5782      0.00000
    368       5.6197      0.00000
    369       5.6453      0.00000
    370       5.7007      0.00000
    371       5.7188      0.00000
```

The mean potential at the atoms differs from the perfect cell's so that +0.089 eV is added to each, and the perfect cell's highest filled level, 2.796 eV, is taken away. The shares are from VASP's projections on the atoms.

| Spin | Band | Level (eV) | Filling | Atoms spanned | Largest shares |
|---|---|---|---|---|---|
| up | 364 | −0.13 | 0.99 | 19.1 | Cu7 17%, Cu2 6%, Cu5 6% |
| up | 365 | −0.06 | 0.01 | 25.9 | Cu7 7%, Cu5 7%, Cu9 7% |
| down | 365 | −0.16 | 1.00 | 24.6 | Cu7 13%, Cu11 5%, Cu3 5% |
| down | 366 | 2.60 | 0.00 | 62.1 | Zn25 5%, Zn19 4%, Zn22 3% |

The orbital that holds the hole, or part of it, spans 25.9 atoms and lies near the valence band's edge, so the hole has gone to the band. From this start the defect doesn't localise that carrier, so this isn't counted as a charge state of its own. The carrier is taken as free, which leaves out any weaker binding.

##### Charge −1

VASP printed this energy after each step of the relaxation, in eV, and then these last iterations.

```
   1 F= -.16443720E+04 E0= -.16443720E+04  d E =-.125818E-11
   1 F= -.16445783E+04 E0= -.16445783E+04  d E =-.164458E+04
   2 F= -.16446395E+04 E0= -.16446395E+04  d E =-.164464E+04
   3 F= -.16446539E+04 E0= -.16446539E+04  d E =-.164465E+04
   4 F= -.16446618E+04 E0= -.16446618E+04  d E =-.164466E+04
   5 F= -.16446646E+04 E0= -.16446646E+04  d E =-.164466E+04
   6 F= -.16446673E+04 E0= -.16446673E+04  d E =-.164467E+04
   7 F= -.16446634E+04 E0= -.16446634E+04  d E =-.164466E+04
   8 F= -.16446682E+04 E0= -.16446682E+04  d E =-.164467E+04
   1 F= -.16446686E+04 E0= -.16446686E+04  d E =-.901168E-33

       N       E                     dE             d eps       ncg     rms          rms(c)
...
DAV:   4    -0.164466683568E+04    0.63369E-02   -0.85697E-02  1136   0.109E+00    0.346E-01
DAV:   5    -0.164466895940E+04   -0.21237E-02   -0.31875E-02  1176   0.918E-01    0.569E-01
DAV:   6    -0.164466882292E+04    0.13648E-03   -0.38497E-03   968   0.393E-01    0.419E-01
DAV:   7    -0.164466860175E+04    0.22117E-03   -0.57793E-04   520   0.216E-01    0.289E-01
DAV:   8    -0.164466857873E+04    0.23016E-04   -0.32175E-03   880   0.180E-01    0.209E-01
DAV:   9    -0.164466855337E+04    0.25360E-04   -0.80279E-04   600   0.108E-01
   1 F= -.16446686E+04 E0= -.16446686E+04  d E =-.901168E-33

  free  energy   TOTEN  =     -1644.66855337 eV
  energy  without entropy=    -1644.66855337  energy(sigma->0) =    -1644.66855337
```

At this charge every ion could keep its nominal one. It started from the perfect crystal's positions, slightly shaken. In 10 steps F fell by 0.30 eV, E0 ended at −1644.6686 eV, and the largest force ended at 0.018 eV/Å. Its electrons are even in number, and this run had no unpaired spins. The relaxation and the second sampling of k took 32 min of wall time on 16 CPU cores.

Its atoms are Na 1, Cu 2 to 13, Zn 14 to 25, Ag 26 to 35 and I 36 to 83. These are the relaxed atoms nearest to the defect, and any others that moved far.

| Atom | From the defect (Å) | Offset x, y, z (Å) | Moved (Å) |
|---|---|---|---|
| I69 | 2.65 | 0.14 2.47 −0.94 | 0.33 |
| I48 | 2.67 | 1.45 −0.35 2.22 | 0.30 |
| I66 | 2.69 | 1.06 −1.45 −2.00 | 0.29 |
| I51 | 2.69 | −2.50 −0.71 0.68 | 0.28 |
| Ag35 | 4.16 | −0.72 3.91 1.24 | 0.15 |
| Ag29 | 4.19 | 3.97 0.29 1.30 | 0.16 |
| Cu7 | 4.22 | −2.42 −3.16 1.41 | 0.17 |
| Zn15 | 4.28 | −3.21 0.63 2.75 | 0.12 |
| Zn16 | 4.30 | 1.60 −2.84 2.79 | 0.13 |
| Ag31 | 4.32 | −0.64 −1.06 −4.13 | 0.16 |
| Zn24 | 4.39 | −1.45 2.99 −2.88 | 0.16 |
| Zn20 | 4.49 | 3.33 −0.72 −2.92 | 0.15 |
| I65 | 4.82 | −1.58 −4.49 −0.72 | 0.03 |
| I55 | 4.86 | 2.32 −4.22 0.66 | 0.02 |

VASP's levels round the last filled one were these, in eV.

```
 k-point     1 :       0.2300   -0.2300    0.2500
  band No.  band energies     occupation
    360       2.5609      2.00000
    361       2.5776      2.00000
    362       2.5916      2.00000
    363       2.6499      2.00000
    364       2.6786      2.00000
    365       2.7213      2.00000
    366       5.3078      0.00000
    367       5.5860      0.00000
    368       5.6242      0.00000
    369       5.6445      0.00000
    370       5.7050      0.00000
    371       5.7218      0.00000
```

The mean potential at the atoms differs from the perfect cell's so that +0.057 eV is added to each, and the perfect cell's highest filled level, 2.796 eV, is taken away. The shares are from VASP's projections on the atoms.

| Band | Level (eV) | Filling | Atoms spanned | Largest shares |
|---|---|---|---|---|
| 365 | −0.02 | 1.00 | 22.1 | Cu7 9%, Cu5 9%, Cu9 8% |
| 366 | 2.57 | 0.00 | 63 | Zn25 5%, Zn19 3%, Zn22 3% |

VASP's potentials at the atoms were these, in eV.

```
       1 -51.2464       2 -72.2527       3 -72.2943       4 -72.2700       5 -72.2602
       6 -72.2806       7 -72.0958       8 -72.2829       9 -72.2607      10 -72.2793
      11 -72.2620      12 -72.2874      13 -72.3165      14 -42.0492      15 -41.8356
      16 -41.8410      17 -42.0433      18 -42.0491      19 -42.0156      20 -41.8416
      21 -42.0493      22 -42.0593      23 -41.9838      24 -41.8439      25 -42.0688
      26 -80.0555      27 -80.0163      28 -80.0252      29 -79.8492      30 -80.0321
      31 -79.8539      32 -80.0241      33 -80.0151      34 -80.0319      35 -79.8491
      36 -98.1037      37 -97.9874      38 -97.9397      39 -98.0190      40 -97.9449
      41 -98.0874      42 -97.8349      43 -98.0908      44 -98.0593      45 -97.8533
      46 -98.0369      47 -98.0889      48 -97.3613      49 -98.0354      50 -98.0028
      51 -97.4281      52 -98.0751      53 -98.0033      54 -97.9966      55 -97.8906
      56 -97.9664      57 -97.9828      58 -98.0712      59 -97.9080      60 -98.0074
      61 -97.8982      62 -98.0852      63 -97.9316      64 -98.0588      65 -97.9863
      66 -97.3865      67 -98.0423      68 -98.1124      69 -97.3943      70 -98.0280
      71 -98.0654      72 -97.8458      73 -98.1279      74 -97.9416      75 -97.9073
      76 -97.9893      77 -97.9772      78 -98.1220      79 -97.9832      80 -97.8708
      81 -98.1257      82 -97.9597      83 -98.0210
```

The point-charge model gives +0.224 eV for the images. Beyond 6.83 Å the 42 far atoms' potentials differ from the model's by +0.040 V, with a scatter of 0.012 V. So E_corr = 0.224 − (−1)(0.040) = +0.264 eV.

E_defect − E_perfect = −1644.6686 − (−1653.2323) = 8.564 eV.

With the second sampling of k the same atoms gave this.

```
   1 F= -.16446202E+04 E0= -.16446202E+04  d E =-.432005E-11
```

There the difference is −1644.6202 − (−1653.1845) = 8.564 eV. The error bar is √(0.000² + 0.012² + 0.001²), which is rounded to 0.01 eV.

Against the pure elements, with E_F = 0, E_f = 8.564 + (0.264) + (−3.274) + (−1)(2.133) = 3.42 ± 0.01 eV. It becomes 3.42 + (−2.55) = 0.87 eV when fixed by the rival phases.

##### Its transition levels

Only charge −1 counts as a state of its own, so no level is found.

#### The Na interstitial, from void 2

##### Charge +1

VASP printed this energy after each step of the relaxation, in eV, and then these last iterations.

```
   1 F= -.16612889E+04 E0= -.16612889E+04  d E =-.563420E-18
   1 F= -.16613398E+04 E0= -.16613398E+04  d E =-.166134E+04
   2 F= -.16613341E+04 E0= -.16613341E+04  d E =-.166133E+04
   3 F= -.16613588E+04 E0= -.16613588E+04  d E =-.166136E+04
   4 F= -.16613645E+04 E0= -.16613645E+04  d E =-.166136E+04
   5 F= -.16613657E+04 E0= -.16613657E+04  d E =-.166137E+04
   6 F= -.16613672E+04 E0= -.16613672E+04  d E =-.166137E+04
   1 F= -.16613677E+04 E0= -.16613677E+04  d E =-.234402E-13

       N       E                     dE             d eps       ncg     rms          rms(c)
...
DAV:   4    -0.166136460609E+04    0.98783E-02   -0.10697E-01  1080   0.110E+00    0.359E-01
DAV:   5    -0.166136856083E+04   -0.39547E-02   -0.47512E-02  1065   0.700E-01    0.688E-01
DAV:   6    -0.166136828440E+04    0.27644E-03   -0.40855E-03   915   0.271E-01    0.528E-01
DAV:   7    -0.166136802362E+04    0.26077E-03   -0.47776E-04   540   0.173E-01    0.413E-01
DAV:   8    -0.166136772444E+04    0.29919E-03   -0.36276E-03   990   0.235E-01    0.147E-01
DAV:   9    -0.166136770039E+04    0.24044E-04   -0.63013E-04   600   0.160E-01
   1 F= -.16613677E+04 E0= -.16613677E+04  d E =-.234402E-13

  free  energy   TOTEN  =     -1661.36770039 eV
  energy  without entropy=    -1661.36770039  energy(sigma->0) =    -1661.36770039
```

At this charge every ion could keep its nominal one. It started from PET-MAD's structure, slightly shaken. In 8 steps F fell by 0.08 eV, E0 ended at −1661.3677 eV, and the largest force ended at 0.027 eV/Å. Its electrons are even in number, and this run had no unpaired spins. The relaxation and the second sampling of k took 6 min of wall time on 60 CPU cores.

Its atoms are Na 1 to 3, Cu 4 to 15, Zn 16 to 27, Ag 28 to 37 and I 38 to 85. These are the relaxed atoms nearest to the defect, and any others that moved far.

| Atom | From the defect (Å) | Offset x, y, z (Å) | Moved (Å) |
|---|---|---|---|
| Na3 (the defect's) | 0.00 | 0.00 0.00 0.00 |  |
| I43 | 3.03 | −2.61 1.52 0.14 | 0.24 |
| I81 | 3.03 | 1.71 1.91 1.61 | 0.28 |
| Ag29 | 3.08 | −2.67 −1.34 0.77 | 0.29 |
| I46 | 3.09 | 0.97 0.70 −2.85 | 0.19 |
| Ag37 | 3.12 | 1.86 −0.86 2.34 | 0.24 |
| Zn26 | 3.15 | 0.97 −1.90 −2.32 | 0.24 |
| I71 | 3.27 | 2.57 −2.01 −0.21 | 0.08 |
| I40 | 3.37 | −1.44 −2.66 −1.47 | 0.09 |
| I82 | 3.44 | −0.81 −1.66 2.90 | 0.10 |
| I44 | 4.62 | 0.34 4.39 −1.41 | 0.11 |
| Zn27 | 4.93 | −4.11 1.75 −2.08 | 0.13 |
| Cu15 | 4.97 | −3.34 2.84 2.34 | 0.16 |
| Cu12 | 4.98 | −0.81 1.01 −4.81 | 0.11 |

These pairs are much closer than any of their kind in the perfect crystal: Ag–Na at 3.08 Å, Ag–Na at 3.12 Å and Zn–Na at 3.15 Å.

VASP's levels round the last filled one were these, in eV.

```
 k-point     1 :       0.2300   -0.2300    0.2500
  band No.  band energies     occupation
    366       2.6928      2.00000
    367       2.7129      2.00000
    368       2.7410      2.00000
    369       2.7813      2.00000
    370       2.8045      2.00000
    371       2.8665      2.00000
    372       5.3639      0.00000
    373       5.6101      0.00000
    374       5.6969      0.00000
    375       5.7988      0.00000
    376       5.8128      0.00000
    377       5.8642      0.00000
```

The mean potential at the atoms differs from the perfect cell's so that −0.045 eV is added to each, and the perfect cell's highest filled level, 2.796 eV, is taken away. The shares are from VASP's projections on the atoms.

| Band | Level (eV) | Filling | Atoms spanned | Largest shares |
|---|---|---|---|---|
| 371 | 0.02 | 1.00 | 17.7 | Cu11 13%, Cu7 9%, Cu6 9% |
| 372 | 2.52 | 0.00 | 35.6 | Zn26 11%, Ag29 5%, I65 4% |

VASP's potentials at the atoms were these, in eV.

```
       1 -51.0215       2 -50.9486       3 -51.5138       4 -72.1625       5 -72.1928
       6 -72.0810       7 -72.0701       8 -72.1069       9 -72.0555      10 -72.0634
      11 -72.0775      12 -72.1764      13 -72.1681      14 -72.1320      15 -72.1681
      16 -41.8324      17 -41.8896      18 -41.7725      19 -41.8213      20 -41.7554
      21 -41.8352      22 -41.7802      23 -41.7902      24 -41.9271      25 -41.8318
      26 -42.1390      27 -41.9324      28 -79.8212      29 -80.2165      30 -79.9212
      31 -79.7750      32 -79.7749      33 -79.8565      34 -79.7943      35 -79.7933
      36 -79.8555      37 -80.2104      38 -97.9300      39 -97.8463      40 -98.1081
      41 -97.7864      42 -97.8895      43 -98.0432      44 -97.6470      45 -97.9298
      46 -98.1418      47 -97.5751      48 -97.9117      49 -97.9630      50 -97.5555
      51 -97.8912      52 -97.7931      53 -97.7043      54 -97.8222      55 -97.8537
      56 -97.8486      57 -97.7487      58 -97.7387      59 -97.9141      60 -97.8687
      61 -97.8126      62 -97.9107      63 -97.7477      64 -97.8305      65 -98.0049
      66 -97.9045      67 -97.8523      68 -97.5938      69 -97.8798      70 -97.8629
      71 -97.9181      72 -97.8450      73 -97.8898      74 -97.6624      75 -97.9121
      76 -97.8535      77 -97.6587      78 -97.8678      79 -97.8610      80 -98.0389
      81 -98.0052      82 -98.0181      83 -97.9223      84 -97.9782      85 -97.9119
```

The point-charge model gives +0.224 eV for the images. Beyond 6.83 Å the 39 far atoms' potentials differ from the model's by −0.024 V, with a scatter of 0.020 V. So E_corr = 0.224 − (+1)(−0.024) = +0.248 eV.

E_defect − E_perfect = −1661.3677 − (−1653.2323) = −8.135 eV.

With the second sampling of k the same atoms gave this.

```
   1 F= -.16613197E+04 E0= -.16613197E+04  d E =-.575309E-17
```

There the difference is −1661.3197 − (−1653.1845) = −8.135 eV. The error bar is √(0.000² + 0.020² + 0.001²), which is rounded to 0.02 eV.

Against the pure elements, with E_F = 0, E_f = −8.135 + (0.248) − (−3.274) + (+1)(2.133) = −2.48 ± 0.02 eV. It becomes −2.48 − (−2.55) = 0.07 eV when fixed by the rival phases.

Another start, from the atoms of charge 0, ended at nearly the same energy, in 17 min of wall time on 60 CPU cores.

```
1 F= -.16613642E+04 E0= -.16613642E+04  d E =-.135799E-13
```

##### Charge 0

VASP printed this energy after each step of the relaxation, in eV, and then these last iterations.

```
   1 F= -.16556307E+04 E0= -.16556305E+04  d E =-.404507E-03  mag=     0.9876
   1 F= -.16560077E+04 E0= -.16560077E+04  d E =-.165601E+04  mag=     0.9996
   2 F= -.16560732E+04 E0= -.16560732E+04  d E =-.165607E+04  mag=     1.0000
   3 F= -.16561342E+04 E0= -.16561342E+04  d E =-.165613E+04  mag=     1.0000
   4 F= -.16561529E+04 E0= -.16561529E+04  d E =-.165615E+04  mag=     1.0000
   5 F= -.16561914E+04 E0= -.16561914E+04  d E =-.165619E+04  mag=     1.0000
   6 F= -.16562027E+04 E0= -.16562027E+04  d E =-.165620E+04  mag=     1.0000
   7 F= -.16562109E+04 E0= -.16562109E+04  d E =-.165621E+04  mag=     1.0000
   8 F= -.16562148E+04 E0= -.16562148E+04  d E =-.165621E+04  mag=     1.0000
   9 F= -.16562196E+04 E0= -.16562196E+04  d E =-.165622E+04  mag=     1.0000
  10 F= -.16562168E+04 E0= -.16562168E+04  d E =-.165622E+04  mag=     1.0000
  11 F= -.16562298E+04 E0= -.16562298E+04  d E =-.165623E+04  mag=     1.0000
  12 F= -.16562332E+04 E0= -.16562332E+04  d E =-.165623E+04  mag=     1.0000
  13 F= -.16562409E+04 E0= -.16562409E+04  d E =-.165624E+04  mag=     1.0000
  14 F= -.16562458E+04 E0= -.16562458E+04  d E =-.165625E+04  mag=     1.0000
  15 F= -.16562477E+04 E0= -.16562477E+04  d E =-.165625E+04  mag=     1.0000
  16 F= -.16562582E+04 E0= -.16562582E+04  d E =-.165626E+04  mag=     1.0000
  17 F= -.16562639E+04 E0= -.16562639E+04  d E =-.165626E+04  mag=     1.0000
  18 F= -.16562590E+04 E0= -.16562590E+04  d E =-.165626E+04  mag=     1.0000
  19 F= -.16562754E+04 E0= -.16562754E+04  d E =-.165628E+04  mag=     1.0000
  20 F= -.16562796E+04 E0= -.16562796E+04  d E =-.165628E+04  mag=     1.0000
  21 F= -.16562910E+04 E0= -.16562910E+04  d E =-.165629E+04  mag=     1.0000
  22 F= -.16562894E+04 E0= -.16562894E+04  d E =-.165629E+04  mag=     1.0000
  23 F= -.16563110E+04 E0= -.16563110E+04  d E =-.165631E+04  mag=     1.0000
  24 F= -.16563671E+04 E0= -.16563671E+04  d E =-.165637E+04  mag=     1.0000
  25 F= -.16564052E+04 E0= -.16564052E+04  d E =-.165641E+04  mag=     1.0000
  26 F= -.16564508E+04 E0= -.16564508E+04  d E =-.165645E+04  mag=     1.0000
  27 F= -.16564349E+04 E0= -.16564349E+04  d E =-.165643E+04  mag=     1.0000
  28 F= -.16565029E+04 E0= -.16565029E+04  d E =-.165650E+04  mag=     1.0000
  29 F= -.16564799E+04 E0= -.16564799E+04  d E =-.165648E+04  mag=     1.0000
  30 F= -.16565658E+04 E0= -.16565658E+04  d E =-.165657E+04  mag=     1.0000
  31 F= -.16565800E+04 E0= -.16565800E+04  d E =-.165658E+04  mag=     1.0000
  32 F= -.16565979E+04 E0= -.16565979E+04  d E =-.165660E+04  mag=     1.0000
  33 F= -.16566033E+04 E0= -.16566033E+04  d E =-.165660E+04  mag=     1.0000
  34 F= -.16566132E+04 E0= -.16566132E+04  d E =-.165661E+04  mag=     1.0000
  35 F= -.16566172E+04 E0= -.16566172E+04  d E =-.165662E+04  mag=     1.0000
  36 F= -.16566218E+04 E0= -.16566218E+04  d E =-.165662E+04  mag=     1.0000
  37 F= -.16566107E+04 E0= -.16566107E+04  d E =-.165661E+04  mag=     1.0000
  38 F= -.16566276E+04 E0= -.16566276E+04  d E =-.165663E+04  mag=     1.0000
  39 F= -.16566299E+04 E0= -.16566299E+04  d E =-.165663E+04  mag=     1.0000
  40 F= -.16566232E+04 E0= -.16566232E+04  d E =-.165662E+04  mag=     1.0000
  41 F= -.16566314E+04 E0= -.16566314E+04  d E =-.165663E+04  mag=     1.0000
  42 F= -.16566302E+04 E0= -.16566302E+04  d E =-.165663E+04  mag=     1.0000
  43 F= -.16566338E+04 E0= -.16566338E+04  d E =-.165663E+04  mag=     1.0000
   1 F= -.16566341E+04 E0= -.16566341E+04  d E =-.336492E-11  mag=     1.0000

       N       E                     dE             d eps       ncg     rms          rms(c)
...
DAV:   2    -0.165664264541E+04    0.20323E-01   -0.30978E-01  1905   0.153E+00    0.928E-01
DAV:   3    -0.165663533163E+04    0.73138E-02   -0.39477E-02  2070   0.752E-01    0.613E-01
DAV:   4    -0.165663384121E+04    0.14904E-02   -0.25595E-02  2475   0.903E-01    0.276E-01
DAV:   5    -0.165663428690E+04   -0.44569E-03   -0.13547E-02  2430   0.776E-01    0.289E-01
DAV:   6    -0.165663420830E+04    0.78599E-04   -0.21075E-03  1920   0.349E-01    0.228E-01
DAV:   7    -0.165663410629E+04    0.10200E-03   -0.31002E-04   990   0.106E-01
   1 F= -.16566341E+04 E0= -.16566341E+04  d E =-.336492E-11  mag=     1.0000

  free  energy   TOTEN  =     -1656.63410629 eV
  energy  without entropy=    -1656.63410629  energy(sigma->0) =    -1656.63410629
```

It has 1 electron more than the nominal charges would give. It started from PET-MAD's structure, with the bonds round one or two ions bent to hold the extra charge, slightly shaken. In 45 steps F fell by 1.00 eV, E0 ended at −1656.6341 eV, and the largest force ended at 0.036 eV/Å. The cell's moment is 1.00 μB. The relaxation and the second sampling of k took 34 min of wall time on 60 CPU cores.

Its atoms are Na 1 to 3, Cu 4 to 15, Zn 16 to 27, Ag 28 to 37 and I 38 to 85. These are the relaxed atoms nearest to the defect, and any others that moved far or hold much spin, with the moments that VASP found in their spheres.

| Atom | From the defect (Å) | Offset x, y, z (Å) | Moved (Å) | Moment (μB) |
|---|---|---|---|---|
| Na3 (the defect's) | 0.00 | 0.00 0.00 0.00 |  | 0.00 |
| I46 | 3.01 | 0.90 1.24 −2.59 | 0.19 | 0.04 |
| I71 | 3.01 | 2.55 −1.60 −0.01 | 0.07 | 0.00 |
| I40 | 3.10 | −1.64 −2.43 −1.01 | 0.25 | 0.06 |
| Ag29 | 3.14 | −2.77 −0.97 1.11 | 0.35 | 0.01 |
| Ag37 | 3.17 | 1.89 −0.65 2.46 | 0.34 | 0.00 |
| I81 | 3.20 | 1.46 2.20 1.80 | 0.16 | 0.00 |
| I43 | 3.22 | −2.60 1.87 0.38 | 0.16 | 0.00 |
| I82 | 3.54 | −0.87 −1.23 3.21 | 0.09 | 0.00 |
| Zn26 | 3.75 | −0.40 −1.21 −3.53 | 2.02 | 0.22 |
| Cu4 | 4.63 | −2.80 −1.79 −3.22 | 0.46 | 0.10 |
| Cu12 | 4.70 | −0.89 1.13 −4.47 | 0.27 | 0.07 |
| Na1 | 5.00 | 2.30 −4.34 0.91 | 0.18 | 0.00 |
| Cu5 | 5.02 | 3.34 1.86 −3.26 | 0.16 | 0.01 |

These pairs are much closer than any of their kind in the perfect crystal: Cu–Zn at 2.49 Å, Cu–Zn at 2.57 Å, Ag–Na at 3.14 Å and Ag–Na at 3.17 Å.

VASP's levels round the last filled one were these, in eV.

```
 spin component 1
 k-point     1 :       0.2300   -0.2300    0.2500
  band No.  band energies     occupation
    367       2.6664      1.00000
    368       2.6987      1.00000
    369       2.7248      1.00000
    370       2.7467      1.00000
    371       2.8057      1.00000
    372       4.0761      1.00000
    373       5.4554      0.00000
    374       5.6598      0.00000
    375       5.7424      0.00000
    376       5.7767      0.00000
    377       5.7959      0.00000
    378       5.8596      0.00000
 spin component 2
 k-point     1 :       0.2300   -0.2300    0.2500
  band No.  band energies     occupation
    366       2.6352      1.00000
    367       2.6757      1.00000
    368       2.7036      1.00000
    369       2.7299      1.00000
    370       2.7520      1.00000
    371       2.8129      1.00000
    372       4.5436      0.00000
    373       5.4713      0.00000
    374       5.6755      0.00000
    375       5.7549      0.00000
    376       5.7855      0.00000
    377       5.8016      0.00000
```

The mean potential at the atoms differs from the perfect cell's so that −0.045 eV is added to each, and the perfect cell's highest filled level, 2.796 eV, is taken away. The shares are from VASP's projections on the atoms.

| Spin | Band | Level (eV) | Filling | Atoms spanned | Largest shares |
|---|---|---|---|---|---|
| up | 372 | 1.24 | 1.00 | 7.7 | Zn26 27%, Cu4 16%, Cu12 11% |
| up | 373 | 2.61 | 0.00 | 61.2 | Zn27 5%, Zn23 4%, Zn17 3% |
| down | 371 | −0.03 | 1.00 | 19.3 | Cu13 11%, Cu11 9%, Cu5 8% |
| down | 372 | 1.70 | 0.00 | 7.4 | Zn26 29%, Cu4 15%, Cu12 10% |

E_defect − E_perfect = −1656.6341 − (−1653.2323) = −3.402 eV.

With the second sampling of k the same atoms gave this.

```
   1 F= -.16565879E+04 E0= -.16565879E+04  d E =-.205016E-12  mag=     0.9999
```

There the difference is −1656.5879 − (−1653.1845) = −3.403 eV. The error bar is √(0.002² + 0.001²), which is rounded to 0.01 eV.

Against the pure elements, with E_F = 0, E_f = −3.402 − (−3.274) = −0.13 ± 0.01 eV. It becomes −0.13 − (−2.55) = 2.42 eV when fixed by the rival phases.

##### Charge 0, another start, from the atoms of charge +1

VASP printed this energy after each step of the relaxation, in eV, and then these last iterations.

```
   1 F= -.16560061E+04 E0= -.16560043E+04  d E =-.346999E-02  mag=     0.8789
   1 F= -.16560287E+04 E0= -.16560283E+04  d E =-.165603E+04  mag=     0.9724
   2 F= -.16560531E+04 E0= -.16560531E+04  d E =-.165605E+04  mag=     0.9961
   3 F= -.16561128E+04 E0= -.16561128E+04  d E =-.165611E+04  mag=     0.9785
   4 F= -.16561329E+04 E0= -.16561329E+04  d E =-.165613E+04  mag=     0.9968
   5 F= -.16561705E+04 E0= -.16561705E+04  d E =-.165617E+04  mag=     1.0075
   6 F= -.16561736E+04 E0= -.16561736E+04  d E =-.165617E+04  mag=     0.9995
   7 F= -.16561976E+04 E0= -.16561976E+04  d E =-.165620E+04  mag=     0.9995
   8 F= -.16562048E+04 E0= -.16562048E+04  d E =-.165620E+04  mag=     1.0021
   9 F= -.16562090E+04 E0= -.16562090E+04  d E =-.165621E+04  mag=     1.0006
  10 F= -.16562029E+04 E0= -.16562029E+04  d E =-.165620E+04  mag=     1.0004
  11 F= -.16562190E+04 E0= -.16562190E+04  d E =-.165622E+04  mag=     1.0001
  12 F= -.16562233E+04 E0= -.16562233E+04  d E =-.165622E+04  mag=     1.0003
  13 F= -.16562298E+04 E0= -.16562298E+04  d E =-.165623E+04  mag=     1.0004
  14 F= -.16562138E+04 E0= -.16562138E+04  d E =-.165621E+04  mag=     1.0000
  15 F= -.16562362E+04 E0= -.16562362E+04  d E =-.165624E+04  mag=     0.9991
  16 F= -.16562280E+04 E0= -.16562280E+04  d E =-.165623E+04  mag=     0.9999
  17 F= -.16562406E+04 E0= -.16562406E+04  d E =-.165624E+04  mag=     1.0001
  18 F= -.16562226E+04 E0= -.16562226E+04  d E =-.165622E+04  mag=     1.0000
  19 F= -.16562469E+04 E0= -.16562469E+04  d E =-.165625E+04  mag=     1.0001
  20 F= -.16562066E+04 E0= -.16562066E+04  d E =-.165621E+04  mag=     1.0005
  21 F= -.16562432E+04 E0= -.16562432E+04  d E =-.165624E+04  mag=     0.9999
  22 F= -.16562493E+04 E0= -.16562493E+04  d E =-.165625E+04  mag=     1.0002
  23 F= -.16562319E+04 E0= -.16562319E+04  d E =-.165623E+04  mag=     0.9997
  24 F= -.16562525E+04 E0= -.16562525E+04  d E =-.165625E+04  mag=     1.0001
  25 F= -.16562172E+04 E0= -.16562172E+04  d E =-.165622E+04  mag=     1.0000
  26 F= -.16562492E+04 E0= -.16562492E+04  d E =-.165625E+04  mag=     1.0000
   1 F= -.16562519E+04 E0= -.16562519E+04  d E =-.299510E-11  mag=     1.0000

       N       E                     dE             d eps       ncg     rms          rms(c)
...
DAV:   4    -0.165625185027E+04    0.22277E-02   -0.47309E-02  2415   0.122E+00    0.307E-01
DAV:   5    -0.165625234224E+04   -0.49197E-03   -0.18983E-02  2490   0.972E-01    0.384E-01
DAV:   6    -0.165625227074E+04    0.71496E-04   -0.21704E-03  1950   0.222E-01    0.280E-01
DAV:   7    -0.165625203814E+04    0.23261E-03   -0.30630E-04   990   0.124E-01    0.129E-01
DAV:   8    -0.165625192208E+04    0.11606E-03   -0.19144E-03  1980   0.165E-01    0.183E-01
DAV:   9    -0.165625187307E+04    0.49012E-04   -0.23395E-04   930   0.791E-02
   1 F= -.16562519E+04 E0= -.16562519E+04  d E =-.299510E-11  mag=     1.0000

  free  energy   TOTEN  =     -1656.25187307 eV
  energy  without entropy=    -1656.25187307  energy(sigma->0) =    -1656.25187307
```

It has 1 electron more than the nominal charges would give. It started from an earlier relaxed structure of charge +1, whose atoms had ended in other places. In 28 steps F fell by 0.25 eV, E0 ended at −1656.2519 eV, and the largest force ended at 0.074 eV/Å. The cell's moment is 1.00 μB. The relaxation and the second sampling of k took 43 min of wall time on 60 CPU cores.

Its atoms are Na 1 to 3, Cu 4 to 15, Zn 16 to 27, Ag 28 to 37 and I 38 to 85. These are the relaxed atoms nearest to the defect, and any others that moved far or hold much spin, with the moments that VASP found in their spheres.

| Atom | From the defect (Å) | Offset x, y, z (Å) | Moved (Å) | Moment (μB) |
|---|---|---|---|---|
| Na3 (the defect's) | 0.00 | 0.00 0.00 0.00 |  | 0.00 |
| Zn26 | 3.04 | 0.74 −1.63 −2.46 | 0.57 | 0.29 |
| I46 | 3.08 | 1.04 1.26 −2.61 | 0.25 | 0.07 |
| Ag29 | 3.11 | −2.73 −0.98 1.14 | 0.42 | 0.01 |
| I71 | 3.12 | 2.59 −1.74 −0.13 | 0.12 | 0.03 |
| I43 | 3.13 | −2.52 1.82 0.33 | 0.17 | 0.00 |
| I81 | 3.17 | 1.65 2.11 1.69 | 0.18 | 0.00 |
| Ag37 | 3.20 | 2.01 −0.70 2.39 | 0.31 | 0.01 |
| I40 | 3.20 | −1.74 −2.49 −1.01 | 0.38 | 0.07 |
| I82 | 3.48 | −0.73 −1.33 3.13 | 0.12 | 0.00 |
| Cu12 | 4.78 | −0.70 1.34 −4.53 | 0.06 | 0.00 |
| Cu4 | 4.86 | −3.18 −1.99 −3.09 | 0.16 | 0.00 |
| I49 | 4.89 | −3.07 0.54 −3.77 | 0.07 | 0.00 |
| Zn27 | 4.89 | −4.05 2.03 −1.85 | 0.08 | 0.00 |
| I65 | 5.68 | 1.96 −3.18 −4.28 | 0.46 | 0.08 |

These pairs are much closer than any of their kind in the perfect crystal: Zn–Na at 3.04 Å, Ag–Na at 3.11 Å and Ag–Na at 3.20 Å.

VASP's levels round the last filled one were these, in eV.

```
 spin component 1
 k-point     1 :       0.2300   -0.2300    0.2500
  band No.  band energies     occupation
    367       2.7090      1.00000
    368       2.7439      1.00000
    369       2.7765      1.00000
    370       2.8086      1.00000
    371       2.8654      1.00000
    372       4.5637      1.00000
    373       5.4519      0.00000
    374       5.6915      0.00000
    375       5.7605      0.00000
    376       5.7858      0.00000
    377       5.8156      0.00000
    378       5.8727      0.00000
 spin component 2
 k-point     1 :       0.2300   -0.2300    0.2500
  band No.  band energies     occupation
    366       2.6982      1.00000
    367       2.7141      1.00000
    368       2.7487      1.00000
    369       2.7839      1.00000
    370       2.8165      1.00000
    371       2.8741      1.00000
    372       5.2256      0.00000
    373       5.5029      0.00000
    374       5.6939      0.00000
    375       5.7651      0.00000
    376       5.7879      0.00000
    377       5.8202      0.00000
```

The mean potential at the atoms differs from the perfect cell's so that −0.058 eV is added to each, and the perfect cell's highest filled level, 2.796 eV, is taken away. The shares are from VASP's projections on the atoms.

| Spin | Band | Level (eV) | Filling | Atoms spanned | Largest shares |
|---|---|---|---|---|---|
| up | 372 | 1.71 | 1.00 | 4.4 | Zn26 42%, I40 13%, I65 13% |
| up | 373 | 2.60 | 0.00 | 58.6 | Zn27 6%, Zn17 3%, Zn21 3% |
| down | 371 | 0.02 | 1.00 | 17 | Cu5 13%, Cu4 12%, Cu8 8% |
| down | 372 | 2.37 | 0.00 | 7.2 | Zn26 33%, I65 10%, I46 8% |

E_defect − E_perfect = −1656.2519 − (−1653.2323) = −3.020 eV.

With the second sampling of k the same atoms gave this.

```
   1 F= -.16562191E+04 E0= -.16562191E+04  d E =-.529718E-31  mag=     1.0000
```

There the difference is −1656.2191 − (−1653.1845) = −3.035 eV. The error bar is √(0.015² + 0.007²), which is rounded to 0.02 eV.

Against the pure elements, with E_F = 0, E_f = −3.020 − (−3.274) = 0.25 ± 0.02 eV. It becomes 0.25 − (−2.55) = 2.80 eV when fixed by the rival phases. The first start shown for this charge has a formation energy lower by 0.382 eV, and that one counts.

##### Charge −1

VASP printed this energy after each step of the relaxation, in eV, and then these last iterations.

```
   1 F= -.16505241E+04 E0= -.16505241E+04  d E =-.105064E-17
   1 F= -.16506352E+04 E0= -.16506352E+04  d E =-.165064E+04
   2 F= -.16506851E+04 E0= -.16506851E+04  d E =-.165069E+04
   3 F= -.16507829E+04 E0= -.16507829E+04  d E =-.165078E+04
   4 F= -.16508829E+04 E0= -.16508829E+04  d E =-.165088E+04
   5 F= -.16509208E+04 E0= -.16509208E+04  d E =-.165092E+04
   6 F= -.16510901E+04 E0= -.16510901E+04  d E =-.165109E+04
   7 F= -.16512474E+04 E0= -.16512474E+04  d E =-.165125E+04
   8 F= -.16513558E+04 E0= -.16513558E+04  d E =-.165136E+04
   9 F= -.16514503E+04 E0= -.16514503E+04  d E =-.165145E+04
  10 F= -.16515637E+04 E0= -.16515637E+04  d E =-.165156E+04
  11 F= -.16516527E+04 E0= -.16516527E+04  d E =-.165165E+04
  12 F= -.16517346E+04 E0= -.16517346E+04  d E =-.165173E+04
  13 F= -.16518525E+04 E0= -.16518525E+04  d E =-.165185E+04
  14 F= -.16519035E+04 E0= -.16519035E+04  d E =-.165190E+04
  15 F= -.16519418E+04 E0= -.16519418E+04  d E =-.165194E+04
  16 F= -.16519751E+04 E0= -.16519751E+04  d E =-.165198E+04
  17 F= -.16519820E+04 E0= -.16519820E+04  d E =-.165198E+04
  18 F= -.16520145E+04 E0= -.16520145E+04  d E =-.165201E+04
  19 F= -.16520368E+04 E0= -.16520368E+04  d E =-.165204E+04
  20 F= -.16520569E+04 E0= -.16520569E+04  d E =-.165206E+04
  21 F= -.16520794E+04 E0= -.16520794E+04  d E =-.165208E+04
  22 F= -.16520902E+04 E0= -.16520902E+04  d E =-.165209E+04
  23 F= -.16521156E+04 E0= -.16521156E+04  d E =-.165212E+04
  24 F= -.16521408E+04 E0= -.16521408E+04  d E =-.165214E+04
  25 F= -.16521585E+04 E0= -.16521585E+04  d E =-.165216E+04
  26 F= -.16521699E+04 E0= -.16521699E+04  d E =-.165217E+04
  27 F= -.16521805E+04 E0= -.16521805E+04  d E =-.165218E+04
  28 F= -.16521805E+04 E0= -.16521805E+04  d E =-.165218E+04
  29 F= -.16521920E+04 E0= -.16521920E+04  d E =-.165219E+04
  30 F= -.16521834E+04 E0= -.16521834E+04  d E =-.165218E+04
  31 F= -.16521970E+04 E0= -.16521970E+04  d E =-.165220E+04
  32 F= -.16521821E+04 E0= -.16521821E+04  d E =-.165218E+04
  33 F= -.16521999E+04 E0= -.16521999E+04  d E =-.165220E+04
  34 F= -.16521875E+04 E0= -.16521875E+04  d E =-.165219E+04
  35 F= -.16522053E+04 E0= -.16522053E+04  d E =-.165221E+04
  36 F= -.16522093E+04 E0= -.16522093E+04  d E =-.165221E+04
  37 F= -.16522094E+04 E0= -.16522094E+04  d E =-.165221E+04
  38 F= -.16522103E+04 E0= -.16522103E+04  d E =-.165221E+04
  39 F= -.16522137E+04 E0= -.16522137E+04  d E =-.165221E+04
  40 F= -.16522081E+04 E0= -.16522081E+04  d E =-.165221E+04
  41 F= -.16522107E+04 E0= -.16522107E+04  d E =-.165221E+04
  42 F= -.16522028E+04 E0= -.16522028E+04  d E =-.165220E+04
  43 F= -.16522131E+04 E0= -.16522131E+04  d E =-.165221E+04
   1 F= -.16522131E+04 E0= -.16522131E+04  d E =-.289191E-29

       N       E                     dE             d eps       ncg     rms          rms(c)
DAV:   1    -0.165221314489E+04   -0.16522E+04   -0.11766E-04   495   0.139E-01    0.171E-02
DAV:   2    -0.165221314086E+04    0.40326E-05   -0.86482E-05   435   0.116E-01    0.623E-03
DAV:   3    -0.165221314070E+04    0.15899E-06   -0.22320E-05   435   0.238E-02    0.580E-03
DAV:   4    -0.165221314121E+04   -0.51598E-06   -0.12289E-05   435   0.159E-02
   1 F= -.16522131E+04 E0= -.16522131E+04  d E =-.289191E-29

  free  energy   TOTEN  =     -1652.21314121 eV
  energy  without entropy=    -1652.21314121  energy(sigma->0) =    -1652.21314121
```

It has 2 electrons more than the nominal charges would give. It started from PET-MAD's structure, slightly shaken. In 45 steps F fell by 1.69 eV, E0 ended at −1652.2131 eV, and the largest force ended at 0.057 eV/Å. Its electrons are even in number, and this run had no unpaired spins. The relaxation and the second sampling of k took 23 min of wall time on 60 CPU cores.

Its atoms are Na 1 to 3, Cu 4 to 15, Zn 16 to 27, Ag 28 to 37 and I 38 to 85. These are the relaxed atoms nearest to the defect, and any others that moved far.

| Atom | From the defect (Å) | Offset x, y, z (Å) | Moved (Å) |
|---|---|---|---|
| Na3 (the defect's) | 0.00 | 0.00 0.00 0.00 |  |
| I46 | 2.94 | 0.88 1.20 −2.54 | 0.19 |
| I71 | 3.03 | 2.59 −1.54 0.27 | 0.20 |
| I40 | 3.08 | −1.96 −2.16 −1.00 | 0.45 |
| Ag29 | 3.20 | −2.81 −0.82 1.30 | 0.42 |
| Ag37 | 3.24 | 1.73 −0.56 2.68 | 0.25 |
| I81 | 3.25 | 1.47 2.23 1.86 | 0.12 |
| I43 | 3.26 | −2.57 1.95 0.46 | 0.12 |
| I82 | 3.72 | −0.95 −1.19 3.39 | 0.11 |
| Zn26 | 3.77 | 0.51 −3.62 −0.95 | 2.43 |
| Cu12 | 4.71 | −0.83 1.44 −4.41 | 0.05 |
| Cu5 | 4.92 | 3.28 1.82 −3.19 | 0.09 |
| Zn27 | 4.96 | −4.15 2.13 −1.69 | 0.05 |
| Cu4 | 4.97 | −3.42 −1.82 −3.11 | 0.20 |
| Ag33 | 5.96 | 1.70 −5.07 −2.62 | 0.68 |
| I68 | 7.38 | 3.73 −6.27 −1.09 | 0.33 |

These pairs are much closer than any of their kind in the perfect crystal: Ag–Zn at 2.52 Å, Na–Zn at 2.87 Å, Ag–Na at 3.20 Å and Ag–Na at 3.24 Å.

VASP's levels round the last filled one were these, in eV.

```
 k-point     1 :       0.2300   -0.2300    0.2500
  band No.  band energies     occupation
    367       2.7893      2.00000
    368       2.8282      2.00000
    369       2.8626      2.00000
    370       2.9820      2.00000
    371       3.0278      2.00000
    372       4.0436      2.00000
    373       5.4219      0.00000
    374       5.6504      0.00000
    375       5.7240      0.00000
    376       5.7649      0.00000
    377       5.7938      0.00000
    378       5.8437      0.00000
```

The mean potential at the atoms differs from the perfect cell's so that −0.063 eV is added to each, and the perfect cell's highest filled level, 2.796 eV, is taken away. The shares are from VASP's projections on the atoms.

| Band | Level (eV) | Filling | Atoms spanned | Largest shares |
|---|---|---|---|---|
| 370 | 0.12 | 1.00 | 5.6 | Cu13 37%, Cu5 15%, I65 9% |
| 371 | 0.17 | 1.00 | 8.2 | Cu13 24%, Cu5 19%, Cu12 9% |
| 372 | 1.18 | 1.00 | 6.3 | Zn26 33%, Ag33 15%, I65 10% |
| 373 | 2.56 | 0.00 | 44 | Zn27 10%, Zn17 3%, I43 3% |

VASP's potentials at the atoms were these, in eV.

```
       1 -50.7530       2 -51.1167       3 -51.0249       4 -72.1613       5 -71.9596
       6 -72.1735       7 -72.2716       8 -72.1454       9 -72.2131      10 -72.2072
      11 -72.2729      12 -71.9929      13 -71.8430      14 -72.2820      15 -72.2233
      16 -41.9284      17 -41.9774      18 -41.9492      19 -41.8750      20 -41.9792
      21 -41.8281      22 -41.8716      23 -41.8750      24 -41.9831      25 -41.9303
      26 -39.9620      27 -42.0558      28 -79.9784      29 -80.1432      30 -79.9739
      31 -79.9297      32 -79.9698      33 -79.4436      34 -79.9687      35 -79.9694
      36 -79.9937      37 -79.9765      38 -98.0329      39 -97.9213      40 -97.5099
      41 -97.9932      42 -97.5959      43 -98.1190      44 -97.7038      45 -97.9094
      46 -97.0000      47 -97.7888      48 -97.8786      49 -98.0020      50 -97.7277
      51 -98.0173      52 -97.8294      53 -97.7505      54 -97.8769      55 -97.8914
      56 -98.0517      57 -97.9003      58 -97.8444      59 -98.0641      60 -97.8995
      61 -97.9018      62 -97.9586      63 -97.9091      64 -98.0304      65 -96.5824
      66 -98.0424      67 -97.9601      68 -97.5497      69 -98.0202      70 -98.0266
      71 -96.9873      72 -98.0337      73 -97.9300      74 -97.7409      75 -98.0594
      76 -97.9623      77 -97.7707      78 -97.9818      79 -97.6958      80 -97.9800
      81 -97.9733      82 -98.0696      83 -97.8697      84 -97.9903      85 -97.9770
```

The point-charge model gives +0.224 eV for the images. Beyond 6.83 Å the 42 far atoms' potentials differ from the model's by −0.071 V, with a scatter of 0.082 V. So E_corr = 0.224 − (−1)(−0.071) = +0.153 eV.

E_defect − E_perfect = −1652.2131 − (−1653.2323) = 1.019 eV.

With the second sampling of k the same atoms gave this.

```
   1 F= -.16521742E+04 E0= -.16521742E+04  d E =-.112061E-37
```

There the difference is −1652.1742 − (−1653.1845) = 1.010 eV. The error bar is √(0.009² + 0.082² + 0.007²), which is rounded to 0.08 eV.

Against the pure elements, with E_F = 0, E_f = 1.019 + (0.153) − (−3.274) + (−1)(2.133) = 2.31 ± 0.08 eV. It becomes 2.31 − (−2.55) = 4.86 eV when fixed by the rival phases.

##### Its transition levels

Its lowest states cross where E_F = (−0.13 − (−2.48))/1 = 2.35 eV, from +1 to 0 and E_F = (2.31 − (−0.13))/1 = 2.44 eV, from 0 to −1.

#### The Na-on-Zn antisite, on site Zn6

##### Charge 0

VASP printed this energy after each step of the relaxation, in eV, and then these last iterations.

```
   1 F= -.16482053E+04 E0= -.16482046E+04  d E =-.136517E-02  mag=     0.9969
   1 F= -.16484173E+04 E0= -.16484117E+04  d E =-.164842E+04  mag=     0.0581
   2 F= -.16484485E+04 E0= -.16484428E+04  d E =-.164845E+04  mag=    -0.0094
   3 F= -.16484580E+04 E0= -.16484523E+04  d E =-.164846E+04  mag=    -0.0425
   4 F= -.16484631E+04 E0= -.16484575E+04  d E =-.164846E+04  mag=    -0.0422
   5 F= -.16484666E+04 E0= -.16484610E+04  d E =-.164847E+04  mag=    -0.0143
   6 F= -.16484695E+04 E0= -.16484639E+04  d E =-.164847E+04  mag=    -0.0169
   7 F= -.16484707E+04 E0= -.16484651E+04  d E =-.164847E+04  mag=    -0.0383
   8 F= -.16484704E+04 E0= -.16484648E+04  d E =-.164847E+04  mag=     0.0079
   9 F= -.16484728E+04 E0= -.16484672E+04  d E =-.164847E+04  mag=     0.0308
  10 F= -.16484714E+04 E0= -.16484658E+04  d E =-.164847E+04  mag=     0.0262
  11 F= -.16484748E+04 E0= -.16484692E+04  d E =-.164847E+04  mag=     0.0042
  12 F= -.16484725E+04 E0= -.16484668E+04  d E =-.164847E+04  mag=    -0.0140
  13 F= -.16484758E+04 E0= -.16484701E+04  d E =-.164848E+04  mag=    -0.0120
  14 F= -.16484744E+04 E0= -.16484687E+04  d E =-.164847E+04  mag=    -0.0235
   1 F= -.16484769E+04 E0= -.16484715E+04  d E =-.109191E-01  mag=    -0.1604

       N       E                     dE             d eps       ncg     rms          rms(c)
...
DAV:  11    -0.164847809755E+04    0.45325E-03   -0.53487E-04  1080   0.968E-02    0.550E-01
DAV:  12    -0.164847711068E+04    0.98687E-03   -0.81026E-04  1095   0.263E-01    0.451E-01
DAV:  13    -0.164847661758E+04    0.49310E-03   -0.11085E-03  1245   0.213E-01    0.340E-01
DAV:  14    -0.164847512102E+04    0.14966E-02   -0.77150E-03  1995   0.525E-01    0.296E-01
DAV:  15    -0.164847681444E+04   -0.16934E-02   -0.23975E-03  1980   0.213E-01    0.297E-01
DAV:  16    -0.164847692840E+04   -0.11397E-03   -0.29308E-04   960   0.938E-02
   1 F= -.16484769E+04 E0= -.16484715E+04  d E =-.109191E-01  mag=    -0.1604

  free  energy   TOTEN  =     -1648.47692840 eV
  energy  without entropy=    -1648.46600929  energy(sigma->0) =    -1648.47146885
```

It started from PET-MAD's structure, with the bonds round one or two ions bent to hold the extra charge, slightly shaken. In 16 steps F fell by 0.27 eV, E0 ended at −1648.4715 eV, and the largest force ended at 0.022 eV/Å. The cell's moment is −0.20 μB. The relaxation and the second sampling of k took 31 min of wall time on 60 CPU cores.

Its atoms are Na 1 to 3, Cu 4 to 15, Zn 16 to 26, Ag 27 to 36 and I 37 to 84. These are the relaxed atoms nearest to the defect, and any others that moved far or hold much spin, with the moments that VASP found in their spheres.

| Atom | From the defect (Å) | Offset x, y, z (Å) | Moved (Å) | Moment (μB) |
|---|---|---|---|---|
| Na2 (the defect's) | 0.00 | 0.00 0.00 0.00 | 0.08 | 0.00 |
| I41 | 2.93 | −0.11 2.84 −0.69 | 0.31 | 0.00 |
| I47 | 2.93 | −2.72 −0.98 0.51 | 0.31 | 0.01 |
| I66 | 2.94 | 1.91 −0.17 2.22 | 0.37 | −0.01 |
| I72 | 2.94 | 0.93 −1.66 −2.25 | 0.24 | −0.01 |
| Ag33 | 4.21 | 1.60 −2.91 2.59 | 0.04 | 0.00 |
| Ag29 | 4.26 | −3.27 0.70 2.65 | 0.03 | 0.00 |
| Cu8 | 4.32 | −1.58 2.91 −2.77 | 0.07 | 0.02 |
| Cu9 | 4.39 | 0.81 0.98 4.20 | 0.09 | −0.05 |
| Cu6 | 4.40 | 3.26 −0.81 −2.84 | 0.05 | −0.03 |
| Ag32 | 4.40 | 2.44 3.28 −1.63 | 0.07 | 0.00 |
| Cu5 | 4.45 | −4.18 −0.34 −1.48 | 0.09 | 0.05 |
| Cu10 | 4.51 | 0.93 −4.13 −1.56 | 0.11 | −0.05 |
| I60 | 4.90 | −1.10 −3.54 3.20 | 0.04 | 0.00 |

VASP's levels round the last filled one were these, in eV.

```
 spin component 1
 k-point     1 :       0.2300   -0.2300    0.2500
  band No.  band energies     occupation
    360       2.5637      1.00000
    361       2.5739      1.00000
    362       2.5942      1.00000
    363       2.6063      1.00000
    364       2.6708      1.00000
    365       2.6761      0.99998
    366       2.7375      0.39861
    367       5.4070      0.00000
    368       5.6685      0.00000
    369       5.7370      0.00000
    370       5.7403      0.00000
    371       5.7707      0.00000
 spin component 2
 k-point     1 :       0.2300   -0.2300    0.2500
  band No.  band energies     occupation
    361       2.5702      1.00000
    362       2.5737      1.00000
    363       2.6194      1.00000
    364       2.6493      1.00000
    365       2.6697      1.00000
    366       2.7302      0.60142
    367       5.4061      0.00000
    368       5.6679      0.00000
    369       5.7359      0.00000
    370       5.7401      0.00000
    371       5.7699      0.00000
    372       5.8607      0.00000
```

The mean potential at the atoms differs from the perfect cell's so that +0.019 eV is added to each, and the perfect cell's highest filled level, 2.796 eV, is taken away. The shares are from VASP's projections on the atoms.

| Spin | Band | Level (eV) | Filling | Atoms spanned | Largest shares |
|---|---|---|---|---|---|
| up | 365 | −0.10 | 1.00 | 23.4 | Cu10 9%, Cu9 9%, Cu6 8% |
| up | 366 | −0.04 | 0.40 | 19.9 | Cu9 11%, Cu10 11%, Cu6 9% |
| down | 366 | −0.05 | 0.60 | 16.5 | Cu5 17%, Cu8 11%, Cu12 8% |
| down | 367 | 2.63 | 0.00 | 60.2 | Zn26 5%, Zn16 3%, Zn23 3% |

The orbital that holds the hole, or part of it, spans 16.5 atoms and lies near the valence band's edge, so the hole has gone to the band. From this start the defect doesn't localise that carrier, so this isn't counted as a charge state of its own. The carrier is taken as free, which leaves out any weaker binding.

##### Charge −1

VASP printed this energy after each step of the relaxation, in eV, and then these last iterations.

```
   1 F= -.16448485E+04 E0= -.16448485E+04  d E =-.352233E-30
   1 F= -.16455748E+04 E0= -.16455748E+04  d E =-.164557E+04
   2 F= -.16456392E+04 E0= -.16456392E+04  d E =-.164564E+04
   3 F= -.16456584E+04 E0= -.16456584E+04  d E =-.164566E+04
   4 F= -.16456647E+04 E0= -.16456647E+04  d E =-.164566E+04
   5 F= -.16456685E+04 E0= -.16456685E+04  d E =-.164567E+04
   6 F= -.16456685E+04 E0= -.16456685E+04  d E =-.164567E+04
   7 F= -.16456729E+04 E0= -.16456729E+04  d E =-.164567E+04
   8 F= -.16456693E+04 E0= -.16456693E+04  d E =-.164567E+04
   9 F= -.16456747E+04 E0= -.16456747E+04  d E =-.164567E+04
  10 F= -.16456751E+04 E0= -.16456751E+04  d E =-.164568E+04
  11 F= -.16456749E+04 E0= -.16456749E+04  d E =-.164567E+04
   1 F= -.16456760E+04 E0= -.16456760E+04  d E =-.137916E-36

       N       E                     dE             d eps       ncg     rms          rms(c)
DAV:   1    -0.164575111603E+04   -0.16458E+04   -0.62083E+00   915   0.502E+00    0.383E+00
DAV:   2    -0.164570193475E+04    0.49181E-01   -0.41140E-01  1005   0.202E+00    0.116E+00
DAV:   3    -0.164567790914E+04    0.24026E-01   -0.76306E-02  1050   0.940E-01    0.759E-01
DAV:   4    -0.164567447974E+04    0.34294E-02   -0.57737E-02  1065   0.769E-01    0.253E-01
DAV:   5    -0.164567613800E+04   -0.16583E-02   -0.20116E-02  1080   0.488E-01    0.484E-01
DAV:   6    -0.164567599919E+04    0.13882E-03   -0.16421E-03   855   0.196E-01
   1 F= -.16456760E+04 E0= -.16456760E+04  d E =-.137916E-36

  free  energy   TOTEN  =     -1645.67599919 eV
  energy  without entropy=    -1645.67599919  energy(sigma->0) =    -1645.67599919
```

At this charge every ion could keep its nominal one. It started from the perfect crystal's positions, slightly shaken. In 13 steps F fell by 0.83 eV, E0 ended at −1645.6760 eV, and the largest force ended at 0.040 eV/Å. Its electrons are even in number, and this run had no unpaired spins. The relaxation and the second sampling of k took 15 min of wall time on 60 CPU cores.

Its atoms are Na 1 to 3, Cu 4 to 15, Zn 16 to 26, Ag 27 to 36 and I 37 to 84. These are the relaxed atoms nearest to the defect, and any others that moved far.

| Atom | From the defect (Å) | Offset x, y, z (Å) | Moved (Å) |
|---|---|---|---|
| Na2 (the defect's) | 0.00 | 0.00 0.00 0.00 | 0.06 |
| I47 | 2.92 | −2.71 −0.93 0.53 | 0.32 |
| I72 | 2.92 | 0.93 −1.62 −2.25 | 0.26 |
| I41 | 2.93 | −0.12 2.85 −0.67 | 0.28 |
| I66 | 2.93 | 1.89 −0.10 2.24 | 0.34 |
| Ag33 | 4.17 | 1.62 −2.84 2.59 | 0.08 |
| Ag29 | 4.27 | −3.25 0.74 2.67 | 0.03 |
| Cu8 | 4.33 | −1.61 2.94 −2.74 | 0.05 |
| Cu6 | 4.37 | 3.27 −0.75 −2.80 | 0.03 |
| Ag32 | 4.41 | 2.42 3.33 −1.58 | 0.07 |
| Cu5 | 4.43 | −4.17 −0.30 −1.46 | 0.09 |
| Cu9 | 4.45 | 0.78 1.06 4.25 | 0.10 |
| Cu10 | 4.46 | 0.93 −4.08 −1.53 | 0.10 |
| I60 | 4.88 | −1.07 −3.50 3.23 | 0.04 |

VASP's levels round the last filled one were these, in eV.

```
 k-point     1 :       0.2300   -0.2300    0.2500
  band No.  band energies     occupation
    361       2.7042      2.00000
    362       2.7556      2.00000
    363       2.7682      2.00000
    364       2.8131      2.00000
    365       2.8271      2.00000
    366       2.8667      2.00000
    367       5.3962      0.00000
    368       5.6477      0.00000
    369       5.7304      0.00000
    370       5.7380      0.00000
    371       5.7667      0.00000
    372       5.8537      0.00000
```

The mean potential at the atoms differs from the perfect cell's so that −0.011 eV is added to each, and the perfect cell's highest filled level, 2.796 eV, is taken away. The shares are from VASP's projections on the atoms.

| Band | Level (eV) | Filling | Atoms spanned | Largest shares |
|---|---|---|---|---|
| 366 | 0.06 | 1.00 | 15.3 | Cu5 18%, Cu8 10%, Cu10 8% |
| 367 | 2.59 | 0.00 | 58.2 | Zn26 6%, Zn16 3%, Zn23 3% |

VASP's potentials at the atoms were these, in eV.

```
       1 -51.0660       2 -50.4618       3 -51.1320       4 -72.2432       5 -72.0240
       6 -72.0408       7 -72.2646       8 -72.0279       9 -72.0387      10 -72.0497
      11 -72.2786      12 -72.2659      13 -72.2091      14 -72.2791      15 -72.2673
      16 -41.9431      17 -41.9388      18 -41.9431      19 -41.9525      20 -41.9698
      21 -41.9484      22 -41.9539      23 -41.9510      24 -41.9628      25 -41.9291
      26 -42.0572      27 -80.0252      28 -80.0217      29 -79.7951      30 -79.9871
      31 -79.9570      32 -79.7921      33 -79.8380      34 -80.0207      35 -79.9471
      36 -79.9641      37 -98.0529      38 -97.8543      39 -97.9473      40 -97.9820
      41 -97.1837      42 -98.0836      43 -97.7615      44 -97.9758      45 -97.9807
      46 -97.7910      47 -97.1429      48 -98.0611      49 -97.7552      50 -97.9745
      51 -97.9864      52 -97.7475      53 -98.0229      54 -98.0012      55 -98.0140
      56 -97.8727      57 -97.8565      58 -98.0560      59 -97.9556      60 -97.9319
      61 -98.0230      62 -97.9412      63 -97.9947      64 -97.8699      65 -98.0548
      66 -97.2283      67 -97.6908      68 -98.0123      69 -98.0035      70 -97.7107
      71 -98.0420      72 -97.1738      73 -97.7066      74 -98.0124      75 -97.8705
      76 -97.8624      77 -97.9482      78 -97.9076      79 -98.0413      80 -97.8915
      81 -97.9178      82 -97.9905      83 -98.0234      84 -97.9896
```

The point-charge model gives +0.224 eV for the images. Beyond 6.83 Å the 43 far atoms' potentials differ from the model's by −0.010 V, with a scatter of 0.018 V. So E_corr = 0.224 − (−1)(−0.010) = +0.214 eV.

E_defect − E_perfect = −1645.6760 − (−1653.2323) = 7.556 eV.

With the second sampling of k the same atoms gave this.

```
   1 F= -.16456296E+04 E0= -.16456296E+04  d E =-.413452E-23
```

There the difference is −1645.6296 − (−1653.1845) = 7.555 eV. The error bar is √(0.001² + 0.018² + 0.001²), which is rounded to 0.02 eV.

Against the pure elements, with E_F = 0, E_f = 7.556 + (0.214) − (−3.274) + (−8.558) + (−1)(2.133) = 0.35 ± 0.02 eV. It becomes 0.35 − (−2.55) + (−1.19) = 1.71 eV when fixed by the rival phases.

##### Its transition levels

Only charge −1 counts as a state of its own, so no level is found.

#### The Na-on-Cu antisite, on site Cu6

##### Charge 0

VASP printed this energy after each step of the relaxation, in eV, and then these last iterations.

```
   1 F= -.16480964E+04 E0= -.16480964E+04  d E =-.270118E-31
   1 F= -.16481745E+04 E0= -.16481745E+04  d E =-.164817E+04
   2 F= -.16481958E+04 E0= -.16481958E+04  d E =-.164820E+04
   3 F= -.16482026E+04 E0= -.16482026E+04  d E =-.164820E+04
   4 F= -.16482062E+04 E0= -.16482062E+04  d E =-.164821E+04
   5 F= -.16481977E+04 E0= -.16481977E+04  d E =-.164820E+04
   6 F= -.16482088E+04 E0= -.16482088E+04  d E =-.164821E+04
   7 F= -.16482091E+04 E0= -.16482091E+04  d E =-.164821E+04
   8 F= -.16482118E+04 E0= -.16482118E+04  d E =-.164821E+04
   1 F= -.16482116E+04 E0= -.16482116E+04  d E =-.233092E-25
   1 F= -.16482116E+04 E0= -.16482116E+04  d E =-.418083E-25

       N       E                     dE             d eps       ncg     rms          rms(c)
...
DAV:   2    -0.164824226976E+04    0.51374E-01   -0.37102E-01   870   0.160E+00    0.100E+00
DAV:   3    -0.164821557495E+04    0.26695E-01   -0.81028E-02  1110   0.103E+00    0.790E-01
DAV:   4    -0.164821107338E+04    0.45016E-02   -0.52364E-02  1065   0.740E-01    0.311E-01
DAV:   5    -0.164821182833E+04   -0.75495E-03   -0.18617E-02  1245   0.617E-01    0.417E-01
DAV:   6    -0.164821173172E+04    0.96613E-04   -0.22087E-03   930   0.252E-01    0.307E-01
DAV:   7    -0.164821163045E+04    0.10127E-03   -0.24311E-04   450   0.998E-02
   1 F= -.16482116E+04 E0= -.16482116E+04  d E =-.418083E-25

  free  energy   TOTEN  =     -1648.21163045 eV
  energy  without entropy=    -1648.21163045  energy(sigma->0) =    -1648.21163045
```

At this charge every ion could keep its nominal one. It started from PET-MAD's structure, slightly shaken. In 11 steps F fell by 0.12 eV, E0 ended at −1648.2116 eV, and the largest force ended at 0.027 eV/Å. Its electrons are even in number, and this run had no unpaired spins. The relaxation and the second sampling of k took 13 min of wall time on 60 CPU cores.

Its atoms are Na 1 to 3, Cu 4 to 14, Zn 15 to 26, Ag 27 to 36 and I 37 to 84. These are the relaxed atoms nearest to the defect, and any others that moved far.

| Atom | From the defect (Å) | Offset x, y, z (Å) | Moved (Å) |
|---|---|---|---|
| Na2 (the defect's) | 0.00 | 0.00 0.00 0.00 | 0.04 |
| I77 | 2.94 | −2.71 −0.70 0.90 | 0.35 |
| I55 | 2.96 | 1.84 −0.40 2.28 | 0.34 |
| I66 | 2.96 | 1.02 −1.34 −2.44 | 0.37 |
| I52 | 2.97 | −0.27 2.85 −0.76 | 0.32 |
| Zn24 | 4.32 | −2.49 −3.26 1.35 | 0.11 |
| Ag29 | 4.37 | −4.08 −0.29 −1.53 | 0.11 |
| Ag33 | 4.38 | 0.83 −4.02 −1.54 | 0.11 |
| Cu7 | 4.39 | 0.99 1.28 4.09 | 0.12 |
| Zn16 | 4.47 | −0.83 4.15 1.43 | 0.15 |
| Zn17 | 4.48 | 4.20 0.42 1.49 | 0.13 |
| Na1 | 4.51 | 2.55 3.44 −1.42 | 0.13 |
| Zn20 | 4.52 | −0.76 −1.04 −4.33 | 0.14 |
| I40 | 4.86 | −1.49 0.62 4.58 | 0.07 |

VASP's levels round the last filled one were these, in eV.

```
 k-point     1 :       0.2300   -0.2300    0.2500
  band No.  band energies     occupation
    361       2.6139      2.00000
    362       2.6352      2.00000
    363       2.6699      2.00000
    364       2.6876      2.00000
    365       2.7210      2.00000
    366       2.7936      2.00000
    367       5.4016      0.00000
    368       5.7069      0.00000
    369       5.7552      0.00000
    370       5.7635      0.00000
    371       5.7807      0.00000
    372       5.8005      0.00000
```

The mean potential at the atoms differs from the perfect cell's so that −0.008 eV is added to each, and the perfect cell's highest filled level, 2.796 eV, is taken away. The shares are from VASP's projections on the atoms.

| Band | Level (eV) | Filling | Atoms spanned | Largest shares |
|---|---|---|---|---|
| 366 | −0.01 | 1.00 | 21.2 | Cu10 8%, Cu5 8%, Cu9 7% |
| 367 | 2.60 | 0.00 | 67.7 | Zn26 4%, Zn19 3%, Zn23 3% |

E_defect − E_perfect = −1648.2116 − (−1653.2323) = 5.021 eV.

With the second sampling of k the same atoms gave this.

```
   1 F= -.16481625E+04 E0= -.16481625E+04  d E =-.101912E-27
```

There the difference is −1648.1625 − (−1653.1845) = 5.022 eV. The error bar is √(0.001² + 0.002²), which is rounded to 0.01 eV.

Against the pure elements, with E_F = 0, E_f = 5.021 − (−3.274) + (−10.538) = −2.24 ± 0.01 eV. It becomes −2.24 − (−2.55) + (0.02) = 0.32 eV when fixed by the rival phases.

##### Its transition levels

Only charge 0 counts as a state of its own, so no level is found.

#### The Na-on-Ag antisite, on site Ag3

##### Charge 0

VASP printed this energy after each step of the relaxation, in eV, and then these last iterations.

```
   1 F= -.16375391E+04 E0= -.16375391E+04  d E =-.669075E-30
   1 F= -.16375682E+04 E0= -.16375682E+04  d E =-.163757E+04
   2 F= -.16375632E+04 E0= -.16375632E+04  d E =-.163756E+04
   3 F= -.16375736E+04 E0= -.16375736E+04  d E =-.163757E+04
   4 F= -.16375741E+04 E0= -.16375741E+04  d E =-.163757E+04
   5 F= -.16375763E+04 E0= -.16375763E+04  d E =-.163758E+04
   6 F= -.16375745E+04 E0= -.16375745E+04  d E =-.163757E+04
   1 F= -.16375773E+04 E0= -.16375773E+04  d E =-.511319E-29
   1 F= -.16375712E+04 E0= -.16375712E+04  d E =-.422363E-30
   1 F= -.16375779E+04 E0= -.16375779E+04  d E =-.396923E-30
   1 F= -.16375721E+04 E0= -.16375721E+04  d E =-.367733E-30
   1 F= -.16375772E+04 E0= -.16375772E+04  d E =-.291179E-30

       N       E                     dE             d eps       ncg     rms          rms(c)
...
DAV:   9    -0.163757751830E+04    0.13485E-02   -0.10856E-02  1170   0.516E-01    0.436E-01
DAV:  10    -0.163757785325E+04   -0.33495E-03   -0.19344E-03   915   0.165E-01    0.643E-01
DAV:  11    -0.163757767840E+04    0.17485E-03   -0.29631E-04   480   0.105E-01    0.566E-01
DAV:  12    -0.163757724201E+04    0.43639E-03   -0.50638E-04   600   0.121E-01    0.317E-01
DAV:  13    -0.163757723744E+04    0.45725E-05   -0.21263E-03  1065   0.178E-01    0.796E-02
DAV:  14    -0.163757722680E+04    0.10637E-04   -0.33409E-04   510   0.119E-01
   1 F= -.16375772E+04 E0= -.16375772E+04  d E =-.291179E-30

  free  energy   TOTEN  =     -1637.57722680 eV
  energy  without entropy=    -1637.57722680  energy(sigma->0) =    -1637.57722680
```

At this charge every ion could keep its nominal one. It started from PET-MAD's structure, slightly shaken. In 12 steps F fell by 0.04 eV, E0 ended at −1637.5772 eV, and the largest force ended at 0.018 eV/Å. Its electrons are even in number, and this run had no unpaired spins. The relaxation and the second sampling of k took 12 min of wall time on 60 CPU cores.

Its atoms are Na 1 to 3, Cu 4 to 15, Zn 16 to 27, Ag 28 to 36 and I 37 to 84. These are the relaxed atoms nearest to the defect, and any others that moved far.

| Atom | From the defect (Å) | Offset x, y, z (Å) | Moved (Å) |
|---|---|---|---|
| Na2 (the defect's) | 0.00 | 0.00 0.00 0.00 | 0.05 |
| I47 | 2.98 | 0.92 −1.61 −2.33 | 0.13 |
| I80 | 2.98 | −2.81 −0.64 0.76 | 0.18 |
| I77 | 2.98 | 1.74 −0.43 2.38 | 0.16 |
| I38 | 3.00 | 0.17 2.83 −0.97 | 0.13 |
| Cu9 | 4.33 | 4.06 0.31 1.45 | 0.01 |
| Ag35 | 4.34 | −0.84 4.03 1.36 | 0.03 |
| Ag36 | 4.37 | −2.40 −3.36 1.43 | 0.05 |
| Zn21 | 4.39 | 3.32 −0.70 −2.79 | 0.05 |
| Cu5 | 4.42 | −0.81 −1.04 −4.22 | 0.06 |
| Zn25 | 4.44 | 1.66 −3.01 2.81 | 0.09 |
| Zn16 | 4.46 | −1.51 2.98 −2.96 | 0.02 |
| Zn24 | 4.50 | −3.35 0.69 2.94 | 0.06 |
| I52 | 4.74 | 3.74 2.81 0.76 | 0.01 |

VASP's levels round the last filled one were these, in eV.

```
 k-point     1 :       0.2300   -0.2300    0.2500
  band No.  band energies     occupation
    361       2.6006      2.00000
    362       2.6321      2.00000
    363       2.6511      2.00000
    364       2.6727      2.00000
    365       2.7042      2.00000
    366       2.7674      2.00000
    367       5.3936      0.00000
    368       5.6726      0.00000
    369       5.7268      0.00000
    370       5.7380      0.00000
    371       5.7645      0.00000
    372       5.7767      0.00000
```

The mean potential at the atoms differs from the perfect cell's so that +0.022 eV is added to each, and the perfect cell's highest filled level, 2.796 eV, is taken away. The shares are from VASP's projections on the atoms.

| Band | Level (eV) | Filling | Atoms spanned | Largest shares |
|---|---|---|---|---|
| 366 | −0.01 | 1.00 | 22.2 | Cu5 8%, Cu11 8%, Cu7 7% |
| 367 | 2.62 | 0.00 | 67.1 | Zn21 4%, Zn27 3% |

E_defect − E_perfect = −1637.5772 − (−1653.2323) = 15.655 eV.

With the second sampling of k the same atoms gave this.

```
   1 F= -.16375340E+04 E0= -.16375340E+04  d E =-.905833E-27
```

There the difference is −1637.5340 − (−1653.1845) = 15.651 eV. The error bar is √(0.005² + 0.002²), which is rounded to 0.01 eV.

Against the pure elements, with E_F = 0, E_f = 15.655 − (−3.274) + (−21.045) = −2.12 ± 0.01 eV. It becomes −2.12 − (−2.55) + (−0.10) = 0.33 eV when fixed by the rival phases.

##### Its transition levels

Only charge 0 counts as a state of its own, so no level is found.

#### The Zn vacancy, on site Zn6

##### Charge 0

VASP printed this energy after each step of the relaxation, in eV, and then these last iterations.

```
   1 F= -.16421252E+04 E0= -.16421231E+04  d E =-.407485E-02  mag=     1.9936
   1 F= -.16424161E+04 E0= -.16424161E+04  d E =-.164242E+04  mag=    -0.0130
   2 F= -.16424373E+04 E0= -.16424373E+04  d E =-.164244E+04  mag=    -0.0129
   3 F= -.16424229E+04 E0= -.16424229E+04  d E =-.164242E+04  mag=    -0.0021
   4 F= -.16424313E+04 E0= -.16424313E+04  d E =-.164243E+04  mag=     0.0019
   5 F= -.16424260E+04 E0= -.16424260E+04  d E =-.164243E+04  mag=     0.0009
   6 F= -.16424356E+04 E0= -.16424356E+04  d E =-.164244E+04  mag=     0.0005
   7 F= -.16424359E+04 E0= -.16424359E+04  d E =-.164244E+04  mag=     0.0002
   1 F= -.16424379E+04 E0= -.16424379E+04  d E =-.816403E-05  mag=     0.0001
   1 F= -.16424317E+04 E0= -.16424317E+04  d E =-.808778E-05  mag=     0.0104
   1 F= -.16424391E+04 E0= -.16424391E+04  d E =-.696058E-05  mag=     0.0016
   1 F= -.16424344E+04 E0= -.16424344E+04  d E =-.831528E-05  mag=    -0.0000
   1 F= -.16424397E+04 E0= -.16424397E+04  d E =-.833870E-05  mag=     0.0143

       N       E                     dE             d eps       ncg     rms          rms(c)
...
DAV:   9    -0.164244192215E+04    0.36909E-02   -0.48821E-02  2370   0.213E+00    0.538E-01
DAV:  10    -0.164244109146E+04    0.83069E-03   -0.15312E-02  2175   0.107E+00    0.380E-01
DAV:  11    -0.164244070913E+04    0.38233E-03   -0.66563E-03  1830   0.843E-01    0.387E-01
DAV:  12    -0.164244000832E+04    0.70081E-03   -0.44001E-03  1905   0.666E-01    0.181E-01
DAV:  13    -0.164243978377E+04    0.22455E-03   -0.33357E-03  1860   0.542E-01    0.185E-01
DAV:  14    -0.164243973081E+04    0.52953E-04   -0.16491E-03  1770   0.281E-01
   1 F= -.16424397E+04 E0= -.16424397E+04  d E =-.833870E-05  mag=     0.0143

  free  energy   TOTEN  =     -1642.43973081 eV
  energy  without entropy=    -1642.43972248  energy(sigma->0) =    -1642.43972664
```

It started from PET-MAD's structure, with the bonds round one or two ions bent to hold the extra charge, slightly shaken. In 13 steps F fell by 0.31 eV, E0 ended at −1642.4397 eV, and the largest force ended at 0.023 eV/Å. The cell's moment is 0.00 μB. The relaxation and the second sampling of k took 38 min of wall time on 60 CPU cores.

Its atoms are Na 1 to 2, Cu 3 to 14, Zn 15 to 25, Ag 26 to 35 and I 36 to 83. These are the relaxed atoms nearest to the defect, and any others that moved far or hold much spin, with the moments that VASP found in their spheres.

| Atom | From the defect (Å) | Offset x, y, z (Å) | Moved (Å) | Moment (μB) |
|---|---|---|---|---|
| I46 | 2.46 | −2.31 −0.72 0.47 | 0.18 | −0.10 |
| I71 | 2.51 | 0.90 −1.43 −1.87 | 0.15 | 0.10 |
| I40 | 2.53 | −0.19 2.46 −0.59 | 0.14 | −0.09 |
| I65 | 2.61 | 1.64 −0.10 2.03 | 0.07 | 0.07 |
| Ag32 | 4.17 | 1.66 −2.76 2.65 | 0.17 | 0.01 |
| Ag31 | 4.21 | 2.27 3.22 −1.49 | 0.22 | −0.02 |
| Cu7 | 4.23 | −1.58 2.93 −2.61 | 0.11 | −0.13 |
| Cu5 | 4.24 | 3.17 −0.78 −2.70 | 0.12 | 0.09 |
| Ag28 | 4.24 | −3.24 0.65 2.65 | 0.13 | 0.00 |
| Cu4 | 4.25 | −4.05 −0.29 −1.27 | 0.17 | −0.13 |
| Cu9 | 4.29 | 0.95 −3.92 −1.46 | 0.13 | 0.09 |
| Cu8 | 4.32 | 0.76 0.94 4.15 | 0.11 | 0.14 |
| I58 | 4.89 | −0.72 1.40 −4.63 | 0.04 | 0.00 |
| I59 | 4.92 | −1.05 −3.50 3.30 | 0.05 | 0.00 |

VASP's levels round the last filled one were these, in eV.

```
 spin component 1
 k-point     1 :       0.2300   -0.2300    0.2500
  band No.  band energies     occupation
    357       2.4458      1.00000
    358       2.4718      1.00000
    359       2.4783      1.00000
    360       2.5334      1.00000
    361       2.5673      1.00000
    362       2.6173      1.00000
    363       2.7391      0.00004
    364       5.3384      0.00000
    365       5.5977      0.00000
    366       5.6459      0.00000
    367       5.6639      0.00000
    368       5.7162      0.00000
 spin component 2
 k-point     1 :       0.2300   -0.2300    0.2500
  band No.  band energies     occupation
    357       2.4378      1.00000
    358       2.4742      1.00000
    359       2.5048      1.00000
    360       2.5474      1.00000
    361       2.5976      1.00000
    362       2.6293      0.99993
    363       2.7395      0.00003
    364       5.3379      0.00000
    365       5.5975      0.00000
    366       5.6461      0.00000
    367       5.6621      0.00000
    368       5.7158      0.00000
```

The mean potential at the atoms differs from the perfect cell's so that +0.092 eV is added to each, and the perfect cell's highest filled level, 2.796 eV, is taken away. The shares are from VASP's projections on the atoms.

| Spin | Band | Level (eV) | Filling | Atoms spanned | Largest shares |
|---|---|---|---|---|---|
| up | 362 | −0.09 | 1.00 | 27.8 | Cu5 7%, Cu4 7%, Cu9 6% |
| up | 363 | 0.04 | 0.00 | 11.8 | Cu4 16%, Cu7 16%, I46 11% |
| down | 362 | −0.07 | 1.00 | 22.9 | Cu5 10%, Cu8 10%, Cu9 9% |
| down | 363 | 0.04 | 0.00 | 11.6 | Cu8 16%, Cu9 13%, Cu5 13% |

The orbital that holds the hole, or part of it, spans 11.8 atoms and lies near the valence band's edge, so the hole has gone to the band. From this start the defect doesn't localise that carrier, so this isn't counted as a charge state of its own. The carrier is taken as free, which leaves out any weaker binding.

##### Charge −1

VASP printed this energy after each step of the relaxation, in eV, and then these last iterations.

```
   1 F= -.16392574E+04 E0= -.16392555E+04  d E =-.381918E-02  mag=     0.9984
   1 F= -.16395845E+04 E0= -.16395835E+04  d E =-.163958E+04  mag=     0.9986
   2 F= -.16396383E+04 E0= -.16396372E+04  d E =-.163964E+04  mag=     1.0002
   3 F= -.16396568E+04 E0= -.16396556E+04  d E =-.163966E+04  mag=     1.0004
   4 F= -.16396627E+04 E0= -.16396617E+04  d E =-.163966E+04  mag=     0.9999
   5 F= -.16396656E+04 E0= -.16396645E+04  d E =-.163967E+04  mag=     0.9993
   6 F= -.16396619E+04 E0= -.16396608E+04  d E =-.163966E+04  mag=     1.0003
   7 F= -.16396672E+04 E0= -.16396661E+04  d E =-.163967E+04  mag=     0.9999
   8 F= -.16396675E+04 E0= -.16396664E+04  d E =-.163967E+04  mag=     0.9999
   1 F= -.16396685E+04 E0= -.16396674E+04  d E =-.224964E-02  mag=     1.0000

       N       E                     dE             d eps       ncg     rms          rms(c)
...
DAV:   5    -0.163966623071E+04    0.49629E-02   -0.11417E-01  2130   0.226E+00    0.665E-01
DAV:   6    -0.163966863304E+04   -0.24023E-02   -0.29604E-02  1995   0.151E+00    0.429E-01
DAV:   7    -0.163966883392E+04   -0.20088E-03   -0.11697E-02  2025   0.996E-01    0.365E-01
DAV:   8    -0.163966837183E+04    0.46209E-03   -0.63196E-03  1755   0.650E-01    0.140E-01
DAV:   9    -0.163966856914E+04   -0.19731E-03   -0.91822E-04  1275   0.210E-01    0.134E-01
DAV:  10    -0.163966851826E+04    0.50883E-04   -0.80329E-04   915   0.183E-01
   1 F= -.16396685E+04 E0= -.16396674E+04  d E =-.224964E-02  mag=     1.0000

  free  energy   TOTEN  =     -1639.66851826 eV
  energy  without entropy=    -1639.66626862  energy(sigma->0) =    -1639.66739344
```

It started from the perfect crystal's positions, with the bonds round one or two ions bent to hold the extra charge, slightly shaken. In 10 steps F fell by 0.41 eV, E0 ended at −1639.6674 eV, and the largest force ended at 0.030 eV/Å. The cell's moment is 1.00 μB. The relaxation and the second sampling of k took 24 min of wall time on 60 CPU cores.

Its atoms are Na 1 to 2, Cu 3 to 14, Zn 15 to 25, Ag 26 to 35 and I 36 to 83. These are the relaxed atoms nearest to the defect, and any others that moved far or hold much spin, with the moments that VASP found in their spheres.

| Atom | From the defect (Å) | Offset x, y, z (Å) | Moved (Å) | Moment (μB) |
|---|---|---|---|---|
| I40 | 2.52 | −0.17 2.44 −0.58 | 0.14 | 0.05 |
| I71 | 2.53 | 0.88 −1.43 −1.89 | 0.13 | 0.07 |
| I46 | 2.57 | −2.39 −0.79 0.48 | 0.07 | 0.05 |
| I65 | 2.60 | 1.63 −0.09 2.03 | 0.08 | 0.04 |
| Ag32 | 4.13 | 1.63 −2.75 2.61 | 0.19 | 0.00 |
| Cu7 | 4.20 | −1.58 2.90 −2.60 | 0.11 | 0.08 |
| Ag31 | 4.22 | 2.26 3.23 −1.50 | 0.22 | 0.01 |
| Ag28 | 4.22 | −3.23 0.64 2.65 | 0.14 | 0.01 |
| Cu5 | 4.23 | 3.16 −0.78 −2.71 | 0.13 | 0.08 |
| Cu9 | 4.29 | 0.95 −3.91 −1.46 | 0.13 | 0.08 |
| Cu4 | 4.29 | −4.08 −0.28 −1.31 | 0.14 | 0.08 |
| Cu8 | 4.33 | 0.78 0.95 4.15 | 0.10 | 0.07 |
| I58 | 4.88 | −0.72 1.39 −4.63 | 0.03 | 0.00 |
| I59 | 4.93 | −1.07 −3.51 3.30 | 0.03 | 0.00 |

VASP's levels round the last filled one were these, in eV.

```
 spin component 1
 k-point     1 :       0.2300   -0.2300    0.2500
  band No.  band energies     occupation
    358       2.5422      1.00000
    359       2.5925      1.00000
    360       2.6374      1.00000
    361       2.7070      1.00000
    362       2.7289      1.00000
    363       2.7427      1.00000
    364       5.3209      0.00000
    365       5.5632      0.00000
    366       5.6455      0.00000
    367       5.6520      0.00000
    368       5.6977      0.00000
    369       5.7704      0.00000
 spin component 2
 k-point     1 :       0.2300   -0.2300    0.2500
  band No.  band energies     occupation
    357       2.5822      1.00000
    358       2.6142      1.00000
    359       2.6605      1.00000
    360       2.7037      1.00000
    361       2.8010      0.99998
    362       2.8331      0.96378
    363       2.8839      0.03624
    364       5.3234      0.00000
    365       5.5651      0.00000
    366       5.6482      0.00000
    367       5.6546      0.00000
    368       5.7005      0.00000
```

The mean potential at the atoms differs from the perfect cell's so that +0.067 eV is added to each, and the perfect cell's highest filled level, 2.796 eV, is taken away. The shares are from VASP's projections on the atoms.

| Spin | Band | Level (eV) | Filling | Atoms spanned | Largest shares |
|---|---|---|---|---|---|
| up | 363 | 0.01 | 1.00 | 17.9 | Cu8 12%, Cu7 10%, Cu4 9% |
| up | 364 | 2.59 | 0.00 | 53.8 | Zn25 7%, Zn22 3%, Zn15 3% |
| down | 362 | 0.10 | 0.96 | 14.6 | Cu4 13%, Cu7 10%, Cu8 9% |
| down | 363 | 0.15 | 0.04 | 17.2 | Cu4 10%, Cu7 10%, Cu5 9% |

The orbital that holds the hole, or part of it, spans 17.2 atoms and lies near the valence band's edge, so the hole has gone to the band. From this start the defect doesn't localise that carrier, so this isn't counted as a charge state of its own. The carrier is taken as free, which leaves out any weaker binding.

##### Charge −2

VASP printed this energy after each step of the relaxation, in eV, and then these last iterations.

```
   1 F= -.16364204E+04 E0= -.16364204E+04  d E =-.547513E-37
   1 F= -.16366342E+04 E0= -.16366342E+04  d E =-.163663E+04
   2 F= -.16366893E+04 E0= -.16366893E+04  d E =-.163669E+04
   3 F= -.16367034E+04 E0= -.16367034E+04  d E =-.163670E+04
   4 F= -.16367104E+04 E0= -.16367104E+04  d E =-.163671E+04
   5 F= -.16367136E+04 E0= -.16367136E+04  d E =-.163671E+04
   6 F= -.16367156E+04 E0= -.16367156E+04  d E =-.163672E+04
   7 F= -.16367159E+04 E0= -.16367159E+04  d E =-.163672E+04
   1 F= -.16367172E+04 E0= -.16367172E+04  d E =-.231865E-13

       N       E                     dE             d eps       ncg     rms          rms(c)
DAV:   1    -0.163674900273E+04   -0.16367E+04   -0.30268E+00   808   0.329E+00    0.258E+00
DAV:   2    -0.163672709909E+04    0.21904E-01   -0.17957E-01   992   0.131E+00    0.747E-01
DAV:   3    -0.163671759504E+04    0.95040E-02   -0.34966E-02   968   0.590E-01    0.438E-01
DAV:   4    -0.163671676762E+04    0.82743E-03   -0.23642E-02  1024   0.525E-01    0.170E-01
DAV:   5    -0.163671725818E+04   -0.49056E-03   -0.64213E-03  1064   0.404E-01    0.279E-01
DAV:   6    -0.163671720469E+04    0.53488E-04   -0.55785E-04   536   0.184E-01
   1 F= -.16367172E+04 E0= -.16367172E+04  d E =-.231865E-13

  free  energy   TOTEN  =     -1636.71720469 eV
  energy  without entropy=    -1636.71720469  energy(sigma->0) =    -1636.71720469
```

At this charge every ion could keep its nominal one. It started from the perfect crystal's positions, slightly shaken. In 9 steps F fell by 0.30 eV, E0 ended at −1636.7172 eV, and the largest force ended at 0.021 eV/Å. Its electrons are even in number, and this run had no unpaired spins. The relaxation and the second sampling of k took 37 min of wall time on 16 CPU cores.

Its atoms are Na 1 to 2, Cu 3 to 14, Zn 15 to 25, Ag 26 to 35 and I 36 to 83. These are the relaxed atoms nearest to the defect, and any others that moved far.

| Atom | From the defect (Å) | Offset x, y, z (Å) | Moved (Å) |
|---|---|---|---|
| I71 | 2.55 | 0.87 −1.44 −1.91 | 0.10 |
| I46 | 2.58 | −2.39 −0.83 0.49 | 0.06 |
| I40 | 2.59 | −0.15 2.53 −0.57 | 0.08 |
| I65 | 2.63 | 1.66 −0.04 2.04 | 0.12 |
| Ag32 | 4.06 | 1.63 −2.71 2.55 | 0.26 |
| Ag28 | 4.18 | −3.17 0.61 2.65 | 0.18 |
| Cu7 | 4.21 | −1.60 2.90 −2.60 | 0.11 |
| Cu5 | 4.23 | 3.16 −0.77 −2.70 | 0.12 |
| Ag31 | 4.25 | 2.27 3.26 −1.50 | 0.20 |
| Cu4 | 4.28 | −4.06 −0.29 −1.30 | 0.14 |
| Cu9 | 4.30 | 0.94 −3.93 −1.48 | 0.12 |
| Cu8 | 4.36 | 0.80 1.00 4.17 | 0.06 |
| I58 | 4.87 | −0.74 1.39 −4.61 | 0.04 |
| I59 | 4.93 | −1.05 −3.51 3.30 | 0.04 |

VASP's levels round the last filled one were these, in eV.

```
 k-point     1 :       0.2300   -0.2300    0.2500
  band No.  band energies     occupation
    358       2.7832      2.00000
    359       2.8813      2.00000
    360       2.9151      2.00000
    361       2.9790      2.00000
    362       3.0038      2.00000
    363       3.0430      2.00000
    364       5.2998      0.00000
    365       5.5249      0.00000
    366       5.6327      0.00000
    367       5.6412      0.00000
    368       5.6861      0.00000
    369       5.7559      0.00000
```

The mean potential at the atoms differs from the perfect cell's so that +0.041 eV is added to each, and the perfect cell's highest filled level, 2.796 eV, is taken away. The shares are from VASP's projections on the atoms.

| Band | Level (eV) | Filling | Atoms spanned | Largest shares |
|---|---|---|---|---|
| 359 | 0.13 | 1.00 | 6.7 | Cu5 26%, Cu9 25%, Cu4 11% |
| 360 | 0.16 | 1.00 | 9.5 | Cu9 19%, Cu5 18%, Cu4 13% |
| 361 | 0.22 | 1.00 | 13.5 | Cu8 13%, Cu7 11%, Cu5 11% |
| 362 | 0.25 | 1.00 | 9.3 | Cu4 22%, Cu7 16%, I46 11% |
| 363 | 0.29 | 1.00 | 6.9 | Cu5 23%, Cu9 22%, I71 18% |
| 364 | 2.55 | 0.00 | 45.2 | Zn25 9%, I41 3%, Zn22 3% |

VASP's potentials at the atoms were these, in eV.

```
       1 -51.1919       2 -51.3105       3 -72.3681       4 -71.9359       5 -71.9289
       6 -72.3776       7 -71.9528       8 -71.9358       9 -71.9237      10 -72.3792
      11 -72.3806      12 -72.2873      13 -72.4018      14 -72.4076      15 -42.0463
      16 -42.0354      17 -42.0565      18 -42.0431      19 -42.0452      20 -42.0103
      21 -42.0569      22 -42.0717      23 -42.0447      24 -42.0402      25 -42.2205
      26 -80.1666      27 -80.1574      28 -79.7015      29 -80.0849      30 -80.0523
      31 -79.6906      32 -79.7151      33 -80.1449      34 -80.0553      35 -80.0965
      36 -98.1698      37 -97.9095      38 -98.0811      39 -98.1060      40 -96.7578
      41 -98.2213      42 -97.8661      43 -98.0076      44 -98.0656      45 -97.8808
      46 -96.7231      47 -98.2201      48 -97.8712      49 -98.0901      50 -98.0877
      51 -97.8045      52 -98.1126      53 -98.1032      54 -98.0734      55 -98.0068
      56 -97.8986      57 -98.1779      58 -97.9982      59 -97.9411      60 -98.0231
      61 -98.0341      62 -97.9868      63 -97.9726      64 -98.2051      65 -96.8059
      66 -97.6903      67 -98.1419      68 -98.0378      69 -97.8113      70 -98.1707
      71 -96.7533      72 -97.8296      73 -98.0885      74 -97.9548      75 -97.9835
      76 -97.9485      77 -97.9248      78 -98.1624      79 -97.9990      80 -98.0360
      81 -98.0431      82 -98.1327      83 -98.0746
```

The point-charge model gives +0.897 eV for the images. Beyond 6.83 Å the 43 far atoms' potentials differ from the model's by +0.028 V, with a scatter of 0.018 V. So E_corr = 0.897 − (−2)(0.028) = +0.953 eV.

E_defect − E_perfect = −1636.7172 − (−1653.2323) = 16.515 eV.

With the second sampling of k the same atoms gave this.

```
   1 F= -.16366696E+04 E0= -.16366696E+04  d E =-.359413E-19
```

There the difference is −1636.6696 − (−1653.1845) = 16.515 eV. The error bar is √(0.000² + 0.037² + 0.001²), which is rounded to 0.04 eV.

Against the pure elements, with E_F = 0, E_f = 16.515 + (0.953) + (−8.558) + (−2)(2.133) = 4.64 ± 0.04 eV. It becomes 4.64 + (−1.19) = 3.46 eV when fixed by the rival phases.

##### Its transition levels

Only charge −2 counts as a state of its own, so no level is found.

#### The Zn interstitial, from void 3

##### Charge +2, from the atoms of charge +1

VASP printed this energy after each step of the relaxation, in eV, and then these last iterations.

```
   1 F= -.16671820E+04 E0= -.16671820E+04  d E =-.541211E-16
   1 F= -.16673282E+04 E0= -.16673282E+04  d E =-.166733E+04
   2 F= -.16673686E+04 E0= -.16673686E+04  d E =-.166737E+04
   3 F= -.16673987E+04 E0= -.16673987E+04  d E =-.166740E+04
   4 F= -.16674180E+04 E0= -.16674180E+04  d E =-.166742E+04
   5 F= -.16674264E+04 E0= -.16674264E+04  d E =-.166743E+04
   6 F= -.16674411E+04 E0= -.16674411E+04  d E =-.166744E+04
   7 F= -.16674593E+04 E0= -.16674593E+04  d E =-.166746E+04
   8 F= -.16674762E+04 E0= -.16674762E+04  d E =-.166748E+04
   9 F= -.16675070E+04 E0= -.16675070E+04  d E =-.166751E+04
  10 F= -.16675623E+04 E0= -.16675623E+04  d E =-.166756E+04
  11 F= -.16676188E+04 E0= -.16676188E+04  d E =-.166762E+04
  12 F= -.16676579E+04 E0= -.16676579E+04  d E =-.166766E+04
  13 F= -.16677383E+04 E0= -.16677383E+04  d E =-.166774E+04
  14 F= -.16677896E+04 E0= -.16677896E+04  d E =-.166779E+04
  15 F= -.16678893E+04 E0= -.16678893E+04  d E =-.166789E+04
  16 F= -.16679401E+04 E0= -.16679401E+04  d E =-.166794E+04
  17 F= -.16679810E+04 E0= -.16679810E+04  d E =-.166798E+04
  18 F= -.16680046E+04 E0= -.16680046E+04  d E =-.166800E+04
  19 F= -.16680233E+04 E0= -.16680233E+04  d E =-.166802E+04
  20 F= -.16680363E+04 E0= -.16680363E+04  d E =-.166804E+04
  21 F= -.16680430E+04 E0= -.16680430E+04  d E =-.166804E+04
  22 F= -.16680477E+04 E0= -.16680477E+04  d E =-.166805E+04
  23 F= -.16680524E+04 E0= -.16680524E+04  d E =-.166805E+04
  24 F= -.16680566E+04 E0= -.16680566E+04  d E =-.166806E+04
  25 F= -.16680573E+04 E0= -.16680573E+04  d E =-.166806E+04
  26 F= -.16680584E+04 E0= -.16680584E+04  d E =-.166806E+04
  27 F= -.16680586E+04 E0= -.16680586E+04  d E =-.166806E+04
  28 F= -.16680564E+04 E0= -.16680564E+04  d E =-.166806E+04
  29 F= -.16680596E+04 E0= -.16680596E+04  d E =-.166806E+04
   1 F= -.16680592E+04 E0= -.16680592E+04  d E =-.382346E-12

       N       E                     dE             d eps       ncg     rms          rms(c)
...
DAV:   2    -0.166807205427E+04    0.95817E-01   -0.82766E-01  1050   0.636E+00    0.160E+00
DAV:   3    -0.166805676246E+04    0.15292E-01   -0.15712E-01  1065   0.288E+00    0.940E-01
DAV:   4    -0.166805751571E+04   -0.75325E-03   -0.65481E-02  1095   0.167E+00    0.429E-01
DAV:   5    -0.166805916628E+04   -0.16506E-02   -0.19738E-02  1245   0.875E-01    0.348E-01
DAV:   6    -0.166805930146E+04   -0.13518E-03   -0.30818E-03  1050   0.335E-01    0.272E-01
DAV:   7    -0.166805918148E+04    0.11998E-03   -0.67925E-04   570   0.225E-01
   1 F= -.16680592E+04 E0= -.16680592E+04  d E =-.382346E-12

  free  energy   TOTEN  =     -1668.05918148 eV
  energy  without entropy=    -1668.05918148  energy(sigma->0) =    -1668.05918148
```

At this charge every ion could keep its nominal one. It started from an earlier relaxed structure of charge +1, whose atoms had ended in other places. In 31 steps F fell by 0.88 eV, E0 ended at −1668.0592 eV, and the largest force ended at 0.023 eV/Å. Its electrons are even in number, and this run had no unpaired spins. The relaxation and the second sampling of k took 16 min of wall time on 60 CPU cores.

Its atoms are Na 1 to 2, Cu 3 to 14, Zn 15 to 27, Ag 28 to 37 and I 38 to 85. These are the relaxed atoms nearest to the defect, and any others that moved far.

| Atom | From the defect (Å) | Offset x, y, z (Å) | Moved (Å) |
|---|---|---|---|
| Zn27 (the defect's) | 0.00 | 0.00 0.00 0.00 |  |
| I54 | 2.63 | 0.89 −1.47 −2.00 | 0.15 |
| I52 | 2.64 | −0.05 2.58 −0.58 | 0.12 |
| I65 | 2.65 | 1.72 −0.21 2.00 | 0.12 |
| I51 | 2.65 | −2.43 −0.75 0.77 | 0.06 |
| Zn22 | 4.36 | 2.53 3.30 −1.30 | 0.17 |
| Cu7 | 4.38 | −2.38 −3.35 1.51 | 0.13 |
| Zn25 | 4.38 | 0.73 1.39 4.09 | 0.17 |
| Cu3 | 4.38 | −3.24 0.87 2.82 | 0.18 |
| Cu14 | 4.39 | 3.41 −0.62 −2.70 | 0.20 |
| Ag33 | 4.43 | 1.66 −3.07 2.73 | 0.24 |
| Zn18 | 4.46 | 0.87 −4.18 −1.28 | 0.23 |
| Cu12 | 4.47 | 4.27 0.46 1.26 | 0.16 |
| Cu11 | 4.49 | −0.89 4.14 1.49 | 0.15 |

VASP's levels round the last filled one were these, in eV.

```
 k-point     1 :       0.2300   -0.2300    0.2500
  band No.  band energies     occupation
    368       2.7113      2.00000
    369       2.7273      2.00000
    370       2.7578      2.00000
    371       2.8216      2.00000
    372       2.8591      2.00000
    373       2.9091      2.00000
    374       5.0424      0.00000
    375       5.4931      0.00000
    376       5.5824      0.00000
    377       5.6382      0.00000
    378       5.7053      0.00000
    379       5.8366      0.00000
```

The mean potential at the atoms differs from the perfect cell's so that −0.033 eV is added to each, and the perfect cell's highest filled level, 2.796 eV, is taken away. The shares are from VASP's projections on the atoms.

| Band | Level (eV) | Filling | Atoms spanned | Largest shares |
|---|---|---|---|---|
| 373 | 0.08 | 1.00 | 10.5 | Cu10 20%, Cu13 16%, Cu9 10% |
| 374 | 2.21 | 0.00 | 7.3 | Zn27 33%, I51 9%, I54 8% |

VASP's potentials at the atoms were these, in eV.

```
       1 -50.9616       2 -50.8831       3 -72.3109       4 -72.1539       5 -72.0170
       6 -72.0369       7 -72.3203       8 -71.9934       9 -71.9909      10 -71.9903
      11 -72.3074      12 -72.2964      13 -71.9906      14 -72.2980      15 -41.7438
      16 -41.6649      17 -42.0883      18 -42.0599      19 -41.6831      20 -41.7674
      21 -41.7772      22 -42.0716      23 -41.7305      24 -41.7111      25 -42.0539
      26 -41.8163      27 -42.5855      28 -79.7135      29 -79.8389      30 -79.6958
      31 -80.0297      32 -79.8717      33 -79.9963      34 -79.7766      35 -80.0213
      36 -79.7285      37 -79.7317      38 -97.9161      39 -97.7014      40 -98.0776
      41 -97.6911      42 -97.9448      43 -97.9129      44 -97.5039      45 -97.9434
      46 -98.0583      47 -97.5683      48 -97.7670      49 -97.9741      50 -97.8918
      51 -98.7502      52 -98.6653      53 -97.5239      54 -98.6982      55 -97.8017
      56 -98.0028      57 -97.9557      58 -97.8934      59 -97.7912      60 -98.0222
      61 -97.7819      62 -97.8927      63 -97.9298      64 -97.7771      65 -98.6564
      66 -97.7952      67 -97.7996      68 -97.6198      69 -97.8021      70 -97.7915
      71 -97.6988      72 -97.8389      73 -97.7945      74 -97.5294      75 -97.7909
      76 -97.6875      77 -97.8758      78 -97.7312      79 -97.9990      80 -97.9654
      81 -97.6929      82 -97.6539      83 -98.0553      84 -97.7711      85 -97.8950
```

The point-charge model gives +0.897 eV for the images. Beyond 6.83 Å the 44 far atoms' potentials differ from the model's by −0.014 V, with a scatter of 0.020 V. So E_corr = 0.897 − (+2)(−0.014) = +0.924 eV.

E_defect − E_perfect = −1668.0592 − (−1653.2323) = −14.827 eV.

With the second sampling of k the same atoms gave this.

```
   1 F= -.16680079E+04 E0= -.16680079E+04  d E =-.791424E-27
```

There the difference is −1668.0079 − (−1653.1845) = −14.823 eV. The error bar is √(0.003² + 0.040² + 0.001²), which is rounded to 0.04 eV.

Against the pure elements, with E_F = 0, E_f = −14.827 + (0.924) − (−8.558) + (+2)(2.133) = −1.08 ± 0.04 eV. It becomes −1.08 − (−1.19) = 0.11 eV when fixed by the rival phases.

Another start ended at nearly the same energy, in 20 min of wall time on 60 CPU cores.

```
1 F= -.16680605E+04 E0= -.16680605E+04  d E =-.201137E-12
```

##### Charge +1

VASP printed this energy after each step of the relaxation, in eV, and then these last iterations.

```
   1 F= -.16635509E+04 E0= -.16635509E+04  d E =-.256061E-24  mag=     1.0000
   1 F= -.16637345E+04 E0= -.16637345E+04  d E =-.166373E+04  mag=     1.0000
   2 F= -.16637709E+04 E0= -.16637709E+04  d E =-.166377E+04  mag=     1.0000
   3 F= -.16637846E+04 E0= -.16637846E+04  d E =-.166378E+04  mag=     1.0000
   4 F= -.16637932E+04 E0= -.16637932E+04  d E =-.166379E+04  mag=     1.0000
   5 F= -.16637956E+04 E0= -.16637956E+04  d E =-.166380E+04  mag=     1.0000
   6 F= -.16638071E+04 E0= -.16638071E+04  d E =-.166381E+04  mag=     1.0000
   7 F= -.16638093E+04 E0= -.16638093E+04  d E =-.166381E+04  mag=     1.0000
   8 F= -.16638134E+04 E0= -.16638134E+04  d E =-.166381E+04  mag=     1.0000
   9 F= -.16638125E+04 E0= -.16638125E+04  d E =-.166381E+04  mag=     1.0000
  10 F= -.16638151E+04 E0= -.16638151E+04  d E =-.166382E+04  mag=     1.0000
   1 F= -.16638155E+04 E0= -.16638155E+04  d E =-.475565E-27  mag=     1.0000

       N       E                     dE             d eps       ncg     rms          rms(c)
...
DAV:   4    -0.166381448585E+04    0.46963E-02   -0.58069E-02  2325   0.890E-01    0.320E-01
DAV:   5    -0.166381616019E+04   -0.16743E-02   -0.25519E-02  2220   0.687E-01    0.500E-01
DAV:   6    -0.166381592831E+04    0.23188E-03   -0.23920E-03  1965   0.289E-01    0.350E-01
DAV:   7    -0.166381567338E+04    0.25493E-03   -0.47330E-04  1050   0.172E-01    0.210E-01
DAV:   8    -0.166381552225E+04    0.15113E-03   -0.34180E-03  2100   0.216E-01    0.253E-01
DAV:   9    -0.166381545750E+04    0.64751E-04   -0.49902E-04  1080   0.997E-02
   1 F= -.16638155E+04 E0= -.16638155E+04  d E =-.475565E-27  mag=     1.0000

  free  energy   TOTEN  =     -1663.81545750 eV
  energy  without entropy=    -1663.81545750  energy(sigma->0) =    -1663.81545750
```

It has 1 electron more than the nominal charges would give. It started from PET-MAD's structure, with the bonds round one or two ions bent to hold the extra charge, slightly shaken. In 12 steps F fell by 0.26 eV, E0 ended at −1663.8155 eV, and the largest force ended at 0.026 eV/Å. The cell's moment is 1.00 μB. The relaxation and the second sampling of k took 21 min of wall time on 60 CPU cores.

Its atoms are Na 1 to 2, Cu 3 to 14, Zn 15 to 27, Ag 28 to 37 and I 38 to 85. These are the relaxed atoms nearest to the defect, and any others that moved far or hold much spin, with the moments that VASP found in their spheres.

| Atom | From the defect (Å) | Offset x, y, z (Å) | Moved (Å) | Moment (μB) |
|---|---|---|---|---|
| Zn27 (the defect's) | 0.00 | 0.00 0.00 0.00 |  | 0.23 |
| Ag35 | 2.68 | 0.14 −1.13 −2.43 | 0.27 | 0.06 |
| Ag31 | 2.70 | −0.67 2.33 −1.18 | 0.32 | 0.06 |
| I54 | 2.84 | 2.09 −1.90 −0.31 | 0.25 | 0.06 |
| I52 | 2.85 | 1.06 2.34 1.23 | 0.24 | 0.06 |
| I51 | 2.87 | −1.40 −1.06 2.27 | 0.09 | 0.03 |
| Zn17 | 3.33 | −3.25 −0.70 0.31 | 0.19 | 0.00 |
| I57 | 3.68 | −2.49 −2.02 −1.81 | 0.11 | 0.03 |
| I50 | 3.71 | −3.19 1.90 0.01 | 0.12 | 0.03 |
| I63 | 3.89 | 0.46 1.45 −3.58 | 0.20 | 0.05 |
| I65 | 4.46 | 2.73 −0.48 3.49 | 0.05 | 0.00 |
| I77 | 4.52 | 3.91 1.46 −1.73 | 0.07 | 0.00 |
| Zn22 | 4.60 | 3.50 2.96 0.36 | 0.09 | 0.00 |
| Cu14 | 4.70 | 4.47 −0.99 −1.08 | 0.19 | 0.01 |

These pairs are much closer than any of their kind in the perfect crystal: Ag–Zn at 2.68 Å and Ag–Zn at 2.70 Å.

VASP's levels round the last filled one were these, in eV.

```
 spin component 1
 k-point     1 :       0.2300   -0.2300    0.2500
  band No.  band energies     occupation
    369       2.6993      1.00000
    370       2.7230      1.00000
    371       2.7672      1.00000
    372       2.8093      1.00000
    373       2.8548      1.00000
    374       3.4876      1.00000
    375       5.4476      0.00000
    376       5.6314      0.00000
    377       5.6482      0.00000
    378       5.7637      0.00000
    379       5.7824      0.00000
    380       5.8424      0.00000
 spin component 2
 k-point     1 :       0.2300   -0.2300    0.2500
  band No.  band energies     occupation
    368       2.6779      1.00000
    369       2.7031      1.00000
    370       2.7254      1.00000
    371       2.7720      1.00000
    372       2.8114      1.00000
    373       2.8580      1.00000
    374       3.9584      0.00000
    375       5.4599      0.00000
    376       5.6657      0.00000
    377       5.6801      0.00000
    378       5.7777      0.00000
    379       5.8074      0.00000
```

The mean potential at the atoms differs from the perfect cell's so that −0.029 eV is added to each, and the perfect cell's highest filled level, 2.796 eV, is taken away. The shares are from VASP's projections on the atoms.

| Spin | Band | Level (eV) | Filling | Atoms spanned | Largest shares |
|---|---|---|---|---|---|
| up | 374 | 0.66 | 1.00 | 8.9 | Zn27 27%, Ag35 10%, Ag31 9% |
| up | 375 | 2.62 | 0.00 | 55.7 | Zn17 7%, Zn26 4%, Zn20 3% |
| down | 373 | 0.03 | 1.00 | 13 | Cu10 14%, Cu9 13%, Cu13 13% |
| down | 374 | 1.13 | 0.00 | 7.5 | Zn27 31%, Ag35 9%, Ag31 9% |

VASP's potentials at the atoms were these, in eV.

```
       1 -50.9908       2 -50.9943       3 -72.2953       4 -72.1239       5 -72.0792
       6 -72.1193       7 -72.2954       8 -72.0735       9 -72.0423      10 -72.0729
      11 -72.3097      12 -72.1250      13 -72.0677      14 -72.2892      15 -41.8217
      16 -41.7711      17 -42.0742      18 -41.9697      19 -41.7674      20 -41.8163
      21 -41.8073      22 -41.9888      23 -41.7848      24 -41.7871      25 -41.8461
      26 -41.8789      27 -41.6457      28 -79.8078      29 -79.8520      30 -79.7826
      31 -80.2945      32 -79.9122      33 -79.8554      34 -79.8227      35 -80.2958
      36 -79.7834      37 -79.7785      38 -97.9806      39 -97.7737      40 -97.9451
      41 -97.8072      42 -97.8880      43 -97.9416      44 -97.6059      45 -97.9445
      46 -97.9704      47 -97.6324      48 -97.8176      49 -98.0143      50 -97.9102
      51 -98.4931      52 -98.2630      53 -97.6341      54 -98.2651      55 -97.8352
      56 -98.0142      57 -98.0154      58 -97.8309      59 -97.8811      60 -97.9891
      61 -97.7678      62 -97.8870      63 -97.9128      64 -97.8274      65 -97.8941
      66 -97.8368      67 -97.8572      68 -97.6398      69 -97.8516      70 -97.8672
      71 -97.6141      72 -97.8416      73 -97.8352      74 -97.5750      75 -97.8654
      76 -97.7813      77 -97.8761      78 -97.7992      79 -97.8878      80 -97.9598
      81 -97.7646      82 -97.7222      83 -97.9521      84 -97.8320      85 -97.8455
```

The point-charge model gives +0.224 eV for the images. Beyond 6.83 Å the 40 far atoms' potentials differ from the model's by −0.031 V, with a scatter of 0.023 V. So E_corr = 0.224 − (+1)(−0.031) = +0.255 eV.

E_defect − E_perfect = −1663.8155 − (−1653.2323) = −10.583 eV.

With the second sampling of k the same atoms gave this.

```
   1 F= -.16637667E+04 E0= -.16637667E+04  d E =-.527642E-31  mag=     1.0000
```

There the difference is −1663.7667 − (−1653.1845) = −10.582 eV. The error bar is √(0.001² + 0.023² + 0.001²), which is rounded to 0.03 eV.

Against the pure elements, with E_F = 0, E_f = −10.583 + (0.255) − (−8.558) + (+1)(2.133) = 0.36 ± 0.03 eV. It becomes 0.36 − (−1.19) = 1.55 eV when fixed by the rival phases.

##### Charge +1, another start, from the atoms of charge +2

VASP printed this energy after each step of the relaxation, in eV, and then these last iterations.

```
   1 F= -.16629462E+04 E0= -.16629462E+04  d E =-.161804E-08  mag=     0.9998
   1 F= -.16631987E+04 E0= -.16631987E+04  d E =-.166320E+04  mag=     1.0031
   2 F= -.16632849E+04 E0= -.16632849E+04  d E =-.166328E+04  mag=     0.9986
   3 F= -.16633676E+04 E0= -.16633676E+04  d E =-.166337E+04  mag=     1.0006
   4 F= -.16633772E+04 E0= -.16633772E+04  d E =-.166338E+04  mag=     0.9993
   5 F= -.16633832E+04 E0= -.16633832E+04  d E =-.166338E+04  mag=     1.0000
   6 F= -.16633857E+04 E0= -.16633857E+04  d E =-.166339E+04  mag=     0.9996
   7 F= -.16633884E+04 E0= -.16633884E+04  d E =-.166339E+04  mag=     1.0003
   8 F= -.16633903E+04 E0= -.16633903E+04  d E =-.166339E+04  mag=     1.0000
   9 F= -.16633913E+04 E0= -.16633913E+04  d E =-.166339E+04  mag=     0.9999
  10 F= -.16633936E+04 E0= -.16633936E+04  d E =-.166339E+04  mag=     1.0000
  11 F= -.16633882E+04 E0= -.16633882E+04  d E =-.166339E+04  mag=     1.0001
  12 F= -.16633939E+04 E0= -.16633939E+04  d E =-.166339E+04  mag=     1.0000
  13 F= -.16633933E+04 E0= -.16633933E+04  d E =-.166339E+04  mag=     1.0000
   1 F= -.16633952E+04 E0= -.16633952E+04  d E =-.586945E-27  mag=     1.0000

       N       E                     dE             d eps       ncg     rms          rms(c)
DAV:   1    -0.166344756020E+04   -0.16634E+04   -0.81435E+00  1770   0.528E+00    0.349E+00
DAV:   2    -0.166340648506E+04    0.41075E-01   -0.37438E-01  2070   0.242E+00    0.110E+00
DAV:   3    -0.166339497286E+04    0.11512E-01   -0.58903E-02  2055   0.863E-01    0.651E-01
DAV:   4    -0.166339431051E+04    0.66235E-03   -0.37916E-02  2190   0.751E-01    0.244E-01
DAV:   5    -0.166339526155E+04   -0.95104E-03   -0.11800E-02  2340   0.569E-01    0.373E-01
DAV:   6    -0.166339518051E+04    0.81041E-04   -0.11844E-03  1530   0.227E-01
   1 F= -.16633952E+04 E0= -.16633952E+04  d E =-.586945E-27  mag=     1.0000

  free  energy   TOTEN  =     -1663.39518051 eV
  energy  without entropy=    -1663.39518051  energy(sigma->0) =    -1663.39518051
```

It has 1 electron more than the nominal charges would give. It started from an earlier relaxed structure of charge +2, whose atoms had ended in other places. In 15 steps F fell by 0.45 eV, E0 ended at −1663.3952 eV, and the largest force ended at 0.025 eV/Å. The cell's moment is 1.00 μB. The relaxation and the second sampling of k took 20 min of wall time on 60 CPU cores.

Its atoms are Na 1 to 2, Cu 3 to 14, Zn 15 to 27, Ag 28 to 37 and I 38 to 85. These are the relaxed atoms nearest to the defect, and any others that moved far or hold much spin, with the moments that VASP found in their spheres.

| Atom | From the defect (Å) | Offset x, y, z (Å) | Moved (Å) | Moment (μB) |
|---|---|---|---|---|
| Zn27 (the defect's) | 0.00 | 0.00 0.00 0.00 |  | 0.31 |
| I65 | 2.86 | 1.95 0.00 2.10 | 0.31 | 0.06 |
| I54 | 2.87 | 1.05 −1.43 −2.25 | 0.42 | 0.07 |
| I52 | 2.88 | 0.05 2.82 −0.57 | 0.17 | 0.05 |
| I51 | 2.89 | −2.70 −0.63 0.82 | 0.38 | 0.08 |
| Ag33 | 4.22 | 1.70 −2.81 2.65 | 0.13 | 0.00 |
| Cu7 | 4.23 | −2.40 −3.18 1.43 | 0.10 | 0.00 |
| Zn18 | 4.32 | 0.90 −3.99 −1.40 | 0.18 | 0.00 |
| Zn25 | 4.40 | 0.86 1.50 4.05 | 0.12 | 0.00 |
| Zn17 | 4.43 | −4.22 −0.18 −1.33 | 0.16 | 0.00 |
| Cu3 | 4.44 | −3.27 1.03 2.83 | 0.24 | 0.00 |
| Cu14 | 4.48 | 3.48 −0.50 −2.79 | 0.22 | 0.01 |
| Ag35 | 4.49 | −0.84 −0.80 −4.33 | 0.20 | 0.00 |
| Zn22 | 4.51 | 2.54 3.49 −1.30 | 0.14 | 0.00 |

VASP's levels round the last filled one were these, in eV.

```
 spin component 1
 k-point     1 :       0.2300   -0.2300    0.2500
  band No.  band energies     occupation
    369       2.6893      1.00000
    370       2.7196      1.00000
    371       2.7725      1.00000
    372       2.7975      1.00000
    373       2.8542      1.00000
    374       4.2345      1.00000
    375       5.4468      0.00000
    376       5.6779      0.00000
    377       5.7229      0.00000
    378       5.7916      0.00000
    379       5.8204      0.00000
    380       5.8435      0.00000
 spin component 2
 k-point     1 :       0.2300   -0.2300    0.2500
  band No.  band energies     occupation
    368       2.6682      1.00000
    369       2.6921      1.00000
    370       2.7221      1.00000
    371       2.7739      1.00000
    372       2.7990      1.00000
    373       2.8558      1.00000
    374       4.9137      0.00000
    375       5.4808      0.00000
    376       5.6978      0.00000
    377       5.7356      0.00000
    378       5.8001      0.00000
    379       5.8261      0.00000
```

The mean potential at the atoms differs from the perfect cell's so that −0.035 eV is added to each, and the perfect cell's highest filled level, 2.796 eV, is taken away. The shares are from VASP's projections on the atoms.

| Spin | Band | Level (eV) | Filling | Atoms spanned | Largest shares |
|---|---|---|---|---|---|
| up | 374 | 1.40 | 1.00 | 4.4 | Zn27 42%, I51 13%, I54 12% |
| up | 375 | 2.62 | 0.00 | 63.6 | Zn25 4%, Zn18 3%, Zn22 3% |
| down | 373 | 0.03 | 1.00 | 14.5 | Cu10 16%, Cu13 12%, Cu9 9% |
| down | 374 | 2.08 | 0.00 | 4.6 | Zn27 43%, I51 10%, I54 10% |

VASP's potentials at the atoms were these, in eV.

```
       1 -50.9956       2 -50.9455       3 -72.2535       4 -72.1615       5 -72.0888
       6 -72.0955       7 -72.2730       8 -72.0512       9 -72.0747      10 -72.0709
      11 -72.2395      12 -72.2654      13 -72.0782      14 -72.2434      15 -41.7992
      16 -41.7647      17 -41.9605      18 -41.9695      19 -41.7715      20 -41.8415
      21 -41.8254      22 -41.9772      23 -41.8035      24 -41.7839      25 -41.9706
      26 -41.8520      27 -41.0821      28 -79.8010      29 -79.8625      30 -79.7959
      31 -79.9527      32 -79.8789      33 -79.9643      34 -79.8355      35 -79.9686
      36 -79.7926      37 -79.7941      38 -97.9362      39 -97.7811      40 -98.0171
      41 -97.7963      42 -97.9459      43 -97.9213      44 -97.5704      45 -97.8988
      46 -98.0122      47 -97.6286      48 -97.8403      49 -97.9688      50 -97.7426
      51 -98.2792      52 -98.2703      53 -97.6181      54 -98.2279      55 -97.8372
      56 -97.9457      57 -97.9151      58 -97.8464      59 -97.8823      60 -97.9789
      61 -97.7961      62 -97.9245      63 -97.8775      64 -97.8375      65 -98.2593
      66 -97.8694      67 -97.8831      68 -97.6223      69 -97.8726      70 -97.8611
      71 -97.6520      72 -97.8581      73 -97.8765      74 -97.6027      75 -97.8852
      76 -97.7832      77 -97.8170      78 -97.7977      79 -97.9493      80 -97.9843
      81 -97.7729      82 -97.7206      83 -98.0247      84 -97.8446      85 -97.8354
```

The point-charge model gives +0.224 eV for the images. Beyond 6.83 Å the 44 far atoms' potentials differ from the model's by −0.025 V, with a scatter of 0.017 V. So E_corr = 0.224 − (+1)(−0.025) = +0.249 eV.

E_defect − E_perfect = −1663.3952 − (−1653.2323) = −10.163 eV.

With the second sampling of k the same atoms gave this.

```
   1 F= -.16633516E+04 E0= -.16633516E+04  d E =-.683752E-27  mag=     1.0000
```

There the difference is −1663.3516 − (−1653.1845) = −10.167 eV. The error bar is √(0.004² + 0.017² + 0.001²), which is rounded to 0.02 eV.

Against the pure elements, with E_F = 0, E_f = −10.163 + (0.249) − (−8.558) + (+1)(2.133) = 0.78 ± 0.02 eV. It becomes 0.78 − (−1.19) = 1.97 eV when fixed by the rival phases. The first start shown for this charge has a formation energy lower by 0.415 eV, and that one counts.

##### Charge 0

VASP printed this energy after each step of the relaxation, in eV, and then these last iterations.

```
   1 F= -.16597214E+04 E0= -.16597214E+04  d E =-.156761E-11
   1 F= -.16599418E+04 E0= -.16599418E+04  d E =-.165994E+04
   2 F= -.16599765E+04 E0= -.16599765E+04  d E =-.165998E+04
   3 F= -.16599897E+04 E0= -.16599897E+04  d E =-.165999E+04
   4 F= -.16599949E+04 E0= -.16599949E+04  d E =-.165999E+04
   5 F= -.16600010E+04 E0= -.16600010E+04  d E =-.166000E+04
   6 F= -.16599769E+04 E0= -.16599769E+04  d E =-.165998E+04
   7 F= -.16600053E+04 E0= -.16600053E+04  d E =-.166001E+04
   8 F= -.16600069E+04 E0= -.16600069E+04  d E =-.166001E+04
   9 F= -.16600071E+04 E0= -.16600071E+04  d E =-.166001E+04
  10 F= -.16600089E+04 E0= -.16600089E+04  d E =-.166001E+04
  11 F= -.16600056E+04 E0= -.16600056E+04  d E =-.166001E+04
  12 F= -.16600107E+04 E0= -.16600107E+04  d E =-.166001E+04
  13 F= -.16600110E+04 E0= -.16600110E+04  d E =-.166001E+04
  14 F= -.16600133E+04 E0= -.16600133E+04  d E =-.166001E+04
  15 F= -.16600137E+04 E0= -.16600137E+04  d E =-.166001E+04
  16 F= -.16600159E+04 E0= -.16600159E+04  d E =-.166002E+04
  17 F= -.16600137E+04 E0= -.16600137E+04  d E =-.166001E+04
  18 F= -.16600181E+04 E0= -.16600181E+04  d E =-.166002E+04
  19 F= -.16600171E+04 E0= -.16600171E+04  d E =-.166002E+04
  20 F= -.16600247E+04 E0= -.16600247E+04  d E =-.166002E+04
  21 F= -.16600328E+04 E0= -.16600328E+04  d E =-.166003E+04
  22 F= -.16600514E+04 E0= -.16600514E+04  d E =-.166005E+04
  23 F= -.16600065E+04 E0= -.16600065E+04  d E =-.166001E+04
  24 F= -.16600819E+04 E0= -.16600819E+04  d E =-.166008E+04
  25 F= -.16600865E+04 E0= -.16600865E+04  d E =-.166009E+04
  26 F= -.16601031E+04 E0= -.16601031E+04  d E =-.166010E+04
  27 F= -.16601046E+04 E0= -.16601046E+04  d E =-.166010E+04
  28 F= -.16601116E+04 E0= -.16601116E+04  d E =-.166011E+04
  29 F= -.16601138E+04 E0= -.16601138E+04  d E =-.166011E+04
  30 F= -.16601162E+04 E0= -.16601162E+04  d E =-.166012E+04
  31 F= -.16601070E+04 E0= -.16601070E+04  d E =-.166011E+04
  32 F= -.16601188E+04 E0= -.16601188E+04  d E =-.166012E+04
  33 F= -.16601187E+04 E0= -.16601187E+04  d E =-.166012E+04
   1 F= -.16601207E+04 E0= -.16601207E+04  d E =-.164214E-17

       N       E                     dE             d eps       ncg     rms          rms(c)
DAV:   1    -0.166016876510E+04   -0.16602E+04   -0.58226E+00   840   0.429E+00    0.301E+00
DAV:   2    -0.166013214007E+04    0.36625E-01   -0.26755E-01   930   0.135E+00    0.924E-01
DAV:   3    -0.166012104840E+04    0.11092E-01   -0.48328E-02  1065   0.736E-01    0.574E-01
DAV:   4    -0.166012009495E+04    0.95345E-03   -0.31560E-02  1095   0.700E-01    0.220E-01
DAV:   5    -0.166012078819E+04   -0.69324E-03   -0.98563E-03  1230   0.581E-01    0.322E-01
DAV:   6    -0.166012070530E+04    0.82896E-04   -0.82813E-04   690   0.216E-01
   1 F= -.16601207E+04 E0= -.16601207E+04  d E =-.164214E-17

  free  energy   TOTEN  =     -1660.12070530 eV
  energy  without entropy=    -1660.12070530  energy(sigma->0) =    -1660.12070530
```

It has 2 electrons more than the nominal charges would give. It started from PET-MAD's structure, slightly shaken. In 35 steps F fell by 0.40 eV, E0 ended at −1660.1207 eV, and the largest force ended at 0.025 eV/Å. Its electrons are even in number, and this run had no unpaired spins. The relaxation and the second sampling of k took 36 min of wall time on 60 CPU cores.

Its atoms are Na 1 to 2, Cu 3 to 14, Zn 15 to 27, Ag 28 to 37 and I 38 to 85. These are the relaxed atoms nearest to the defect, and any others that moved far.

| Atom | From the defect (Å) | Offset x, y, z (Å) | Moved (Å) |
|---|---|---|---|
| Zn27 (the defect's) | 0.00 | 0.00 0.00 0.00 |  |
| Ag31 | 2.53 | −0.94 1.94 −1.32 | 0.88 |
| Ag35 | 2.54 | −0.31 −0.60 −2.45 | 0.76 |
| I54 | 2.83 | 2.08 −1.91 −0.17 | 0.43 |
| I51 | 2.96 | −1.58 −0.93 2.33 | 0.12 |
| I52 | 3.00 | 0.85 2.55 1.34 | 0.33 |
| Zn17 | 3.45 | −3.39 −0.55 0.35 | 0.20 |
| I57 | 3.86 | −2.83 −1.91 −1.80 | 0.31 |
| I50 | 3.98 | −3.41 2.04 0.06 | 0.21 |
| I63 | 4.28 | 0.37 1.84 −3.84 | 0.61 |
| I77 | 4.28 | 3.64 1.58 −1.60 | 0.22 |
| I65 | 4.37 | 2.58 −0.31 3.52 | 0.09 |
| Cu14 | 4.52 | 4.32 −0.86 −1.02 | 0.18 |
| Zn22 | 4.55 | 3.22 3.17 0.46 | 0.16 |
| I72 | 5.16 | 0.84 −2.49 −4.44 | 0.40 |
| Cu11 | 5.23 | 0.04 4.04 3.33 | 0.33 |
| I61 | 5.51 | −0.97 5.13 −1.75 | 0.37 |

These pairs are much closer than any of their kind in the perfect crystal: Ag–Zn at 2.53 Å, Ag–Zn at 2.54 Å and Ag–Ag at 2.85 Å.

VASP's levels round the last filled one were these, in eV.

```
 k-point     1 :       0.2300   -0.2300    0.2500
  band No.  band energies     occupation
    369       2.6799      2.00000
    370       2.7033      2.00000
    371       2.7556      2.00000
    372       2.7764      2.00000
    373       2.8210      2.00000
    374       3.5720      2.00000
    375       5.4441      0.00000
    376       5.6851      0.00000
    377       5.7312      0.00000
    378       5.7481      0.00000
    379       5.7977      0.00000
    380       5.8288      0.00000
```

The mean potential at the atoms differs from the perfect cell's so that −0.040 eV is added to each, and the perfect cell's highest filled level, 2.796 eV, is taken away. The shares are from VASP's projections on the atoms.

| Band | Level (eV) | Filling | Atoms spanned | Largest shares |
|---|---|---|---|---|
| 374 | 0.74 | 1.00 | 9.8 | Zn27 21%, Ag35 13%, Ag31 13% |
| 375 | 2.61 | 0.00 | 58.1 | Zn26 6%, Zn17 3%, Zn16 3% |

E_defect − E_perfect = −1660.1207 − (−1653.2323) = −6.888 eV.

With the second sampling of k the same atoms gave this.

```
   1 F= -.16600811E+04 E0= -.16600811E+04  d E =-.193345E-27
```

There the difference is −1660.0811 − (−1653.1845) = −6.897 eV. The error bar is √(0.008² + 0.001²), which is rounded to 0.01 eV.

Against the pure elements, with E_F = 0, E_f = −6.888 − (−8.558) = 1.67 ± 0.01 eV. It becomes 1.67 − (−1.19) = 2.86 eV when fixed by the rival phases.

##### Its transition levels

Its lowest states cross where E_F = (1.67 − (−1.08))/2 = 1.37 eV, from +2 to 0.

#### The Zn-on-Na antisite, on site Na1

##### Charge +1

VASP printed this energy after each step of the relaxation, in eV, and then these last iterations.

```
   1 F= -.16590402E+04 E0= -.16590402E+04  d E =-.547219E-11
   1 F= -.16598444E+04 E0= -.16598444E+04  d E =-.165984E+04
   2 F= -.16598773E+04 E0= -.16598773E+04  d E =-.165988E+04
   3 F= -.16599972E+04 E0= -.16599972E+04  d E =-.166000E+04
   4 F= -.16600071E+04 E0= -.16600071E+04  d E =-.166001E+04
   5 F= -.16600131E+04 E0= -.16600131E+04  d E =-.166001E+04
   6 F= -.16600155E+04 E0= -.16600155E+04  d E =-.166002E+04
   7 F= -.16600196E+04 E0= -.16600196E+04  d E =-.166002E+04
   8 F= -.16600129E+04 E0= -.16600129E+04  d E =-.166001E+04
   9 F= -.16600217E+04 E0= -.16600217E+04  d E =-.166002E+04
  10 F= -.16600221E+04 E0= -.16600221E+04  d E =-.166002E+04
  11 F= -.16600236E+04 E0= -.16600236E+04  d E =-.166002E+04
   1 F= -.16600243E+04 E0= -.16600243E+04  d E =-.994898E-30

       N       E                     dE             d eps       ncg     rms          rms(c)
DAV:   1    -0.166008511168E+04   -0.16601E+04   -0.71802E+00   900   0.491E+00    0.360E+00
DAV:   2    -0.166004176190E+04    0.43350E-01   -0.35858E-01   990   0.210E+00    0.112E+00
DAV:   3    -0.166002467902E+04    0.17083E-01   -0.67705E-02   990   0.774E-01    0.677E-01
DAV:   4    -0.166002316690E+04    0.15121E-02   -0.43575E-02  1065   0.646E-01    0.252E-01
DAV:   5    -0.166002441553E+04   -0.12486E-02   -0.12977E-02  1080   0.387E-01    0.388E-01
DAV:   6    -0.166002434244E+04    0.73084E-04   -0.12401E-03   750   0.178E-01
   1 F= -.16600243E+04 E0= -.16600243E+04  d E =-.994898E-30

  free  energy   TOTEN  =     -1660.02434244 eV
  energy  without entropy=    -1660.02434244  energy(sigma->0) =    -1660.02434244
```

At this charge every ion could keep its nominal one. It started from the perfect crystal's positions, slightly shaken. In 13 steps F fell by 0.98 eV, E0 ended at −1660.0243 eV, and the largest force ended at 0.038 eV/Å. Its electrons are even in number, and this run had no unpaired spins. The relaxation and the second sampling of k took 14 min of wall time on 60 CPU cores.

Its atoms are Na 1, Cu 2 to 13, Zn 14 to 26, Ag 27 to 36 and I 37 to 84. These are the relaxed atoms nearest to the defect, and any others that moved far.

| Atom | From the defect (Å) | Offset x, y, z (Å) | Moved (Å) |
|---|---|---|---|
| Zn18 (the defect's) | 0.00 | 0.00 0.00 0.00 | 0.05 |
| I70 | 2.65 | 0.09 2.51 −0.83 | 0.33 |
| I49 | 2.65 | 1.50 −0.31 2.17 | 0.36 |
| I67 | 2.65 | 0.97 −1.46 −1.99 | 0.28 |
| I52 | 2.66 | −2.45 −0.74 0.70 | 0.33 |
| Cu7 | 4.35 | −2.40 −3.34 1.41 | 0.08 |
| Ag36 | 4.35 | −0.65 4.04 1.48 | 0.12 |
| Zn15 | 4.38 | −3.21 0.74 2.89 | 0.14 |
| Zn16 | 4.38 | 1.60 −2.95 2.81 | 0.09 |
| Ag30 | 4.45 | 4.19 0.50 1.42 | 0.16 |
| Ag32 | 4.46 | −0.80 −1.14 −4.23 | 0.10 |
| Zn25 | 4.48 | −1.59 2.99 −2.93 | 0.10 |
| Zn21 | 4.50 | 3.42 −0.61 −2.86 | 0.09 |
| I66 | 4.85 | −1.56 −4.53 −0.72 | 0.06 |

VASP's levels round the last filled one were these, in eV.

```
 k-point     1 :       0.2300   -0.2300    0.2500
  band No.  band energies     occupation
    365       2.6363      2.00000
    366       2.6596      2.00000
    367       2.6960      2.00000
    368       2.7239      2.00000
    369       2.7477      2.00000
    370       2.8142      2.00000
    371       5.0488      0.00000
    372       5.4455      0.00000
    373       5.4728      0.00000
    374       5.6544      0.00000
    375       5.6995      0.00000
    376       5.7370      0.00000
```

The mean potential at the atoms differs from the perfect cell's so that +0.015 eV is added to each, and the perfect cell's highest filled level, 2.796 eV, is taken away. The shares are from VASP's projections on the atoms.

| Band | Level (eV) | Filling | Atoms spanned | Largest shares |
|---|---|---|---|---|
| 370 | 0.03 | 1.00 | 21.6 | Cu9 8%, Cu8 8%, Cu12 8% |
| 371 | 2.27 | 0.00 | 9.5 | Zn18 28%, I52 7%, I67 7% |

VASP's potentials at the atoms were these, in eV.

```
       1 -50.9515       2 -72.1603       3 -72.1443       4 -72.1441       5 -72.1704
       6 -72.1442       7 -72.2854       8 -72.1252       9 -72.1582      10 -72.1609
      11 -72.1685      12 -72.1559      13 -72.0861      14 -41.8321      15 -42.0421
      16 -42.0511      17 -41.8338      18 -42.4346      19 -41.8359      20 -41.9087
      21 -42.0463      22 -41.8376      23 -41.8495      24 -41.8949      25 -42.0652
      26 -41.8621      27 -79.8262      28 -79.8958      29 -79.8766      30 -79.9857
      31 -79.8351      32 -80.0057      33 -79.8716      34 -79.8738      35 -79.8325
      36 -79.9972      37 -97.9718      38 -97.8170      39 -98.0072      40 -97.8346
      41 -97.9205      42 -97.9058      43 -97.5936      44 -97.9198      45 -98.0477
      46 -97.6340      47 -97.9022      48 -97.9461      49 -98.3419      50 -98.0376
      51 -97.9339      52 -98.4224      53 -97.8826      54 -97.8639      55 -98.0388
      56 -97.8905      57 -97.7869      58 -98.0186      59 -97.8696      60 -97.8912
      61 -98.0419      62 -97.8971      63 -97.9020      64 -97.9724      65 -97.8738
      66 -97.9599      67 -98.3408      68 -98.0195      69 -97.9562      70 -98.3658
      71 -97.8674      72 -97.9042      73 -97.6274      74 -97.9342      75 -97.9358
      76 -97.7006      77 -97.9500      78 -97.9042      79 -97.9439      80 -97.8842
      81 -97.9067      82 -97.9235      83 -97.9147      84 -97.8374
```

The point-charge model gives +0.224 eV for the images. Beyond 6.83 Å the 42 far atoms' potentials differ from the model's by +0.021 V, with a scatter of 0.014 V. So E_corr = 0.224 − (+1)(0.021) = +0.203 eV.

E_defect − E_perfect = −1660.0243 − (−1653.2323) = −6.792 eV.

With the second sampling of k the same atoms gave this.

```
   1 F= -.16599706E+04 E0= -.16599706E+04  d E =-.843273E-15
```

There the difference is −1659.9706 − (−1653.1845) = −6.786 eV. The error bar is √(0.006² + 0.014² + 0.001²), which is rounded to 0.02 eV.

Against the pure elements, with E_F = 0, E_f = −6.792 + (0.203) + (−3.274) − (−8.558) + (+1)(2.133) = 0.83 ± 0.02 eV. It becomes 0.83 + (−2.55) − (−1.19) = −0.53 eV when fixed by the rival phases.

##### Charge 0

VASP printed this energy after each step of the relaxation, in eV, and then these last iterations.

```
   1 F= -.16551131E+04 E0= -.16551131E+04  d E =-.201679E-26  mag=     1.0000
   1 F= -.16552548E+04 E0= -.16552548E+04  d E =-.165525E+04  mag=     1.0000
   2 F= -.16552802E+04 E0= -.16552802E+04  d E =-.165528E+04  mag=     1.0000
   3 F= -.16552891E+04 E0= -.16552891E+04  d E =-.165529E+04  mag=     1.0000
   1 F= -.16552907E+04 E0= -.16552907E+04  d E =-.639408E-26  mag=     1.0000

       N       E                     dE             d eps       ncg     rms          rms(c)
...
DAV:   5    -0.165529243154E+04   -0.22777E-02   -0.59694E-02  2220   0.702E-01    0.667E-01
DAV:   6    -0.165529234840E+04    0.83137E-04   -0.70107E-03  2085   0.243E-01    0.562E-01
DAV:   7    -0.165529206173E+04    0.28667E-03   -0.61112E-04  1275   0.109E-01    0.443E-01
DAV:   8    -0.165529112342E+04    0.93831E-03   -0.36850E-03  2310   0.514E-01    0.175E-01
DAV:   9    -0.165529083061E+04    0.29281E-03   -0.25188E-03  2010   0.319E-01    0.461E-01
DAV:  10    -0.165529071609E+04    0.11452E-03   -0.12075E-03  1800   0.131E-01
   1 F= -.16552907E+04 E0= -.16552907E+04  d E =-.639408E-26  mag=     1.0000

  free  energy   TOTEN  =     -1655.29071609 eV
  energy  without entropy=    -1655.29071609  energy(sigma->0) =    -1655.29071609
```

It has 1 electron more than the nominal charges would give. It started from PET-MAD's structure, with the bonds round one or two ions bent to hold the extra charge, slightly shaken. In 5 steps F fell by 0.18 eV, E0 ended at −1655.2907 eV, and the largest force ended at 0.027 eV/Å. The cell's moment is 1.00 μB. The relaxation and the second sampling of k took 7 min of wall time on 60 CPU cores.

Its atoms are Na 1, Cu 2 to 13, Zn 14 to 26, Ag 27 to 36 and I 37 to 84. These are the relaxed atoms nearest to the defect, and any others that moved far or hold much spin, with the moments that VASP found in their spheres.

| Atom | From the defect (Å) | Offset x, y, z (Å) | Moved (Å) | Moment (μB) |
|---|---|---|---|---|
| Zn18 (the defect's) | 0.00 | 0.00 0.00 0.00 | 0.09 | 0.31 |
| I67 | 2.89 | 1.18 −1.51 −2.16 | 0.04 | 0.06 |
| I49 | 2.91 | 1.63 −0.32 2.38 | 0.12 | 0.06 |
| I52 | 2.91 | −2.69 −0.73 0.82 | 0.04 | 0.07 |
| I70 | 2.91 | 0.20 2.75 −0.94 | 0.11 | 0.06 |
| Cu7 | 4.29 | −2.39 −3.25 1.47 | 0.02 | 0.00 |
| Ag36 | 4.34 | −0.66 4.05 1.41 | 0.02 | 0.00 |
| Ag32 | 4.38 | −0.69 −1.02 −4.20 | 0.03 | 0.00 |
| Ag30 | 4.39 | 4.15 0.45 1.36 | 0.02 | 0.00 |
| Zn16 | 4.42 | 1.68 −2.90 2.88 | 0.01 | 0.00 |
| Zn15 | 4.43 | −3.25 0.75 2.92 | 0.06 | 0.00 |
| Zn25 | 4.52 | −1.49 3.11 −2.92 | 0.05 | 0.00 |
| Zn21 | 4.61 | 3.50 −0.60 −2.94 | 0.01 | 0.01 |
| I66 | 4.75 | −1.52 −4.45 −0.68 | 0.02 | 0.00 |

VASP's levels round the last filled one were these, in eV.

```
 spin component 1
 k-point     1 :       0.2300   -0.2300    0.2500
  band No.  band energies     occupation
    366       2.6437      1.00000
    367       2.6694      1.00000
    368       2.6885      1.00000
    369       2.7175      1.00000
    370       2.7842      1.00000
    371       4.2953      1.00000
    372       5.4113      0.00000
    373       5.6563      0.00000
    374       5.6825      0.00000
    375       5.7254      0.00000
    376       5.7321      0.00000
    377       5.7754      0.00000
 spin component 2
 k-point     1 :       0.2300   -0.2300    0.2500
  band No.  band energies     occupation
    365       2.6114      1.00000
    366       2.6452      1.00000
    367       2.6708      1.00000
    368       2.6904      1.00000
    369       2.7192      1.00000
    370       2.7856      1.00000
    371       4.9515      0.00000
    372       5.4516      0.00000
    373       5.6715      0.00000
    374       5.7067      0.00000
    375       5.7363      0.00000
    376       5.7399      0.00000
```

The mean potential at the atoms differs from the perfect cell's so that +0.015 eV is added to each, and the perfect cell's highest filled level, 2.796 eV, is taken away. The shares are from VASP's projections on the atoms.

| Spin | Band | Level (eV) | Filling | Atoms spanned | Largest shares |
|---|---|---|---|---|---|
| up | 371 | 1.51 | 1.00 | 4.1 | Zn18 45%, I52 12%, I67 11% |
| up | 372 | 2.63 | 0.00 | 65.7 | Zn20 4%, Zn26 4%, Zn16 3% |
| down | 370 | 0.01 | 1.00 | 22.4 | Cu9 8%, Cu3 7%, Cu12 7% |
| down | 371 | 2.17 | 0.00 | 5 | Zn18 41%, I52 9%, I49 8% |

E_defect − E_perfect = −1655.2907 − (−1653.2323) = −2.058 eV.

With the second sampling of k the same atoms gave this.

```
   1 F= -.16552619E+04 E0= -.16552619E+04  d E =-.270425E-13  mag=     1.0000
```

There the difference is −1655.2619 − (−1653.1845) = −2.077 eV. The error bar is √(0.019² + 0.002²), which is rounded to 0.02 eV.

Against the pure elements, with E_F = 0, E_f = −2.058 + (−3.274) − (−8.558) = 3.23 ± 0.02 eV. It becomes 3.23 + (−2.55) − (−1.19) = 1.86 eV when fixed by the rival phases.

##### Charge −1

VASP printed this energy after each step of the relaxation, in eV, and then these last iterations.

```
   1 F= -.16503682E+04 E0= -.16503682E+04  d E =-.125782E-19
   1 F= -.16506083E+04 E0= -.16506083E+04  d E =-.165061E+04
   2 F= -.16506774E+04 E0= -.16506774E+04  d E =-.165068E+04
   3 F= -.16507179E+04 E0= -.16507179E+04  d E =-.165072E+04
   4 F= -.16507285E+04 E0= -.16507285E+04  d E =-.165073E+04
   5 F= -.16507348E+04 E0= -.16507348E+04  d E =-.165073E+04
   6 F= -.16507402E+04 E0= -.16507402E+04  d E =-.165074E+04
   7 F= -.16507470E+04 E0= -.16507470E+04  d E =-.165075E+04
   8 F= -.16507447E+04 E0= -.16507447E+04  d E =-.165074E+04
   9 F= -.16507734E+04 E0= -.16507734E+04  d E =-.165077E+04
  10 F= -.16508492E+04 E0= -.16508492E+04  d E =-.165085E+04
  11 F= -.16509212E+04 E0= -.16509212E+04  d E =-.165092E+04
  12 F= -.16508282E+04 E0= -.16508282E+04  d E =-.165083E+04
  13 F= -.16510299E+04 E0= -.16510299E+04  d E =-.165103E+04
  14 F= -.16511525E+04 E0= -.16511525E+04  d E =-.165115E+04
  15 F= -.16512051E+04 E0= -.16512051E+04  d E =-.165121E+04
  16 F= -.16512351E+04 E0= -.16512351E+04  d E =-.165124E+04
  17 F= -.16512539E+04 E0= -.16512539E+04  d E =-.165125E+04
  18 F= -.16512674E+04 E0= -.16512674E+04  d E =-.165127E+04
  19 F= -.16512722E+04 E0= -.16512722E+04  d E =-.165127E+04
  20 F= -.16512847E+04 E0= -.16512847E+04  d E =-.165128E+04
  21 F= -.16512886E+04 E0= -.16512886E+04  d E =-.165129E+04
  22 F= -.16512943E+04 E0= -.16512943E+04  d E =-.165129E+04
  23 F= -.16512954E+04 E0= -.16512954E+04  d E =-.165130E+04
  24 F= -.16512976E+04 E0= -.16512976E+04  d E =-.165130E+04
  25 F= -.16513039E+04 E0= -.16513039E+04  d E =-.165130E+04
  26 F= -.16513123E+04 E0= -.16513123E+04  d E =-.165131E+04
  27 F= -.16513196E+04 E0= -.16513196E+04  d E =-.165132E+04
  28 F= -.16513265E+04 E0= -.16513265E+04  d E =-.165133E+04
  29 F= -.16513374E+04 E0= -.16513374E+04  d E =-.165134E+04
  30 F= -.16513481E+04 E0= -.16513481E+04  d E =-.165135E+04
  31 F= -.16513546E+04 E0= -.16513546E+04  d E =-.165135E+04
  32 F= -.16513495E+04 E0= -.16513495E+04  d E =-.165135E+04
  33 F= -.16513596E+04 E0= -.16513596E+04  d E =-.165136E+04
  34 F= -.16513253E+04 E0= -.16513253E+04  d E =-.165133E+04
  35 F= -.16513624E+04 E0= -.16513624E+04  d E =-.165136E+04
  36 F= -.16513644E+04 E0= -.16513644E+04  d E =-.165136E+04
   1 F= -.16513649E+04 E0= -.16513649E+04  d E =-.767254E-17

       N       E                     dE             d eps       ncg     rms          rms(c)
...
DAV:   2    -0.165138276318E+04    0.79301E-01   -0.75510E-01   870   0.281E+00    0.155E+00
DAV:   3    -0.165136248625E+04    0.20277E-01   -0.16108E-01  1005   0.145E+00    0.921E-01
DAV:   4    -0.165136353889E+04   -0.10526E-02   -0.62840E-02  1215   0.109E+00    0.445E-01
DAV:   5    -0.165136474920E+04   -0.12103E-02   -0.15825E-02  1305   0.742E-01    0.254E-01
DAV:   6    -0.165136494883E+04   -0.19963E-03   -0.37258E-03  1050   0.425E-01    0.247E-01
DAV:   7    -0.165136487705E+04    0.71782E-04   -0.44622E-04   525   0.175E-01
   1 F= -.16513649E+04 E0= -.16513649E+04  d E =-.767254E-17

  free  energy   TOTEN  =     -1651.36487705 eV
  energy  without entropy=    -1651.36487705  energy(sigma->0) =    -1651.36487705
```

It has 2 electrons more than the nominal charges would give. It started from the perfect crystal's positions, slightly shaken. In 38 steps F fell by 1.00 eV, E0 ended at −1651.3649 eV, and the largest force ended at 0.047 eV/Å. Its electrons are even in number, and this run had no unpaired spins. The relaxation and the second sampling of k took 36 min of wall time on 60 CPU cores.

Its atoms are Na 1, Cu 2 to 13, Zn 14 to 26, Ag 27 to 36 and I 37 to 84. These are the relaxed atoms nearest to the defect, and any others that moved far.

| Atom | From the defect (Å) | Offset x, y, z (Å) | Moved (Å) |
|---|---|---|---|
| Zn18 (the defect's) | 0.00 | 0.00 0.00 0.00 | 1.98 |
| Ag36 | 2.53 | −0.27 2.50 −0.27 | 0.42 |
| I49 | 2.90 | 2.25 −1.64 0.81 | 0.20 |
| Zn15 | 2.93 | −2.67 −0.35 1.16 | 0.19 |
| I52 | 3.08 | −2.21 −1.96 −0.87 | 0.07 |
| I70 | 3.44 | 0.81 1.73 −2.86 | 0.30 |
| I58 | 3.48 | −1.03 −0.68 3.25 | 0.05 |
| I83 | 3.67 | 1.51 2.58 2.13 | 0.17 |
| I81 | 3.81 | −3.01 2.22 0.72 | 0.31 |
| I67 | 4.51 | 1.61 −2.45 −3.43 | 0.44 |
| Ag30 | 4.71 | 4.65 −0.70 −0.30 | 0.06 |
| Cu7 | 4.80 | −1.90 −4.41 −0.12 | 0.02 |
| I60 | 4.87 | 4.32 1.99 −1.01 | 0.11 |
| Zn16 | 4.91 | 2.22 −4.18 1.29 | 0.13 |

These pairs are much closer than any of their kind in the perfect crystal: Zn–Ag at 2.53 Å and Zn–Zn at 2.93 Å.

VASP's levels round the last filled one were these, in eV.

```
 k-point     1 :       0.2300   -0.2300    0.2500
  band No.  band energies     occupation
    366       2.6082      2.00000
    367       2.6389      2.00000
    368       2.6654      2.00000
    369       2.6937      2.00000
    370       2.7554      2.00000
    371       3.8834      2.00000
    372       5.3681      0.00000
    373       5.5706      0.00000
    374       5.6434      0.00000
    375       5.6833      0.00000
    376       5.7029      0.00000
    377       5.7712      0.00000
```

The mean potential at the atoms differs from the perfect cell's so that +0.018 eV is added to each, and the perfect cell's highest filled level, 2.796 eV, is taken away. The shares are from VASP's projections on the atoms.

| Band | Level (eV) | Filling | Atoms spanned | Largest shares |
|---|---|---|---|---|
| 371 | 1.10 | 1.00 | 6.2 | Zn18 33%, Ag36 16%, I70 9% |
| 372 | 2.59 | 0.00 | 61.2 | Zn26 4%, Zn15 3%, Zn19 3% |

VASP's potentials at the atoms were these, in eV.

```
       1 -51.1964       2 -72.2441       3 -72.2297       4 -72.2069       5 -72.2658
       6 -72.2627       7 -72.1649       8 -72.2293       9 -72.2377      10 -72.2439
      11 -72.2087      12 -72.2146      13 -72.2677      14 -42.0075      15 -41.8221
      16 -41.9218      17 -41.9965      18 -40.1436      19 -42.0231      20 -41.9531
      21 -41.8240      22 -42.0114      23 -41.9706      24 -41.8985      25 -41.7329
      26 -42.0282      27 -80.0291      28 -79.9569      29 -79.9478      30 -79.9347
      31 -80.0325      32 -79.8260      33 -80.0141      34 -80.0047      35 -79.9530
      36 -79.5764      37 -98.1087      38 -97.9224      39 -97.9641      40 -97.9985
      41 -97.9334      42 -98.0385      43 -97.8096      44 -98.0410      45 -97.9681
      46 -97.8350      47 -97.9159      48 -98.0551      49 -97.6299      50 -98.0369
      51 -97.9710      52 -97.6109      53 -97.9988      54 -97.9741      55 -98.0365
      56 -97.9391      57 -97.9582      58 -97.9829      59 -98.0442      60 -97.9437
      61 -97.9521      62 -97.9053      63 -98.0431      64 -97.8619      65 -98.0416
      66 -97.9828      67 -97.4201      68 -97.9936      69 -98.0709      70 -97.1151
      71 -97.9970      72 -98.0108      73 -97.7633      74 -98.0047      75 -97.8109
      76 -97.8854      77 -97.9266      78 -97.9109      79 -98.0532      80 -97.8637
      81 -97.6839      82 -98.0662      83 -97.7264      84 -97.9491
```

The point-charge model gives +0.224 eV for the images. Beyond 6.83 Å the 41 far atoms' potentials differ from the model's by −0.008 V, with a scatter of 0.032 V. So E_corr = 0.224 − (−1)(−0.008) = +0.217 eV.

E_defect − E_perfect = −1651.3649 − (−1653.2323) = 1.867 eV.

With the second sampling of k the same atoms gave this.

```
   1 F= -.16513280E+04 E0= -.16513280E+04  d E =-.116236E-30
```

There the difference is −1651.3280 − (−1653.1845) = 1.857 eV. The error bar is √(0.011² + 0.032² + 0.001²), which is rounded to 0.04 eV.

Against the pure elements, with E_F = 0, E_f = 1.867 + (0.217) + (−3.274) − (−8.558) + (−1)(2.133) = 5.23 ± 0.04 eV. It becomes 5.23 + (−2.55) − (−1.19) = 3.87 eV when fixed by the rival phases.

##### Its transition levels

Its lowest states cross where E_F = (5.23 − (0.83))/2 = 2.20 eV, from +1 to −1.

#### The Zn-on-Cu antisite, on site Cu3

##### Charge +1

VASP printed this energy after each step of the relaxation, in eV, and then these last iterations.

```
   1 F= -.16549631E+04 E0= -.16549631E+04  d E =-.285633E-21
   1 F= -.16550878E+04 E0= -.16550878E+04  d E =-.165509E+04
   2 F= -.16551124E+04 E0= -.16551124E+04  d E =-.165511E+04
   3 F= -.16551248E+04 E0= -.16551248E+04  d E =-.165512E+04
   4 F= -.16551273E+04 E0= -.16551273E+04  d E =-.165513E+04
   5 F= -.16551283E+04 E0= -.16551283E+04  d E =-.165513E+04
   6 F= -.16551271E+04 E0= -.16551271E+04  d E =-.165513E+04
   7 F= -.16551296E+04 E0= -.16551296E+04  d E =-.165513E+04
   8 F= -.16551299E+04 E0= -.16551299E+04  d E =-.165513E+04
   1 F= -.16551296E+04 E0= -.16551296E+04  d E =-.340764E-25

       N       E                     dE             d eps       ncg     rms          rms(c)
DAV:   1    -0.165516295581E+04   -0.16552E+04   -0.57912E+00   870   0.443E+00    0.278E+00
DAV:   2    -0.165513710911E+04    0.25847E-01   -0.29980E-01  1005   0.179E+00    0.955E-01
DAV:   3    -0.165512955698E+04    0.75521E-02   -0.41682E-02  1020   0.672E-01    0.631E-01
DAV:   4    -0.165512872993E+04    0.82705E-03   -0.30203E-02  1080   0.583E-01    0.209E-01
DAV:   5    -0.165512972373E+04   -0.99380E-03   -0.12085E-02  1125   0.542E-01    0.359E-01
DAV:   6    -0.165512963560E+04    0.88126E-04   -0.98926E-04   750   0.223E-01
   1 F= -.16551296E+04 E0= -.16551296E+04  d E =-.340764E-25

  free  energy   TOTEN  =     -1655.12963560 eV
  energy  without entropy=    -1655.12963560  energy(sigma->0) =    -1655.12963560
```

At this charge every ion could keep its nominal one. It started from the perfect crystal's positions, slightly shaken. In 10 steps F fell by 0.17 eV, E0 ended at −1655.1296 eV, and the largest force ended at 0.027 eV/Å. Its electrons are even in number, and this run had no unpaired spins. The relaxation and the second sampling of k took 10 min of wall time on 60 CPU cores.

Its atoms are Na 1 to 2, Cu 3 to 13, Zn 14 to 26, Ag 27 to 36 and I 37 to 84. These are the relaxed atoms nearest to the defect, and any others that moved far.

| Atom | From the defect (Å) | Offset x, y, z (Å) | Moved (Å) |
|---|---|---|---|
| Zn18 (the defect's) | 0.00 | 0.00 0.00 0.00 | 0.03 |
| I78 | 2.62 | 0.09 2.47 −0.87 | 0.05 |
| I75 | 2.63 | 0.80 −1.56 −1.95 | 0.04 |
| I72 | 2.64 | −2.41 −0.75 0.76 | 0.06 |
| I69 | 2.64 | 1.67 −0.26 2.03 | 0.06 |
| Zn19 | 4.22 | 1.65 −2.91 2.57 | 0.12 |
| Zn15 | 4.28 | 3.27 −0.74 −2.67 | 0.13 |
| Cu8 | 4.33 | −2.40 −3.37 1.29 | 0.08 |
| Cu9 | 4.34 | 4.13 0.43 1.27 | 0.09 |
| Ag32 | 4.38 | −0.80 4.10 1.34 | 0.13 |
| Zn17 | 4.39 | −1.73 2.87 −2.84 | 0.11 |
| Zn20 | 4.43 | −3.32 0.82 2.81 | 0.15 |
| Ag35 | 4.52 | −0.95 −1.18 −4.26 | 0.14 |
| I73 | 4.86 | −3.34 −1.86 −3.00 | 0.03 |

VASP's levels round the last filled one were these, in eV.

```
 k-point     1 :       0.2300   -0.2300    0.2500
  band No.  band energies     occupation
    363       2.6254      2.00000
    364       2.6484      2.00000
    365       2.6762      2.00000
    366       2.7330      2.00000
    367       2.7565      2.00000
    368       2.8079      2.00000
    369       5.2162      0.00000
    370       5.5126      0.00000
    371       5.5886      0.00000
    372       5.6999      0.00000
    373       5.7426      0.00000
    374       5.7669      0.00000
```

The mean potential at the atoms differs from the perfect cell's so that +0.009 eV is added to each, and the perfect cell's highest filled level, 2.796 eV, is taken away. The shares are from VASP's projections on the atoms.

| Band | Level (eV) | Filling | Atoms spanned | Largest shares |
|---|---|---|---|---|
| 368 | 0.02 | 1.00 | 14 | Cu4 14%, Cu10 13%, Cu3 12% |
| 369 | 2.43 | 0.00 | 14.7 | Zn18 22%, I72 6%, I78 6% |

VASP's potentials at the atoms were these, in eV.

```
       1 -51.0124       2 -51.0239       3 -72.0992       4 -72.1264       5 -72.1755
       6 -72.1894       7 -72.1740       8 -72.3008       9 -72.3013      10 -72.0785
      11 -72.1449      12 -72.1521      13 -72.1248      14 -41.8333      15 -42.0430
      16 -41.8371      17 -42.0443      18 -42.3993      19 -42.0456      20 -42.0733
      21 -41.8822      22 -41.8196      23 -41.8917      24 -41.8292      25 -41.8264
      26 -41.8598      27 -79.8436      28 -79.9114      29 -79.8909      30 -79.8097
      31 -79.8962      32 -80.0196      33 -79.9120      34 -79.8746      35 -80.0143
      36 -79.8644      37 -97.9358      38 -97.8716      39 -97.9278      40 -97.9425
      41 -98.0160      42 -97.9129      43 -97.6144      44 -97.9282      45 -97.9139
      46 -97.7804      47 -97.9650      48 -97.8949      49 -97.6183      50 -97.9291
      51 -97.8066      52 -97.8185      53 -97.9630      54 -97.8241      55 -97.9674
      56 -97.8235      57 -97.8047      58 -98.0323      59 -98.0096      60 -97.8231
      61 -98.0139      62 -97.8183      63 -98.0363      64 -97.8758      65 -97.8910
      66 -98.0444      67 -97.7287      68 -97.9862      69 -98.4414      70 -97.6533
      71 -97.9067      72 -98.3924      73 -97.7461      74 -97.9870      75 -98.3155
      76 -97.7096      77 -97.8941      78 -98.3538      79 -97.9590      80 -97.8468
      81 -97.9151      82 -97.9261      83 -97.8763      84 -97.9588
```

The point-charge model gives +0.224 eV for the images. Beyond 6.83 Å the 42 far atoms' potentials differ from the model's by +0.023 V, with a scatter of 0.013 V. So E_corr = 0.224 − (+1)(0.023) = +0.201 eV.

E_defect − E_perfect = −1655.1296 − (−1653.2323) = −1.897 eV.

With the second sampling of k the same atoms gave this.

```
   1 F= -.16550807E+04 E0= -.16550807E+04  d E =-.528609E-13
```

There the difference is −1655.0807 − (−1653.1845) = −1.896 eV. The error bar is √(0.001² + 0.013² + 0.001²), which is rounded to 0.02 eV.

Against the pure elements, with E_F = 0, E_f = −1.897 + (0.201) − (−8.558) + (−10.538) + (+1)(2.133) = −1.54 ± 0.02 eV. It becomes −1.54 − (−1.19) + (0.02) = −0.34 eV when fixed by the rival phases.

##### Charge 0

VASP printed this energy after each step of the relaxation, in eV, and then these last iterations.

```
   1 F= -.16500037E+04 E0= -.16500037E+04  d E =-.173579E-11  mag=     1.0000
   1 F= -.16501340E+04 E0= -.16501340E+04  d E =-.165013E+04  mag=     1.0005
   2 F= -.16501695E+04 E0= -.16501695E+04  d E =-.165017E+04  mag=     0.9989
   3 F= -.16502079E+04 E0= -.16502079E+04  d E =-.165021E+04  mag=     1.0004
   4 F= -.16502160E+04 E0= -.16502160E+04  d E =-.165022E+04  mag=     0.9999
   5 F= -.16502218E+04 E0= -.16502218E+04  d E =-.165022E+04  mag=     1.0001
   6 F= -.16502238E+04 E0= -.16502238E+04  d E =-.165022E+04  mag=     0.9999
   7 F= -.16502292E+04 E0= -.16502292E+04  d E =-.165023E+04  mag=     0.9998
   8 F= -.16502299E+04 E0= -.16502299E+04  d E =-.165023E+04  mag=     1.0000
   9 F= -.16502346E+04 E0= -.16502346E+04  d E =-.165023E+04  mag=     1.0000
  10 F= -.16502212E+04 E0= -.16502212E+04  d E =-.165022E+04  mag=     0.9997
  11 F= -.16502351E+04 E0= -.16502351E+04  d E =-.165024E+04  mag=     1.0001
  12 F= -.16502269E+04 E0= -.16502269E+04  d E =-.165023E+04  mag=     1.0002
  13 F= -.16502391E+04 E0= -.16502391E+04  d E =-.165024E+04  mag=     1.0000
  14 F= -.16502391E+04 E0= -.16502391E+04  d E =-.165024E+04  mag=     1.0000
  15 F= -.16502412E+04 E0= -.16502412E+04  d E =-.165024E+04  mag=     1.0000
   1 F= -.16502416E+04 E0= -.16502416E+04  d E =-.996563E-18  mag=     1.0000

       N       E                     dE             d eps       ncg     rms          rms(c)
...
DAV:   2    -0.165025934770E+04    0.37642E-01   -0.34383E-01  1740   0.158E+00    0.103E+00
DAV:   3    -0.165024354488E+04    0.15803E-01   -0.66131E-02  2070   0.973E-01    0.663E-01
DAV:   4    -0.165024148268E+04    0.20622E-02   -0.31759E-02  2145   0.659E-01    0.318E-01
DAV:   5    -0.165024176228E+04   -0.27960E-03   -0.11722E-02  2655   0.636E-01    0.283E-01
DAV:   6    -0.165024175176E+04    0.10521E-04   -0.25052E-03  1950   0.302E-01    0.223E-01
DAV:   7    -0.165024164966E+04    0.10210E-03   -0.27710E-04   990   0.172E-01
   1 F= -.16502416E+04 E0= -.16502416E+04  d E =-.996563E-18  mag=     1.0000

  free  energy   TOTEN  =     -1650.24164966 eV
  energy  without entropy=    -1650.24164966  energy(sigma->0) =    -1650.24164966
```

It has 1 electron more than the nominal charges would give. It started from PET-MAD's structure, with the bonds round one or two ions bent to hold the extra charge, slightly shaken. In 17 steps F fell by 0.24 eV, E0 ended at −1650.2416 eV, and the largest force ended at 0.020 eV/Å. The cell's moment is 1.00 μB. The relaxation and the second sampling of k took 15 min of wall time on 60 CPU cores.

Its atoms are Na 1 to 2, Cu 3 to 13, Zn 14 to 26, Ag 27 to 36 and I 37 to 84. These are the relaxed atoms nearest to the defect, and any others that moved far or hold much spin, with the moments that VASP found in their spheres.

| Atom | From the defect (Å) | Offset x, y, z (Å) | Moved (Å) | Moment (μB) |
|---|---|---|---|---|
| Zn18 (the defect's) | 0.00 | 0.00 0.00 0.00 | 0.29 | 0.31 |
| I78 | 2.86 | 0.41 2.57 −1.19 | 0.38 | 0.07 |
| I75 | 2.89 | 1.02 −1.75 −2.06 | 0.07 | 0.04 |
| I69 | 2.89 | 1.98 −0.46 2.06 | 0.25 | 0.06 |
| I72 | 2.89 | −2.61 −1.05 0.69 | 0.41 | 0.08 |
| Ag32 | 4.02 | −0.68 3.81 1.09 | 0.05 | 0.00 |
| Zn20 | 4.24 | −3.24 0.53 2.69 | 0.16 | 0.00 |
| Zn17 | 4.34 | −1.48 2.81 −2.96 | 0.12 | 0.00 |
| Zn19 | 4.34 | 1.87 −3.03 2.49 | 0.11 | 0.00 |
| Cu8 | 4.43 | −2.30 −3.57 1.25 | 0.16 | 0.01 |
| Cu9 | 4.47 | 4.32 0.20 1.12 | 0.10 | 0.01 |
| Ag35 | 4.50 | −0.64 −1.25 −4.28 | 0.06 | 0.00 |
| Zn15 | 4.55 | 3.41 −1.00 −2.83 | 0.08 | 0.00 |
| I67 | 4.63 | 1.18 3.21 3.12 | 0.11 | 0.00 |

VASP's levels round the last filled one were these, in eV.

```
 spin component 1
 k-point     1 :       0.2300   -0.2300    0.2500
  band No.  band energies     occupation
    364       2.6176      1.00000
    365       2.6435      1.00000
    366       2.6796      1.00000
    367       2.7152      1.00000
    368       2.7679      1.00000
    369       4.3735      1.00000
    370       5.4360      0.00000
    371       5.6970      0.00000
    372       5.7339      0.00000
    373       5.7403      0.00000
    374       5.7778      0.00000
    375       5.8035      0.00000
 spin component 2
 k-point     1 :       0.2300   -0.2300    0.2500
  band No.  band energies     occupation
    363       2.6074      1.00000
    364       2.6205      1.00000
    365       2.6457      1.00000
    366       2.6813      1.00000
    367       2.7166      1.00000
    368       2.7697      1.00000
    369       5.0480      0.00000
    370       5.4810      0.00000
    371       5.7065      0.00000
    372       5.7432      0.00000
    373       5.7529      0.00000
    374       5.7851      0.00000
```

The mean potential at the atoms differs from the perfect cell's so that +0.009 eV is added to each, and the perfect cell's highest filled level, 2.796 eV, is taken away. The shares are from VASP's projections on the atoms.

| Spin | Band | Level (eV) | Filling | Atoms spanned | Largest shares |
|---|---|---|---|---|---|
| up | 369 | 1.59 | 1.00 | 4.1 | Zn18 44%, I72 14%, I78 12% |
| up | 370 | 2.65 | 0.00 | 67.3 | Zn20 3%, Zn16 3%, Zn19 3% |
| down | 368 | −0.02 | 1.00 | 18.8 | Cu4 11%, Cu11 9%, Cu6 8% |
| down | 369 | 2.26 | 0.00 | 5.2 | Zn18 40%, I72 10%, I78 9% |

E_defect − E_perfect = −1650.2416 − (−1653.2323) = 2.991 eV.

With the second sampling of k the same atoms gave this.

```
   1 F= -.16502092E+04 E0= -.16502092E+04  d E =-.108671E-13  mag=     1.0000
```

There the difference is −1650.2092 − (−1653.1845) = 2.975 eV. The error bar is √(0.015² + 0.001²), which is rounded to 0.02 eV.

Against the pure elements, with E_F = 0, E_f = 2.991 − (−8.558) + (−10.538) = 1.01 ± 0.02 eV. It becomes 1.01 − (−1.19) + (0.02) = 2.22 eV when fixed by the rival phases.

##### Charge −1

VASP printed this energy after each step of the relaxation, in eV, and then these last iterations.

```
   1 F= -.16444627E+04 E0= -.16444627E+04  d E =-.484754E-21
   1 F= -.16447628E+04 E0= -.16447628E+04  d E =-.164476E+04
   2 F= -.16449382E+04 E0= -.16449382E+04  d E =-.164494E+04
   3 F= -.16452584E+04 E0= -.16452584E+04  d E =-.164526E+04
   4 F= -.16453589E+04 E0= -.16453589E+04  d E =-.164536E+04
   5 F= -.16453560E+04 E0= -.16453560E+04  d E =-.164536E+04
   6 F= -.16454898E+04 E0= -.16454898E+04  d E =-.164549E+04
   7 F= -.16455240E+04 E0= -.16455240E+04  d E =-.164552E+04
   8 F= -.16455413E+04 E0= -.16455413E+04  d E =-.164554E+04
   9 F= -.16455607E+04 E0= -.16455607E+04  d E =-.164556E+04
  10 F= -.16455675E+04 E0= -.16455675E+04  d E =-.164557E+04
  11 F= -.16455736E+04 E0= -.16455736E+04  d E =-.164557E+04
  12 F= -.16455771E+04 E0= -.16455771E+04  d E =-.164558E+04
  13 F= -.16455817E+04 E0= -.16455817E+04  d E =-.164558E+04
  14 F= -.16455844E+04 E0= -.16455844E+04  d E =-.164558E+04
  15 F= -.16455884E+04 E0= -.16455884E+04  d E =-.164559E+04
  16 F= -.16455987E+04 E0= -.16455987E+04  d E =-.164560E+04
  17 F= -.16456204E+04 E0= -.16456204E+04  d E =-.164562E+04
  18 F= -.16456459E+04 E0= -.16456459E+04  d E =-.164565E+04
  19 F= -.16456714E+04 E0= -.16456714E+04  d E =-.164567E+04
  20 F= -.16457222E+04 E0= -.16457222E+04  d E =-.164572E+04
  21 F= -.16458187E+04 E0= -.16458187E+04  d E =-.164582E+04
  22 F= -.16459200E+04 E0= -.16459200E+04  d E =-.164592E+04
  23 F= -.16460301E+04 E0= -.16460301E+04  d E =-.164603E+04
  24 F= -.16460705E+04 E0= -.16460705E+04  d E =-.164607E+04
  25 F= -.16461272E+04 E0= -.16461272E+04  d E =-.164613E+04
  26 F= -.16461532E+04 E0= -.16461532E+04  d E =-.164615E+04
  27 F= -.16461701E+04 E0= -.16461701E+04  d E =-.164617E+04
  28 F= -.16461818E+04 E0= -.16461818E+04  d E =-.164618E+04
  29 F= -.16461873E+04 E0= -.16461873E+04  d E =-.164619E+04
  30 F= -.16461927E+04 E0= -.16461927E+04  d E =-.164619E+04
  31 F= -.16461961E+04 E0= -.16461961E+04  d E =-.164620E+04
  32 F= -.16461981E+04 E0= -.16461981E+04  d E =-.164620E+04
  33 F= -.16462005E+04 E0= -.16462005E+04  d E =-.164620E+04
  34 F= -.16462028E+04 E0= -.16462028E+04  d E =-.164620E+04
  35 F= -.16462041E+04 E0= -.16462041E+04  d E =-.164620E+04
   1 F= -.16462044E+04 E0= -.16462044E+04  d E =-.144794E-20

       N       E                     dE             d eps       ncg     rms          rms(c)
...
DAV:   2    -0.164622502112E+04    0.82065E-01   -0.67681E-01  1020   0.230E+00    0.152E+00
DAV:   3    -0.164620288541E+04    0.22136E-01   -0.10683E-01  1050   0.107E+00    0.840E-01
DAV:   4    -0.164620303765E+04   -0.15224E-03   -0.69073E-02  1140   0.103E+00    0.307E-01
DAV:   5    -0.164620461635E+04   -0.15787E-02   -0.19156E-02  1065   0.782E-01    0.469E-01
DAV:   6    -0.164620455359E+04    0.62766E-04   -0.18799E-03   885   0.270E-01    0.350E-01
DAV:   7    -0.164620439358E+04    0.16001E-03   -0.63728E-04   600   0.154E-01
   1 F= -.16462044E+04 E0= -.16462044E+04  d E =-.144794E-20

  free  energy   TOTEN  =     -1646.20439358 eV
  energy  without entropy=    -1646.20439358  energy(sigma->0) =    -1646.20439358
```

It has 2 electrons more than the nominal charges would give. It started from the perfect crystal's positions, slightly shaken. In 37 steps F fell by 1.74 eV, E0 ended at −1646.2044 eV, and the largest force ended at 0.033 eV/Å. Its electrons are even in number, and this run had no unpaired spins. The relaxation and the second sampling of k took 24 min of wall time on 60 CPU cores.

Its atoms are Na 1 to 2, Cu 3 to 13, Zn 14 to 26, Ag 27 to 36 and I 37 to 84. These are the relaxed atoms nearest to the defect, and any others that moved far.

| Atom | From the defect (Å) | Offset x, y, z (Å) | Moved (Å) |
|---|---|---|---|
| Zn18 (the defect's) | 0.00 | 0.00 0.00 0.00 | 1.55 |
| Ag32 | 2.49 | −0.36 2.46 −0.03 | 0.84 |
| I69 | 2.97 | 2.47 −1.18 1.14 | 0.61 |
| I72 | 3.01 | −2.46 −1.66 −0.52 | 0.55 |
| Zn20 | 3.27 | −2.93 0.02 1.45 | 0.10 |
| I78 | 3.53 | 0.83 2.24 −2.60 | 0.73 |
| I75 | 3.71 | 1.24 −1.99 −2.88 | 0.44 |
| I66 | 3.75 | −1.27 −0.17 3.52 | 0.09 |
| I67 | 3.80 | 1.50 2.73 2.17 | 0.17 |
| I41 | 4.11 | −3.03 2.61 0.93 | 0.15 |
| Cu8 | 4.59 | −2.03 −4.11 0.13 | 0.18 |
| Zn19 | 4.61 | 2.26 −3.74 1.46 | 0.34 |
| Cu9 | 4.67 | 4.65 −0.40 −0.02 | 0.16 |
| I59 | 4.86 | −3.44 1.42 −3.13 | 0.13 |
| Ag35 | 5.48 | −0.16 −1.62 −5.23 | 0.37 |
| I46 | 6.73 | 3.83 −4.34 3.44 | 0.60 |
| Na2 | 8.51 | −4.47 −2.90 −6.64 | 0.71 |

These pairs are much closer than any of their kind in the perfect crystal: Zn–Ag at 2.49 Å.

VASP's levels round the last filled one were these, in eV.

```
 k-point     1 :       0.2300   -0.2300    0.2500
  band No.  band energies     occupation
    364       2.6002      2.00000
    365       2.6178      2.00000
    366       2.6484      2.00000
    367       2.6828      2.00000
    368       2.7269      2.00000
    369       3.8982      2.00000
    370       5.3891      0.00000
    371       5.6287      0.00000
    372       5.6674      0.00000
    373       5.6942      0.00000
    374       5.7596      0.00000
    375       5.7860      0.00000
```

The mean potential at the atoms differs from the perfect cell's so that +0.011 eV is added to each, and the perfect cell's highest filled level, 2.796 eV, is taken away. The shares are from VASP's projections on the atoms.

| Band | Level (eV) | Filling | Atoms spanned | Largest shares |
|---|---|---|---|---|
| 369 | 1.11 | 1.00 | 5.5 | Zn18 35%, Ag32 18%, I78 10% |
| 370 | 2.60 | 0.00 | 61.9 | Zn26 4%, Zn14 4%, Zn20 3% |

VASP's potentials at the atoms were these, in eV.

```
       1 -51.1289       2 -51.1731       3 -72.2759       4 -72.2339       5 -72.2942
       6 -72.2398       7 -72.2577       8 -72.1921       9 -72.2252      10 -72.2924
      11 -72.1601      12 -72.2954      13 -72.2343      14 -42.0112      15 -41.8674
      16 -42.0132      17 -41.7154      18 -40.0184      19 -41.9207      20 -41.8646
      21 -41.8783      22 -41.9626      23 -41.9698      24 -42.0315      25 -41.8926
      26 -42.0424      27 -80.0527      28 -79.9741      29 -79.9917      30 -80.0061
      31 -79.9529      32 -79.5828      33 -80.0115      34 -79.9639      35 -79.8554
      36 -80.0056      37 -98.1013      38 -97.9064      39 -97.9729      40 -98.0199
      41 -97.8729      42 -98.0903      43 -97.7474      44 -98.0510      45 -98.0288
      46 -97.7363      47 -97.8464      48 -98.0853      49 -97.7888      50 -98.0775
      51 -97.9772      52 -97.8039      53 -97.8215      54 -98.0376      55 -98.1002
      56 -97.9516      57 -97.9176      58 -98.0399      59 -97.9450      60 -98.0066
      61 -97.9300      62 -97.9171      63 -97.9805      64 -97.6510      65 -98.0842
      66 -98.0001      67 -97.5495      68 -98.0514      69 -97.6853      70 -97.7287
      71 -97.9847      72 -97.5899      73 -97.6627      74 -98.0940      75 -97.5147
      76 -97.8084      77 -98.0362      78 -97.1220      79 -97.9503      80 -97.9849
      81 -97.7874      82 -98.0306      83 -98.0587      84 -97.8543
```

The point-charge model gives +0.224 eV for the images. Beyond 6.83 Å the 45 far atoms' potentials differ from the model's by −0.006 V, with a scatter of 0.046 V. So E_corr = 0.224 − (−1)(−0.006) = +0.218 eV.

E_defect − E_perfect = −1646.2044 − (−1653.2323) = 7.028 eV.

With the second sampling of k the same atoms gave this.

```
   1 F= -.16461637E+04 E0= -.16461637E+04  d E =-.238220E-31
```

There the difference is −1646.1637 − (−1653.1845) = 7.021 eV. The error bar is √(0.007² + 0.046² + 0.002²), which is rounded to 0.05 eV.

Against the pure elements, with E_F = 0, E_f = 7.028 + (0.218) − (−8.558) + (−10.538) + (−1)(2.133) = 3.13 ± 0.05 eV. It becomes 3.13 − (−1.19) + (0.02) = 4.34 eV when fixed by the rival phases.

##### Its transition levels

Its lowest states cross where E_F = (3.13 − (−1.54))/2 = 2.34 eV, from +1 to −1.

#### The Zn-on-Ag antisite, on site Ag1

##### Charge +1

VASP printed this energy after each step of the relaxation, in eV, and then these last iterations.

```
   1 F= -.16439857E+04 E0= -.16439857E+04  d E =-.115257E-23
   1 F= -.16443738E+04 E0= -.16443738E+04  d E =-.164437E+04
   2 F= -.16444143E+04 E0= -.16444143E+04  d E =-.164441E+04
   3 F= -.16444269E+04 E0= -.16444269E+04  d E =-.164443E+04
   4 F= -.16444279E+04 E0= -.16444279E+04  d E =-.164443E+04
   5 F= -.16444362E+04 E0= -.16444362E+04  d E =-.164444E+04
   6 F= -.16444384E+04 E0= -.16444384E+04  d E =-.164444E+04
   7 F= -.16444378E+04 E0= -.16444378E+04  d E =-.164444E+04
   8 F= -.16444396E+04 E0= -.16444396E+04  d E =-.164444E+04
   1 F= -.16444399E+04 E0= -.16444399E+04  d E =-.211664E-28

       N       E                     dE             d eps       ncg     rms          rms(c)
...
DAV:   2    -0.164445425269E+04    0.38200E-01   -0.42929E-01   975   0.239E+00    0.120E+00
DAV:   3    -0.164443997548E+04    0.14277E-01   -0.69544E-02  1065   0.889E-01    0.760E-01
DAV:   4    -0.164443856399E+04    0.14115E-02   -0.45000E-02  1140   0.711E-01    0.270E-01
DAV:   5    -0.164444008848E+04   -0.15245E-02   -0.15968E-02  1095   0.445E-01    0.418E-01
DAV:   6    -0.164444001736E+04    0.71119E-04   -0.16807E-03   855   0.201E-01    0.296E-01
DAV:   7    -0.164443987346E+04    0.14390E-03   -0.38808E-04   525   0.190E-01
   1 F= -.16444399E+04 E0= -.16444399E+04  d E =-.211664E-28

  free  energy   TOTEN  =     -1644.43987346 eV
  energy  without entropy=    -1644.43987346  energy(sigma->0) =    -1644.43987346
```

At this charge every ion could keep its nominal one. It started from the perfect crystal's positions, slightly shaken. In 10 steps F fell by 0.45 eV, E0 ended at −1644.4399 eV, and the largest force ended at 0.029 eV/Å. Its electrons are even in number, and this run had no unpaired spins. The relaxation and the second sampling of k took 11 min of wall time on 60 CPU cores.

Its atoms are Na 1 to 2, Cu 3 to 14, Zn 15 to 27, Ag 28 to 36 and I 37 to 84. These are the relaxed atoms nearest to the defect, and any others that moved far.

| Atom | From the defect (Å) | Offset x, y, z (Å) | Moved (Å) |
|---|---|---|---|
| Zn16 (the defect's) | 0.00 | 0.00 0.00 0.00 | 0.02 |
| I43 | 2.63 | 1.74 −0.49 1.91 | 0.19 |
| I54 | 2.64 | 0.84 −1.50 −2.00 | 0.16 |
| I65 | 2.64 | −2.42 −0.70 0.80 | 0.18 |
| I40 | 2.64 | 0.02 2.56 −0.67 | 0.16 |
| Cu11 | 4.25 | 0.80 −4.02 −1.15 | 0.09 |
| Cu13 | 4.27 | −4.07 −0.36 −1.27 | 0.08 |
| Zn25 | 4.29 | −0.89 −1.09 −4.05 | 0.09 |
| Cu6 | 4.34 | 2.50 3.28 −1.34 | 0.07 |
| Zn15 | 4.41 | 4.22 0.40 1.23 | 0.07 |
| Zn27 | 4.41 | −2.43 −3.35 1.54 | 0.08 |
| Zn20 | 4.45 | −0.85 4.14 1.39 | 0.04 |
| Na2 | 4.49 | 0.73 1.08 4.30 | 0.01 |
| I77 | 4.81 | −0.81 1.46 −4.51 | 0.02 |

VASP's levels round the last filled one were these, in eV.

```
 k-point     1 :       0.2300   -0.2300    0.2500
  band No.  band energies     occupation
    363       2.6074      2.00000
    364       2.6364      2.00000
    365       2.6451      2.00000
    366       2.6922      2.00000
    367       2.7208      2.00000
    368       2.7652      2.00000
    369       5.1795      0.00000
    370       5.4456      0.00000
    371       5.5805      0.00000
    372       5.5923      0.00000
    373       5.6628      0.00000
    374       5.7557      0.00000
```

The mean potential at the atoms differs from the perfect cell's so that +0.038 eV is added to each, and the perfect cell's highest filled level, 2.796 eV, is taken away. The shares are from VASP's projections on the atoms.

| Band | Level (eV) | Filling | Atoms spanned | Largest shares |
|---|---|---|---|---|
| 368 | 0.01 | 1.00 | 17.5 | Cu12 13%, Cu4 11%, Cu9 8% |
| 369 | 2.42 | 0.00 | 11.7 | Zn16 25%, I40 7%, I65 7% |

VASP's potentials at the atoms were these, in eV.

```
       1 -51.0085       2 -51.1854       3 -72.1998       4 -72.1816       5 -72.1540
       6 -72.3411       7 -72.1686       8 -72.1723       9 -72.1751      10 -72.2257
      11 -72.3313      12 -72.1322      13 -72.3299      14 -72.1574      15 -42.0861
      16 -42.4351      17 -41.8828      18 -41.8897      19 -41.8489      20 -42.0789
      21 -41.8722      22 -41.8645      23 -41.8795      24 -41.8890      25 -42.0681
      26 -41.8701      27 -42.1022      28 -79.9030      29 -79.9212      30 -79.8922
      31 -79.8934      32 -79.8395      33 -79.9307      34 -79.9027      35 -79.8909
      36 -79.8881      37 -98.1059      38 -97.9222      39 -97.9311      40 -98.4443
      41 -97.9055      42 -98.0493      43 -98.2894      44 -98.0620      45 -98.0179
      46 -97.7998      47 -97.8842      48 -98.0716      49 -97.6853      50 -97.9728
      51 -97.8886      52 -97.7444      53 -97.9001      54 -98.4494      55 -98.0239
      56 -97.8714      57 -97.8595      58 -98.0327      59 -97.9004      60 -97.9345
      61 -97.9707      62 -97.8773      63 -98.0502      64 -97.8630      65 -98.4686
      66 -97.9346      67 -97.6414      68 -97.9828      69 -98.0639      70 -97.6656
      71 -97.9940      72 -97.9230      73 -97.6642      74 -98.0214      75 -97.9077
      76 -97.7491      77 -98.0255      78 -97.8475      79 -97.9592      80 -97.8817
      81 -97.8291      82 -97.9435      83 -98.0273      84 -97.8784
```

The point-charge model gives +0.224 eV for the images. Beyond 6.83 Å the 44 far atoms' potentials differ from the model's by +0.047 V, with a scatter of 0.014 V. So E_corr = 0.224 − (+1)(0.047) = +0.177 eV.

E_defect − E_perfect = −1644.4399 − (−1653.2323) = 8.792 eV.

With the second sampling of k the same atoms gave this.

```
   1 F= -.16443921E+04 E0= -.16443921E+04  d E =-.116373E-14
```

There the difference is −1644.3921 − (−1653.1845) = 8.792 eV. The error bar is √(0.000² + 0.014² + 0.001²), which is rounded to 0.02 eV.

Against the pure elements, with E_F = 0, E_f = 8.792 + (0.177) − (−8.558) + (−21.045) + (+1)(2.133) = −1.38 ± 0.02 eV. It becomes −1.38 − (−1.19) + (−0.10) = −0.30 eV when fixed by the rival phases.

##### Charge 0

VASP printed this energy after each step of the relaxation, in eV, and then these last iterations.

```
   1 F= -.16394024E+04 E0= -.16394024E+04  d E =-.841476E-23  mag=     1.0000
   1 F= -.16395264E+04 E0= -.16395264E+04  d E =-.163953E+04  mag=     0.9975
   2 F= -.16395468E+04 E0= -.16395468E+04  d E =-.163955E+04  mag=     0.9990
   3 F= -.16395643E+04 E0= -.16395643E+04  d E =-.163956E+04  mag=     1.0008
   4 F= -.16395679E+04 E0= -.16395679E+04  d E =-.163957E+04  mag=     0.9994
   5 F= -.16395705E+04 E0= -.16395705E+04  d E =-.163957E+04  mag=     0.9997
   6 F= -.16395686E+04 E0= -.16395686E+04  d E =-.163957E+04  mag=     0.9998
   7 F= -.16395748E+04 E0= -.16395748E+04  d E =-.163957E+04  mag=     0.9999
   8 F= -.16395760E+04 E0= -.16395760E+04  d E =-.163958E+04  mag=     1.0002
   9 F= -.16395778E+04 E0= -.16395778E+04  d E =-.163958E+04  mag=     0.9999
  10 F= -.16395754E+04 E0= -.16395754E+04  d E =-.163958E+04  mag=     1.0002
  11 F= -.16395835E+04 E0= -.16395835E+04  d E =-.163958E+04  mag=     1.0000
  12 F= -.16395516E+04 E0= -.16395516E+04  d E =-.163955E+04  mag=     1.0001
  13 F= -.16395778E+04 E0= -.16395778E+04  d E =-.163958E+04  mag=     1.0003
  14 F= -.16395824E+04 E0= -.16395824E+04  d E =-.163958E+04  mag=     0.9999
  15 F= -.16395543E+04 E0= -.16395543E+04  d E =-.163955E+04  mag=     1.0001
  16 F= -.16395843E+04 E0= -.16395843E+04  d E =-.163958E+04  mag=     0.9999
  17 F= -.16395861E+04 E0= -.16395861E+04  d E =-.163959E+04  mag=     1.0000
  18 F= -.16395831E+04 E0= -.16395831E+04  d E =-.163958E+04  mag=     1.0000
   1 F= -.16395851E+04 E0= -.16395851E+04  d E =-.881923E-34  mag=     1.0000

       N       E                     dE             d eps       ncg     rms          rms(c)
DAV:   1    -0.163962381960E+04   -0.16396E+04   -0.29394E+00  1755   0.302E+00    0.263E+00
DAV:   2    -0.163959799714E+04    0.25822E-01   -0.17858E-01  1710   0.114E+00    0.780E-01
DAV:   3    -0.163958653487E+04    0.11462E-01   -0.42928E-02  2040   0.728E-01    0.489E-01
DAV:   4    -0.163958517582E+04    0.13590E-02   -0.19012E-02  2100   0.481E-01    0.242E-01
DAV:   5    -0.163958507984E+04    0.95981E-04   -0.59108E-03  2580   0.369E-01    0.177E-01
DAV:   6    -0.163958507544E+04    0.44057E-05   -0.11855E-03  1530   0.184E-01
   1 F= -.16395851E+04 E0= -.16395851E+04  d E =-.881923E-34  mag=     1.0000

  free  energy   TOTEN  =     -1639.58507544 eV
  energy  without entropy=    -1639.58507544  energy(sigma->0) =    -1639.58507544
```

It has 1 electron more than the nominal charges would give. It started from PET-MAD's structure, with the bonds round one or two ions bent to hold the extra charge, slightly shaken. In 20 steps F fell by 0.18 eV, E0 ended at −1639.5851 eV, and the largest force ended at 0.091 eV/Å. The cell's moment is 1.00 μB. The relaxation and the second sampling of k took 36 min of wall time on 60 CPU cores.

Its atoms are Na 1 to 2, Cu 3 to 14, Zn 15 to 27, Ag 28 to 36 and I 37 to 84. These are the relaxed atoms nearest to the defect, and any others that moved far or hold much spin, with the moments that VASP found in their spheres.

| Atom | From the defect (Å) | Offset x, y, z (Å) | Moved (Å) | Moment (μB) |
|---|---|---|---|---|
| Zn16 (the defect's) | 0.00 | 0.00 0.00 0.00 | 0.25 | 0.31 |
| I43 | 2.85 | 1.90 −0.51 2.07 | 0.21 | 0.04 |
| I54 | 2.86 | 1.14 −1.69 −2.01 | 0.17 | 0.08 |
| I40 | 2.88 | 0.19 2.83 −0.50 | 0.14 | 0.07 |
| I65 | 2.90 | −2.54 −0.79 1.16 | 0.12 | 0.07 |
| Zn25 | 4.03 | −0.71 −1.15 −3.80 | 0.01 | 0.00 |
| Cu13 | 4.11 | −3.96 −0.43 −0.99 | 0.01 | 0.00 |
| Cu11 | 4.31 | 0.94 −4.08 −1.02 | 0.04 | 0.00 |
| Cu6 | 4.42 | 2.66 3.35 −1.13 | 0.09 | 0.00 |
| Zn27 | 4.44 | −2.38 −3.34 1.71 | 0.04 | 0.00 |
| Zn20 | 4.52 | −0.69 4.19 1.55 | 0.07 | 0.01 |
| Zn15 | 4.55 | 4.29 0.38 1.47 | 0.02 | 0.00 |
| I77 | 4.55 | −0.68 1.43 −4.27 | 0.03 | 0.00 |
| Na2 | 4.62 | 0.88 1.01 4.43 | 0.09 | 0.00 |

VASP's levels round the last filled one were these, in eV.

```
 spin component 1
 k-point     1 :       0.2300   -0.2300    0.2500
  band No.  band energies     occupation
    364       2.6138      1.00000
    365       2.6371      1.00000
    366       2.6589      1.00000
    367       2.6862      1.00000
    368       2.7498      1.00000
    369       4.4015      1.00000
    370       5.3719      0.00000
    371       5.6419      0.00000
    372       5.6816      0.00000
    373       5.7046      0.00000
    374       5.7204      0.00000
    375       5.7576      0.00000
 spin component 2
 k-point     1 :       0.2300   -0.2300    0.2500
  band No.  band energies     occupation
    363       2.5803      1.00000
    364       2.6156      1.00000
    365       2.6392      1.00000
    366       2.6610      1.00000
    367       2.6880      1.00000
    368       2.7523      1.00000
    369       5.0971      0.00000
    370       5.4050      0.00000
    371       5.6502      0.00000
    372       5.6956      0.00000
    373       5.7136      0.00000
    374       5.7254      0.00000
```

The mean potential at the atoms differs from the perfect cell's so that +0.038 eV is added to each, and the perfect cell's highest filled level, 2.796 eV, is taken away. The shares are from VASP's projections on the atoms.

| Spin | Band | Level (eV) | Filling | Atoms spanned | Largest shares |
|---|---|---|---|---|---|
| up | 369 | 1.64 | 1.00 | 4 | Zn16 44%, I54 13%, I65 12% |
| up | 370 | 2.61 | 0.00 | 64.8 | Zn21 4%, Zn27 3%, Zn17 3% |
| down | 368 | −0.01 | 1.00 | 21.5 | Cu10 9%, Cu9 7%, Cu4 7% |
| down | 369 | 2.34 | 0.00 | 5.2 | Zn16 40%, I54 10%, I65 9% |

E_defect − E_perfect = −1639.5851 − (−1653.2323) = 13.647 eV.

With the second sampling of k the same atoms gave this.

```
   1 F= -.16395434E+04 E0= -.16395434E+04  d E =-.218070E-13  mag=     1.0000
```

There the difference is −1639.5434 − (−1653.1845) = 13.641 eV. The error bar is √(0.006² + 0.007²), which is rounded to 0.01 eV.

Against the pure elements, with E_F = 0, E_f = 13.647 − (−8.558) + (−21.045) = 1.16 ± 0.01 eV. It becomes 1.16 − (−1.19) + (−0.10) = 2.25 eV when fixed by the rival phases.

##### Charge −1

VASP printed this energy after each step of the relaxation, in eV, and then these last iterations.

```
   1 F= -.16342211E+04 E0= -.16342211E+04  d E =-.373573E-11
   1 F= -.16344481E+04 E0= -.16344481E+04  d E =-.163445E+04
   2 F= -.16346948E+04 E0= -.16346948E+04  d E =-.163469E+04
   3 F= -.16347707E+04 E0= -.16347707E+04  d E =-.163477E+04
   4 F= -.16348170E+04 E0= -.16348170E+04  d E =-.163482E+04
   5 F= -.16348383E+04 E0= -.16348383E+04  d E =-.163484E+04
   6 F= -.16348535E+04 E0= -.16348535E+04  d E =-.163485E+04
   7 F= -.16348758E+04 E0= -.16348758E+04  d E =-.163488E+04
   8 F= -.16349164E+04 E0= -.16349164E+04  d E =-.163492E+04
   9 F= -.16349357E+04 E0= -.16349357E+04  d E =-.163494E+04
  10 F= -.16350034E+04 E0= -.16350034E+04  d E =-.163500E+04
  11 F= -.16351287E+04 E0= -.16351287E+04  d E =-.163513E+04
  12 F= -.16352066E+04 E0= -.16352066E+04  d E =-.163521E+04
  13 F= -.16353066E+04 E0= -.16353066E+04  d E =-.163531E+04
  14 F= -.16354271E+04 E0= -.16354271E+04  d E =-.163543E+04
  15 F= -.16355709E+04 E0= -.16355709E+04  d E =-.163557E+04
  16 F= -.16356253E+04 E0= -.16356253E+04  d E =-.163563E+04
  17 F= -.16356678E+04 E0= -.16356678E+04  d E =-.163567E+04
  18 F= -.16356936E+04 E0= -.16356936E+04  d E =-.163569E+04
  19 F= -.16357078E+04 E0= -.16357078E+04  d E =-.163571E+04
  20 F= -.16357169E+04 E0= -.16357169E+04  d E =-.163572E+04
  21 F= -.16357078E+04 E0= -.16357078E+04  d E =-.163571E+04
  22 F= -.16357266E+04 E0= -.16357266E+04  d E =-.163573E+04
  23 F= -.16357311E+04 E0= -.16357311E+04  d E =-.163573E+04
  24 F= -.16357351E+04 E0= -.16357351E+04  d E =-.163574E+04
  25 F= -.16357369E+04 E0= -.16357369E+04  d E =-.163574E+04
  26 F= -.16357383E+04 E0= -.16357383E+04  d E =-.163574E+04
  27 F= -.16357368E+04 E0= -.16357368E+04  d E =-.163574E+04
  28 F= -.16357399E+04 E0= -.16357399E+04  d E =-.163574E+04
  29 F= -.16357388E+04 E0= -.16357388E+04  d E =-.163574E+04
   1 F= -.16357407E+04 E0= -.16357407E+04  d E =-.513499E-23

       N       E                     dE             d eps       ncg     rms          rms(c)
DAV:   1    -0.163578921024E+04   -0.16358E+04   -0.41895E+00   855   0.357E+00    0.312E+00
DAV:   2    -0.163575439136E+04    0.34819E-01   -0.23409E-01  1020   0.159E+00    0.865E-01
DAV:   3    -0.163574091718E+04    0.13474E-01   -0.49090E-02  1020   0.679E-01    0.497E-01
DAV:   4    -0.163574013769E+04    0.77948E-03   -0.30499E-02  1080   0.605E-01    0.186E-01
DAV:   5    -0.163574071793E+04   -0.58024E-03   -0.71815E-03  1095   0.467E-01    0.304E-01
DAV:   6    -0.163574067689E+04    0.41040E-04   -0.59291E-04   630   0.160E-01
   1 F= -.16357407E+04 E0= -.16357407E+04  d E =-.513499E-23

  free  energy   TOTEN  =     -1635.74067689 eV
  energy  without entropy=    -1635.74067689  energy(sigma->0) =    -1635.74067689
```

It has 2 electrons more than the nominal charges would give. It started from the perfect crystal's positions, slightly shaken. In 31 steps F fell by 1.52 eV, E0 ended at −1635.7407 eV, and the largest force ended at 0.021 eV/Å. Its electrons are even in number, and this run had no unpaired spins. The relaxation and the second sampling of k took 14 min of wall time on 60 CPU cores.

Its atoms are Na 1 to 2, Cu 3 to 14, Zn 15 to 27, Ag 28 to 36 and I 37 to 84. These are the relaxed atoms nearest to the defect, and any others that moved far.

| Atom | From the defect (Å) | Offset x, y, z (Å) | Moved (Å) |
|---|---|---|---|
| Zn16 (the defect's) | 0.00 | 0.00 0.00 0.00 | 1.88 |
| Zn25 | 2.37 | 0.43 −1.14 −2.04 | 0.78 |
| Cu13 | 2.74 | −2.63 −0.76 0.05 | 0.11 |
| I40 | 2.84 | 1.36 2.42 0.64 | 0.10 |
| I65 | 2.88 | −1.32 −1.07 2.33 | 0.21 |
| I74 | 3.36 | −2.77 1.79 −0.64 | 0.07 |
| I54 | 3.53 | 2.64 −2.14 −0.95 | 0.44 |
| I83 | 3.67 | −2.03 −2.39 −1.90 | 0.22 |
| I77 | 3.69 | 0.51 1.26 −3.43 | 0.25 |
| I43 | 4.18 | 2.95 −0.81 2.86 | 0.52 |
| Zn20 | 4.68 | 0.51 3.81 2.68 | 0.08 |
| Zn27 | 4.71 | −1.15 −3.65 2.75 | 0.02 |
| I63 | 4.81 | −1.87 2.91 3.34 | 0.10 |
| Cu6 | 4.84 | 3.81 2.97 −0.09 | 0.05 |
| I60 | 5.38 | 0.91 −2.54 −4.66 | 0.40 |
| Na2 | 5.81 | 2.19 0.51 5.36 | 0.30 |
| Ag30 | 6.69 | 1.33 −5.17 −4.02 | 0.32 |

These pairs are much closer than any of their kind in the perfect crystal: Zn–Zn at 2.37 Å and Zn–Cu at 2.74 Å.

VASP's levels round the last filled one were these, in eV.

```
 k-point     1 :       0.2300   -0.2300    0.2500
  band No.  band energies     occupation
    364       2.5939      2.00000
    365       2.6184      2.00000
    366       2.6598      2.00000
    367       2.7065      2.00000
    368       2.7602      2.00000
    369       3.5718      2.00000
    370       5.2896      0.00000
    371       5.4466      0.00000
    372       5.6208      0.00000
    373       5.6710      0.00000
    374       5.6781      0.00000
    375       5.7247      0.00000
```

The mean potential at the atoms differs from the perfect cell's so that +0.034 eV is added to each, and the perfect cell's highest filled level, 2.796 eV, is taken away. The shares are from VASP's projections on the atoms.

| Band | Level (eV) | Filling | Atoms spanned | Largest shares |
|---|---|---|---|---|
| 369 | 0.81 | 1.00 | 8.5 | Zn16 26%, I54 13%, Cu13 11% |
| 370 | 2.53 | 0.00 | 33.5 | Zn27 10%, Zn24 7%, Zn25 6% |

VASP's potentials at the atoms were these, in eV.

```
       1 -51.1318       2 -51.0982       3 -72.2669       4 -72.2394       5 -72.3139
       6 -72.2802       7 -72.3044       8 -72.1631       9 -72.3275      10 -72.3022
      11 -72.0579      12 -72.3119      13 -72.3438      14 -72.2897      15 -41.8454
      16 -40.7297      17 -42.0099      18 -42.0039      19 -42.0501      20 -41.9894
      21 -42.0364      22 -42.0122      23 -41.9470      24 -42.0844      25 -41.2391
      26 -41.9828      27 -42.0532      28 -80.0554      29 -79.9317      30 -79.8430
      31 -80.0090      32 -80.0620      33 -79.8674      34 -80.0513      35 -80.0317
      36 -79.9503      37 -98.0049      38 -97.9069      39 -98.0756      40 -97.8539
      41 -98.0819      42 -98.0403      43 -97.1990      44 -97.9733      45 -98.0028
      46 -97.7861      47 -98.0051      48 -98.0702      49 -97.6983      50 -98.0889
      51 -97.9215      52 -97.8402      53 -98.0668      54 -97.0133      55 -98.0805
      56 -97.9770      57 -97.7868      58 -98.0718      59 -98.0903      60 -97.4390
      61 -98.1075      62 -97.9176      63 -98.0239      64 -98.0326      65 -97.9453
      66 -97.9759      67 -97.7944      68 -98.0325      69 -98.0870      70 -97.7949
      71 -98.0583      72 -98.1099      73 -97.8479      74 -98.2123      75 -98.0063
      76 -97.7897      77 -97.5646      78 -98.0490      79 -98.1469      80 -98.0195
      81 -97.9293      82 -98.0350      83 -97.6623      84 -98.0017
```

The point-charge model gives +0.224 eV for the images. Beyond 6.83 Å the 40 far atoms' potentials differ from the model's by +0.008 V, with a scatter of 0.043 V. So E_corr = 0.224 − (−1)(0.008) = +0.232 eV.

E_defect − E_perfect = −1635.7407 − (−1653.2323) = 17.492 eV.

With the second sampling of k the same atoms gave this.

```
   1 F= -.16356947E+04 E0= -.16356947E+04  d E =-.308489E-34
```

There the difference is −1635.6947 − (−1653.1845) = 17.490 eV. The error bar is √(0.002² + 0.043² + 0.002²), which is rounded to 0.04 eV.

Against the pure elements, with E_F = 0, E_f = 17.492 + (0.232) − (−8.558) + (−21.045) + (−1)(2.133) = 3.10 ± 0.04 eV. It becomes 3.10 − (−1.19) + (−0.10) = 4.19 eV when fixed by the rival phases.

##### Its transition levels

Its lowest states cross where E_F = (3.10 − (−1.38))/2 = 2.24 eV, from +1 to −1.

#### The Cu vacancy, on site Cu1

##### Charge 0

VASP printed this energy after each step of the relaxation, in eV, and then these last iterations.

```
   1 F= -.16421881E+04 E0= -.16421880E+04  d E =-.245173E-03  mag=     0.9984
   1 F= -.16423627E+04 E0= -.16423626E+04  d E =-.257278E-03  mag=     0.9998
   1 F= -.16423759E+04 E0= -.16423757E+04  d E =-.253583E-03  mag=     1.0000
   1 F= -.16423806E+04 E0= -.16423805E+04  d E =-.179584E-03  mag=     1.0000
   1 F= -.16423854E+04 E0= -.16423853E+04  d E =-.150775E-03  mag=     1.0000
   1 F= -.16423876E+04 E0= -.16423875E+04  d E =-.145659E-03  mag=     1.0000
   1 F= -.16423912E+04 E0= -.16423912E+04  d E =-.151832E-03  mag=     1.0000
   1 F= -.16423834E+04 E0= -.16423834E+04  d E =-.176083E-03  mag=     1.0000
   1 F= -.16423904E+04 E0= -.16423903E+04  d E =-.139499E-03  mag=     1.0000
   1 F= -.16421941E+04 E0= -.16421941E+04  d E =-.126600E-03  mag=     0.9978
   1 F= -.16423909E+04 E0= -.16423909E+04  d E =-.161065E-03  mag=     0.9971

       N       E                     dE             d eps       ncg     rms          rms(c)
...
DAV:  15    -0.164239226323E+04    0.91970E-03   -0.10739E-02  2175   0.777E-01    0.122E+00
DAV:  16    -0.164239374781E+04   -0.14846E-02   -0.14602E-02  2265   0.108E+00    0.107E+00
DAV:  17    -0.164239071532E+04    0.30325E-02   -0.19118E-02  2460   0.143E+00    0.758E-01
DAV:  18    -0.164239080509E+04   -0.89773E-04   -0.12479E-02  2250   0.788E-01    0.608E-01
DAV:  19    -0.164239100706E+04   -0.20198E-03   -0.22495E-03  1815   0.230E-01    0.525E-01
DAV:  20    -0.164239093837E+04    0.68694E-04   -0.45280E-04   990   0.231E-01
   1 F= -.16423909E+04 E0= -.16423909E+04  d E =-.161065E-03  mag=     0.9971

  free  energy   TOTEN  =     -1642.39093837 eV
  energy  without entropy=    -1642.39077730  energy(sigma->0) =    -1642.39085784
```

It started from PET-MAD's structure, with the bonds round one or two ions bent to hold the extra charge, slightly shaken. In 11 steps F fell by 0.20 eV, E0 ended at −1642.3909 eV, and the largest force ended at 0.045 eV/Å. The cell's moment is 1.00 μB. The relaxation and the second sampling of k took 51 min of wall time on 60 CPU cores.

Its atoms are Na 1 to 2, Cu 3 to 13, Zn 14 to 25, Ag 26 to 35 and I 36 to 83. These are the relaxed atoms nearest to the defect, and any others that moved far or hold much spin, with the moments that VASP found in their spheres.

| Atom | From the defect (Å) | Offset x, y, z (Å) | Moved (Å) | Moment (μB) |
|---|---|---|---|---|
| I49 | 2.62 | 0.79 −1.58 −1.94 | 0.06 | 0.02 |
| I47 | 2.62 | 0.02 2.58 −0.48 | 0.08 | 0.02 |
| I38 | 2.63 | 1.71 −0.47 1.95 | 0.05 | 0.00 |
| I36 | 2.64 | −2.46 −0.70 0.64 | 0.05 | 0.01 |
| Zn16 | 4.13 | −0.87 −1.19 −3.86 | 0.08 | 0.00 |
| Zn14 | 4.23 | −2.48 −3.19 1.26 | 0.10 | 0.00 |
| Cu10 | 4.26 | 2.35 3.33 −1.22 | 0.10 | 0.08 |
| Zn24 | 4.27 | 4.02 0.45 1.37 | 0.09 | 0.00 |
| Ag27 | 4.27 | 0.79 1.06 4.06 | 0.10 | 0.00 |
| Cu6 | 4.32 | 0.74 −4.05 −1.32 | 0.09 | 0.07 |
| Cu5 | 4.33 | −4.12 −0.34 −1.29 | 0.03 | 0.07 |
| Zn25 | 4.38 | −0.84 4.06 1.42 | 0.06 | 0.00 |
| I48 | 4.59 | −0.94 1.41 −4.27 | 0.04 | 0.00 |
| I50 | 4.78 | 3.17 1.73 −3.13 | 0.07 | 0.01 |

VASP's levels round the last filled one were these, in eV.

```
 spin component 1
 k-point     1 :       0.2300   -0.2300    0.2500
  band No.  band energies     occupation
    358       2.4031      1.00000
    359       2.4162      1.00000
    360       2.4469      1.00000
    361       2.4870      1.00000
    362       2.5163      1.00000
    363       2.5266      1.00000
    364       5.3370      0.00000
    365       5.6188      0.00000
    366       5.6435      0.00000
    367       5.6904      0.00000
    368       5.7240      0.00000
    369       5.7592      0.00000
 spin component 2
 k-point     1 :       0.2300   -0.2300    0.2500
  band No.  band energies     occupation
    357       2.4309      1.00000
    358       2.4519      1.00000
    359       2.4992      1.00000
    360       2.5111      1.00000
    361       2.5358      0.99999
    362       2.5570      0.99823
    363       2.6394      0.00178
    364       5.3405      0.00000
    365       5.6227      0.00000
    366       5.6473      0.00000
    367       5.6943      0.00000
    368       5.7282      0.00000
```

The mean potential at the atoms differs from the perfect cell's so that +0.080 eV is added to each, and the perfect cell's highest filled level, 2.796 eV, is taken away. The shares are from VASP's projections on the atoms.

| Spin | Band | Level (eV) | Filling | Atoms spanned | Largest shares |
|---|---|---|---|---|---|
| up | 363 | −0.19 | 1.00 | 25.9 | Cu5 9%, Cu7 7%, Cu13 7% |
| up | 364 | 2.62 | 0.00 | 62.8 | Zn19 4%, Zn20 4%, Zn22 3% |
| down | 362 | −0.16 | 1.00 | 20.2 | Cu5 14%, Cu7 9%, Cu10 7% |
| down | 363 | −0.08 | 0.00 | 22.2 | Cu10 9%, Cu3 8%, Cu5 8% |

The orbital that holds the hole, or part of it, spans 22.2 atoms and lies near the valence band's edge, so the hole has gone to the band. From this start the defect doesn't localise that carrier, so this isn't counted as a charge state of its own. The carrier is taken as free, which leaves out any weaker binding.

##### Charge −1

VASP printed this energy after each step of the relaxation, in eV, and then these last iterations.

```
   1 F= -.16395694E+04 E0= -.16395694E+04  d E =-.460471E-20
   1 F= -.16396836E+04 E0= -.16396836E+04  d E =-.163968E+04
   2 F= -.16396990E+04 E0= -.16396990E+04  d E =-.163970E+04
   3 F= -.16397062E+04 E0= -.16397062E+04  d E =-.163971E+04
   4 F= -.16397090E+04 E0= -.16397090E+04  d E =-.163971E+04
   5 F= -.16397114E+04 E0= -.16397114E+04  d E =-.163971E+04
   6 F= -.16397108E+04 E0= -.16397108E+04  d E =-.163971E+04
   7 F= -.16397128E+04 E0= -.16397128E+04  d E =-.163971E+04
   1 F= -.16397132E+04 E0= -.16397132E+04  d E =-.694326E-30

       N       E                     dE             d eps       ncg     rms          rms(c)
DAV:   1    -0.163975699760E+04   -0.16398E+04   -0.60632E+00   888   0.482E+00    0.322E+00
DAV:   2    -0.163972541045E+04    0.31587E-01   -0.33214E-01   976   0.212E+00    0.102E+00
DAV:   3    -0.163971352352E+04    0.11887E-01   -0.51633E-02  1032   0.711E-01    0.689E-01
DAV:   4    -0.163971178544E+04    0.17381E-02   -0.38894E-02  1032   0.678E-01    0.213E-01
DAV:   5    -0.163971334043E+04   -0.15550E-02   -0.16132E-02   968   0.357E-01    0.411E-01
DAV:   6    -0.163971323731E+04    0.10312E-03   -0.14873E-03   744   0.177E-01
   1 F= -.16397132E+04 E0= -.16397132E+04  d E =-.694326E-30

  free  energy   TOTEN  =     -1639.71323731 eV
  energy  without entropy=    -1639.71323731  energy(sigma->0) =    -1639.71323731
```

At this charge every ion could keep its nominal one. It started from the perfect crystal's positions, slightly shaken. In 9 steps F fell by 0.14 eV, E0 ended at −1639.7132 eV, and the largest force ended at 0.024 eV/Å. Its electrons are even in number, and this run had no unpaired spins. The relaxation and the second sampling of k took 27 min of wall time on 16 CPU cores.

Its atoms are Na 1 to 2, Cu 3 to 13, Zn 14 to 25, Ag 26 to 35 and I 36 to 83. These are the relaxed atoms nearest to the defect, and any others that moved far.

| Atom | From the defect (Å) | Offset x, y, z (Å) | Moved (Å) |
|---|---|---|---|
| I47 | 2.61 | 0.00 2.57 −0.49 | 0.07 |
| I49 | 2.62 | 0.81 −1.55 −1.95 | 0.03 |
| I38 | 2.64 | 1.70 −0.49 1.96 | 0.05 |
| I36 | 2.64 | −2.46 −0.71 0.65 | 0.05 |
| Zn16 | 4.12 | −0.87 −1.18 −3.85 | 0.08 |
| Zn14 | 4.21 | −2.44 −3.21 1.23 | 0.08 |
| Zn24 | 4.23 | 3.99 0.47 1.34 | 0.07 |
| Cu10 | 4.24 | 2.33 3.33 −1.21 | 0.11 |
| Ag27 | 4.27 | 0.79 1.07 4.06 | 0.10 |
| Cu6 | 4.31 | 0.75 −4.03 −1.32 | 0.08 |
| Cu5 | 4.32 | −4.11 −0.36 −1.29 | 0.05 |
| Zn25 | 4.37 | −0.84 4.05 1.42 | 0.05 |
| I48 | 4.62 | −0.95 1.41 −4.29 | 0.05 |
| I50 | 4.78 | 3.17 1.73 −3.13 | 0.06 |

VASP's levels round the last filled one were these, in eV.

```
 k-point     1 :       0.2300   -0.2300    0.2500
  band No.  band energies     occupation
    358       2.5682      2.00000
    359       2.6050      2.00000
    360       2.6140      2.00000
    361       2.6461      2.00000
    362       2.6695      2.00000
    363       2.7329      2.00000
    364       5.3345      0.00000
    365       5.6237      0.00000
    366       5.6451      0.00000
    367       5.6871      0.00000
    368       5.7213      0.00000
    369       5.7608      0.00000
```

The mean potential at the atoms differs from the perfect cell's so that +0.049 eV is added to each, and the perfect cell's highest filled level, 2.796 eV, is taken away. The shares are from VASP's projections on the atoms.

| Band | Level (eV) | Filling | Atoms spanned | Largest shares |
|---|---|---|---|---|
| 363 | −0.01 | 1.00 | 14.1 | Cu3 14%, Cu6 14%, Cu10 12% |
| 364 | 2.59 | 0.00 | 64.3 | Zn19 4%, Zn20 3%, Zn22 3% |

VASP's potentials at the atoms were these, in eV.

```
       1 -51.1694       2 -51.2034       3 -72.2455       4 -72.3264       5 -72.1135
       6 -72.1305       7 -72.2652       8 -72.3468       9 -72.2785      10 -72.1172
      11 -72.3115      12 -72.3137      13 -72.2684      14 -41.8094      15 -42.0092
      16 -41.8284      17 -42.0111      18 -42.0403      19 -42.0622      20 -42.0587
      21 -42.0248      22 -42.0646      23 -42.0313      24 -41.8281      25 -41.8496
      26 -79.9969      27 -79.8891      28 -80.0372      29 -80.0131      30 -80.0209
      31 -80.0251      32 -80.0930      33 -80.0103      34 -80.0134      35 -80.0330
      36 -97.4118      37 -97.8812      38 -97.4258      39 -98.0195      40 -98.0091
      41 -97.9569      42 -97.7174      43 -97.9504      44 -97.9560      45 -97.8203
      46 -98.0404      47 -97.3963      48 -97.7038      49 -97.4137      50 -97.9580
      51 -97.8555      52 -98.0238      53 -97.9707      54 -97.9654      55 -97.9439
      56 -97.9678      57 -98.0478      58 -98.0220      59 -98.0307      60 -98.1526
      61 -97.9898      62 -98.1172      63 -97.9298      64 -98.0035      65 -98.1173
      66 -97.8246      67 -98.1142      68 -98.1361      69 -97.7596      70 -97.9260
      71 -98.1328      72 -97.8390      73 -98.1574      74 -98.0158      75 -97.8684
      76 -98.0668      77 -98.0292      78 -98.1135      79 -98.0095      80 -97.9592
      81 -98.0857      82 -98.0529      83 -97.9474
```

The point-charge model gives +0.224 eV for the images. Beyond 6.83 Å the 44 far atoms' potentials differ from the model's by +0.047 V, with a scatter of 0.013 V. So E_corr = 0.224 − (−1)(0.047) = +0.271 eV.

E_defect − E_perfect = −1639.7132 − (−1653.2323) = 13.519 eV.

With the second sampling of k the same atoms gave this.

```
   1 F= -.16396656E+04 E0= -.16396656E+04  d E =-.541279E-24
```

There the difference is −1639.6655 − (−1653.1845) = 13.519 eV. The error bar is √(0.000² + 0.013² + 0.001²), which is rounded to 0.02 eV.

Against the pure elements, with E_F = 0, E_f = 13.519 + (0.271) + (−10.538) + (−1)(2.133) = 1.12 ± 0.02 eV. It becomes 1.12 + (0.02) = 1.14 eV when fixed by the rival phases.

##### Its transition levels

Only charge −1 counts as a state of its own, so no level is found.

#### The Cu interstitial, from void 4

##### Charge +1

VASP printed this energy after each step of the relaxation, in eV, and then these last iterations.

```
   1 F= -.16663726E+04 E0= -.16663726E+04  d E =-.518886E-13
   1 F= -.16664093E+04 E0= -.16664093E+04  d E =-.166641E+04
   2 F= -.16664190E+04 E0= -.16664190E+04  d E =-.166642E+04
   3 F= -.16664231E+04 E0= -.16664231E+04  d E =-.166642E+04
   4 F= -.16664207E+04 E0= -.16664207E+04  d E =-.166642E+04
   5 F= -.16664260E+04 E0= -.16664260E+04  d E =-.166643E+04
   6 F= -.16664268E+04 E0= -.16664268E+04  d E =-.166643E+04
   1 F= -.16664280E+04 E0= -.16664280E+04  d E =-.763768E-14

       N       E                     dE             d eps       ncg     rms          rms(c)
DAV:   1    -0.166646412023E+04   -0.16665E+04   -0.34288E+00   870   0.320E+00    0.273E+00
DAV:   2    -0.166643850140E+04    0.25619E-01   -0.17898E-01   900   0.116E+00    0.804E-01
DAV:   3    -0.166642798425E+04    0.10517E-01   -0.42669E-02  1005   0.630E-01    0.438E-01
DAV:   4    -0.166642772307E+04    0.26118E-03   -0.20380E-02  1095   0.506E-01    0.185E-01
DAV:   5    -0.166642802140E+04   -0.29834E-03   -0.43836E-03  1140   0.380E-01    0.226E-01
DAV:   6    -0.166642800216E+04    0.19241E-04   -0.41809E-04   510   0.163E-01
   1 F= -.16664280E+04 E0= -.16664280E+04  d E =-.763768E-14

  free  energy   TOTEN  =     -1666.42800216 eV
  energy  without entropy=    -1666.42800216  energy(sigma->0) =    -1666.42800216
```

At this charge every ion could keep its nominal one. It started from PET-MAD's structure, slightly shaken. In 8 steps F fell by 0.06 eV, E0 ended at −1666.4280 eV, and the largest force ended at 0.023 eV/Å. Its electrons are even in number, and this run had no unpaired spins. The relaxation and the second sampling of k took 8 min of wall time on 60 CPU cores.

Its atoms are Na 1 to 2, Cu 3 to 15, Zn 16 to 27, Ag 28 to 37 and I 38 to 85. These are the relaxed atoms nearest to the defect, and any others that moved far.

| Atom | From the defect (Å) | Offset x, y, z (Å) | Moved (Å) |
|---|---|---|---|
| Cu15 (the defect's) | 0.00 | 0.00 0.00 0.00 |  |
| I50 | 2.60 | 0.77 −1.52 −1.97 | 0.18 |
| I59 | 2.61 | −2.44 −0.71 0.59 | 0.06 |
| I49 | 2.61 | 1.68 −0.38 1.96 | 0.03 |
| I84 | 2.61 | 0.05 2.51 −0.72 | 0.06 |
| Zn27 | 4.24 | 0.79 1.18 4.00 | 0.09 |
| Cu6 | 4.25 | −2.40 −3.29 1.22 | 0.06 |
| Cu3 | 4.26 | 1.68 −2.98 2.54 | 0.08 |
| Cu10 | 4.27 | −3.28 0.83 2.61 | 0.12 |
| Cu11 | 4.31 | 4.12 0.34 1.20 | 0.05 |
| Cu13 | 4.32 | −0.87 4.04 1.26 | 0.09 |
| Zn25 | 4.39 | 2.51 3.23 −1.57 | 0.08 |
| Zn18 | 4.43 | 0.76 −4.15 −1.37 | 0.10 |
| Ag37 | 4.48 | −1.67 2.90 −2.98 | 0.11 |

VASP's levels round the last filled one were these, in eV.

```
 k-point     1 :       0.2300   -0.2300    0.2500
  band No.  band energies     occupation
    368       2.7018      2.00000
    369       2.7160      2.00000
    370       2.7410      2.00000
    371       2.7884      2.00000
    372       2.8058      2.00000
    373       2.8637      2.00000
    374       5.3966      0.00000
    375       5.6745      0.00000
    376       5.7084      0.00000
    377       5.7506      0.00000
    378       5.8466      0.00000
    379       5.8631      0.00000
```

The mean potential at the atoms differs from the perfect cell's so that −0.044 eV is added to each, and the perfect cell's highest filled level, 2.796 eV, is taken away. The shares are from VASP's projections on the atoms.

| Band | Level (eV) | Filling | Atoms spanned | Largest shares |
|---|---|---|---|---|
| 373 | 0.02 | 1.00 | 19.7 | Cu12 11%, Cu4 10%, Cu9 9% |
| 374 | 2.56 | 0.00 | 55.6 | Zn27 6%, Zn18 4%, Zn17 4% |

VASP's potentials at the atoms were these, in eV.

```
       1 -51.0550       2 -50.8988       3 -72.2339       4 -72.0593       5 -72.0698
       6 -72.2207       7 -72.0812       8 -72.1209       9 -72.0591      10 -72.2132
      11 -72.2343      12 -72.0523      13 -72.2332      14 -72.0637      15 -72.4891
      16 -41.7880      17 -41.9547      18 -41.9754      19 -41.7566      20 -41.7851
      21 -41.7951      22 -41.7983      23 -41.7924      24 -41.7851      25 -41.9608
      26 -41.8217      27 -41.9886      28 -79.8509      29 -79.8652      30 -79.7999
      31 -79.9285      32 -79.7806      33 -79.7801      34 -79.8291      35 -79.8395
      36 -79.7770      37 -79.9416      38 -97.9803      39 -97.7452      40 -97.9238
      41 -97.8442      42 -97.8180      43 -97.9443      44 -97.5849      45 -97.8550
      46 -97.9163      47 -97.5861      48 -97.7865      49 -98.4610      50 -98.1402
      51 -98.0089      52 -97.8809      53 -97.7373      54 -97.8153      55 -97.9164
      56 -97.9988      57 -97.8423      58 -97.7388      59 -98.4231      60 -97.8025
      61 -97.9329      62 -97.8771      63 -97.7836      64 -97.8633      65 -97.8057
      66 -97.9450      67 -97.8698      68 -97.5806      69 -97.9621      70 -97.8966
      71 -97.6863      72 -97.9435      73 -97.8505      74 -97.5608      75 -97.9149
      76 -97.8526      77 -97.6501      78 -97.9021      79 -97.7680      80 -97.8765
      81 -97.7793      82 -97.8905      83 -97.8511      84 -98.3777      85 -97.7773
```

The point-charge model gives +0.224 eV for the images. Beyond 6.83 Å the 45 far atoms' potentials differ from the model's by −0.038 V, with a scatter of 0.011 V. So E_corr = 0.224 − (+1)(−0.038) = +0.262 eV.

E_defect − E_perfect = −1666.4280 − (−1653.2323) = −13.196 eV.

With the second sampling of k the same atoms gave this.

```
   1 F= -.16663769E+04 E0= -.16663769E+04  d E =-.526942E-29
```

There the difference is −1666.3769 − (−1653.1845) = −13.192 eV. The error bar is √(0.003² + 0.011² + 0.001²), which is rounded to 0.01 eV.

Against the pure elements, with E_F = 0, E_f = −13.196 + (0.262) − (−10.538) + (+1)(2.133) = −0.26 ± 0.01 eV. It becomes −0.26 − (0.02) = −0.28 eV when fixed by the rival phases.

##### Charge 0

VASP printed this energy after each step of the relaxation, in eV, and then these last iterations.

```
   1 F= -.16608216E+04 E0= -.16608176E+04  d E =-.784403E-02  mag=     0.5967
   1 F= -.16610269E+04 E0= -.16610254E+04  d E =-.166103E+04  mag=     0.8967
   2 F= -.16610457E+04 E0= -.16610447E+04  d E =-.166105E+04  mag=     0.9311
   3 F= -.16610536E+04 E0= -.16610528E+04  d E =-.166105E+04  mag=     0.9508
   4 F= -.16610559E+04 E0= -.16610553E+04  d E =-.166106E+04  mag=     0.9626
   5 F= -.16610575E+04 E0= -.16610569E+04  d E =-.166106E+04  mag=     0.9672
   6 F= -.16610513E+04 E0= -.16610510E+04  d E =-.166105E+04  mag=     0.9822
   7 F= -.16610593E+04 E0= -.16610589E+04  d E =-.166106E+04  mag=     0.9772
   1 F= -.16610593E+04 E0= -.16610589E+04  d E =-.779173E-03  mag=     0.9798

       N       E                     dE             d eps       ncg     rms          rms(c)
...
DAV:   4    -0.166105829281E+04    0.52847E-02   -0.66677E-02  2280   0.983E-01    0.398E-01
DAV:   5    -0.166105986250E+04   -0.15697E-02   -0.25962E-02  2370   0.824E-01    0.529E-01
DAV:   6    -0.166105974488E+04    0.11762E-03   -0.39305E-03  1995   0.384E-01    0.347E-01
DAV:   7    -0.166105946942E+04    0.27546E-03   -0.12262E-03  1395   0.387E-01    0.161E-01
DAV:   8    -0.166105936347E+04    0.10595E-03   -0.22255E-03  1950   0.175E-01    0.207E-01
DAV:   9    -0.166105932364E+04    0.39833E-04   -0.54724E-04  1065   0.113E-01
   1 F= -.16610593E+04 E0= -.16610589E+04  d E =-.779173E-03  mag=     0.9798

  free  energy   TOTEN  =     -1661.05932364 eV
  energy  without entropy=    -1661.05854446  energy(sigma->0) =    -1661.05893405
```

It started from PET-MAD's structure, with the bonds round one or two ions bent to hold the extra charge, slightly shaken. In 9 steps F fell by 0.24 eV, E0 ended at −1661.0589 eV, and the largest force ended at 0.026 eV/Å. The cell's moment is 0.98 μB. The relaxation and the second sampling of k took 10 min of wall time on 60 CPU cores.

Its atoms are Na 1 to 2, Cu 3 to 15, Zn 16 to 27, Ag 28 to 37 and I 38 to 85. These are the relaxed atoms nearest to the defect, and any others that moved far or hold much spin, with the moments that VASP found in their spheres.

| Atom | From the defect (Å) | Offset x, y, z (Å) | Moved (Å) | Moment (μB) |
|---|---|---|---|---|
| Cu15 (the defect's) | 0.00 | 0.00 0.00 0.00 |  | 0.01 |
| I49 | 2.60 | 1.70 −0.41 1.93 | 0.06 | 0.02 |
| I50 | 2.60 | 0.74 −1.51 −1.99 | 0.21 | 0.01 |
| I59 | 2.61 | −2.44 −0.70 0.61 | 0.06 | 0.01 |
| I84 | 2.61 | 0.04 2.51 −0.71 | 0.06 | 0.00 |
| Cu6 | 4.24 | −2.39 −3.27 1.24 | 0.07 | 0.00 |
| Zn27 | 4.26 | 0.79 1.18 4.02 | 0.10 | 0.08 |
| Cu3 | 4.26 | 1.69 −2.98 2.53 | 0.08 | 0.00 |
| Cu10 | 4.29 | −3.30 0.83 2.62 | 0.12 | 0.00 |
| Cu11 | 4.30 | 4.12 0.32 1.19 | 0.07 | 0.00 |
| Cu13 | 4.33 | −0.87 4.04 1.28 | 0.08 | 0.00 |
| Zn25 | 4.38 | 2.51 3.24 −1.56 | 0.08 | 0.01 |
| Zn18 | 4.43 | 0.75 −4.15 −1.36 | 0.10 | 0.02 |
| Ag37 | 4.48 | −1.69 2.90 −2.96 | 0.11 | 0.00 |

VASP's levels round the last filled one were these, in eV.

```
 spin component 1
 k-point     1 :       0.2300   -0.2300    0.2500
  band No.  band energies     occupation
    369       2.7150      1.00000
    370       2.7349      1.00000
    371       2.7826      1.00000
    372       2.8036      1.00000
    373       2.8594      1.00000
    374       5.3319      0.98961
    375       5.5649      0.00000
    376       5.6501      0.00000
    377       5.7029      0.00000
    378       5.8022      0.00000
    379       5.8203      0.00000
    380       5.9143      0.00000
 spin component 2
 k-point     1 :       0.2300   -0.2300    0.2500
  band No.  band energies     occupation
    368       2.6941      1.00000
    369       2.7186      1.00000
    370       2.7384      1.00000
    371       2.7872      1.00000
    372       2.8068      1.00000
    373       2.8627      1.00000
    374       5.3973      0.01039
    375       5.6793      0.00000
    376       5.7087      0.00000
    377       5.7383      0.00000
    378       5.8325      0.00000
    379       5.8431      0.00000
```

The mean potential at the atoms differs from the perfect cell's so that −0.055 eV is added to each, and the perfect cell's highest filled level, 2.796 eV, is taken away. The shares are from VASP's projections on the atoms.

| Spin | Band | Level (eV) | Filling | Atoms spanned | Largest shares |
|---|---|---|---|---|---|
| up | 374 | 2.48 | 0.99 | 32.7 | Zn27 13%, I43 4%, Zn17 4% |
| up | 375 | 2.71 | 0.00 | 12.8 | Zn27 24%, I43 6%, I72 6% |
| down | 373 | 0.01 | 1.00 | 22.2 | Cu12 9%, Cu4 9%, Cu9 8% |
| down | 374 | 2.55 | 0.01 | 58 | Zn27 5%, Zn18 4%, Zn17 4% |

The orbital that holds the electron, or part of it, spans 32.7 atoms and lies near the conduction band's edge, so the electron has gone to the band. From this start the defect doesn't localise that carrier, so this isn't counted as a charge state of its own. The carrier is taken as free, which leaves out any weaker binding.

##### Its transition levels

Only charge +1 counts as a state of its own, so no level is found.

#### The Cu-on-Na antisite, on site Na1

##### Charge 0

VASP printed this energy after each step of the relaxation, in eV, and then these last iterations.

```
   1 F= -.16580337E+04 E0= -.16580337E+04  d E =-.910923E-17
   1 F= -.16581157E+04 E0= -.16581157E+04  d E =-.165812E+04
   2 F= -.16581368E+04 E0= -.16581368E+04  d E =-.165814E+04
   3 F= -.16581440E+04 E0= -.16581440E+04  d E =-.165814E+04
   4 F= -.16581471E+04 E0= -.16581471E+04  d E =-.165815E+04
   5 F= -.16581493E+04 E0= -.16581493E+04  d E =-.165815E+04
   6 F= -.16581439E+04 E0= -.16581439E+04  d E =-.165814E+04
   7 F= -.16581509E+04 E0= -.16581509E+04  d E =-.165815E+04
   8 F= -.16581513E+04 E0= -.16581513E+04  d E =-.165815E+04
   9 F= -.16581527E+04 E0= -.16581527E+04  d E =-.165815E+04
   1 F= -.16581526E+04 E0= -.16581526E+04  d E =-.106516E-14

       N       E                     dE             d eps       ncg     rms          rms(c)
...
DAV:   2    -0.165816796890E+04    0.38387E-01   -0.46187E-01  1005   0.242E+00    0.118E+00
DAV:   3    -0.165815286128E+04    0.15108E-01   -0.69257E-02  1080   0.908E-01    0.803E-01
DAV:   4    -0.165815085151E+04    0.20098E-02   -0.50562E-02  1050   0.717E-01    0.250E-01
DAV:   5    -0.165815277729E+04   -0.19258E-02   -0.20609E-02  1065   0.450E-01    0.476E-01
DAV:   6    -0.165815271545E+04    0.61835E-04   -0.21228E-03   810   0.184E-01    0.344E-01
DAV:   7    -0.165815256005E+04    0.15541E-03   -0.31638E-04   480   0.174E-01
   1 F= -.16581526E+04 E0= -.16581526E+04  d E =-.106516E-14

  free  energy   TOTEN  =     -1658.15256005 eV
  energy  without entropy=    -1658.15256005  energy(sigma->0) =    -1658.15256005
```

At this charge every ion could keep its nominal one. It started from PET-MAD's structure, slightly shaken. In 11 steps F fell by 0.12 eV, E0 ended at −1658.1526 eV, and the largest force ended at 0.026 eV/Å. Its electrons are even in number, and this run had no unpaired spins. The relaxation and the second sampling of k took 7 min of wall time on 60 CPU cores.

Its atoms are Na 1, Cu 2 to 14, Zn 15 to 26, Ag 27 to 36 and I 37 to 84. These are the relaxed atoms nearest to the defect, and any others that moved far.

| Atom | From the defect (Å) | Offset x, y, z (Å) | Moved (Å) |
|---|---|---|---|
| Cu4 (the defect's) | 0.00 | 0.00 0.00 0.00 | 0.08 |
| I67 | 2.62 | 0.99 −1.43 −1.97 | 0.28 |
| I49 | 2.63 | 1.45 −0.26 2.17 | 0.37 |
| I52 | 2.63 | −2.44 −0.67 0.70 | 0.34 |
| I70 | 2.64 | 0.10 2.49 −0.85 | 0.38 |
| Cu8 | 4.25 | −2.40 −3.19 1.44 | 0.09 |
| Zn17 | 4.29 | 1.59 −2.80 2.84 | 0.12 |
| Zn16 | 4.30 | −3.18 0.75 2.81 | 0.16 |
| Ag36 | 4.30 | −0.67 4.03 1.36 | 0.08 |
| Ag30 | 4.34 | 4.07 0.46 1.41 | 0.06 |
| Ag32 | 4.37 | −0.73 −1.07 −4.17 | 0.08 |
| Zn21 | 4.41 | 3.33 −0.59 −2.83 | 0.16 |
| Zn25 | 4.43 | −1.53 3.02 −2.86 | 0.13 |
| I66 | 4.78 | −1.57 −4.46 −0.70 | 0.03 |

VASP's levels round the last filled one were these, in eV.

```
 k-point     1 :       0.2300   -0.2300    0.2500
  band No.  band energies     occupation
    365       2.6315      2.00000
    366       2.6620      2.00000
    367       2.6823      2.00000
    368       2.7147      2.00000
    369       2.7378      2.00000
    370       2.8008      2.00000
    371       5.3436      0.00000
    372       5.6415      0.00000
    373       5.6658      0.00000
    374       5.6831      0.00000
    375       5.7358      0.00000
    376       5.7546      0.00000
```

The mean potential at the atoms differs from the perfect cell's so that +0.007 eV is added to each, and the perfect cell's highest filled level, 2.796 eV, is taken away. The shares are from VASP's projections on the atoms.

| Band | Level (eV) | Filling | Atoms spanned | Largest shares |
|---|---|---|---|---|
| 370 | 0.01 | 1.00 | 23.7 | Cu10 8%, Cu13 7%, Cu6 7% |
| 371 | 2.56 | 0.00 | 68.7 | Zn20 3%, Zn26 3%, Zn25 3% |

E_defect − E_perfect = −1658.1526 − (−1653.2323) = −4.920 eV.

With the second sampling of k the same atoms gave this.

```
   1 F= -.16580996E+04 E0= -.16580996E+04  d E =-.155826E-22
```

There the difference is −1658.0996 − (−1653.1845) = −4.915 eV. The error bar is √(0.005² + 0.001²), which is rounded to 0.01 eV.

Against the pure elements, with E_F = 0, E_f = −4.920 + (−3.274) − (−10.538) = 2.34 ± 0.01 eV. It becomes 2.34 + (−2.55) − (0.02) = −0.22 eV when fixed by the rival phases.

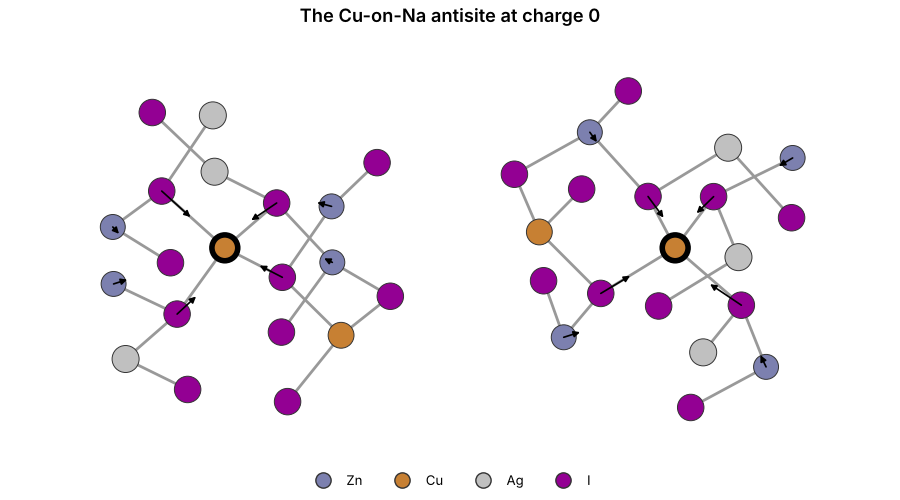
The relaxed atoms within 5.1 Å of the Cu-on-Na antisite at charge 0, in two views. The defect's own atom has a thick black ring. An arrow starts at an atom's new place and shows the move that brought it there, 3 times enlarged, where that is over 0.1 Å.

##### Charge −1

VASP printed this energy after each step of the relaxation, in eV, and then these last iterations.

```
   1 F= -.16516774E+04 E0= -.16516774E+04  d E =-.427532E-07  mag=     1.0000
   1 F= -.16524189E+04 E0= -.16524157E+04  d E =-.165242E+04  mag=     0.7389
   2 F= -.16527346E+04 E0= -.16527301E+04  d E =-.165273E+04  mag=     0.4700
   3 F= -.16527883E+04 E0= -.16527836E+04  d E =-.165279E+04  mag=     0.4577
   4 F= -.16528100E+04 E0= -.16528054E+04  d E =-.165281E+04  mag=     0.4635
   5 F= -.16528190E+04 E0= -.16528145E+04  d E =-.165282E+04  mag=     0.4786
   6 F= -.16528228E+04 E0= -.16528183E+04  d E =-.165282E+04  mag=     0.4909
   7 F= -.16528258E+04 E0= -.16528214E+04  d E =-.165283E+04  mag=     0.5067
   8 F= -.16528286E+04 E0= -.16528242E+04  d E =-.165283E+04  mag=     0.5111
   1 F= -.16528299E+04 E0= -.16528256E+04  d E =-.861459E-02  mag=     0.5383

       N       E                     dE             d eps       ncg     rms          rms(c)
...
DAV:   4    -0.165282888427E+04    0.83658E-02   -0.58369E-02  2160   0.882E-01    0.366E-01
DAV:   5    -0.165283061188E+04   -0.17276E-02   -0.29144E-02  2100   0.485E-01    0.521E-01
DAV:   6    -0.165283047682E+04    0.13506E-03   -0.32480E-03  1680   0.217E-01    0.354E-01
DAV:   7    -0.165283018113E+04    0.29569E-03   -0.81345E-04  1350   0.273E-01    0.178E-01
DAV:   8    -0.165283001885E+04    0.16228E-03   -0.29604E-03  2040   0.212E-01    0.285E-01
DAV:   9    -0.165282994815E+04    0.70704E-04   -0.36745E-04   975   0.929E-02
   1 F= -.16528299E+04 E0= -.16528256E+04  d E =-.861459E-02  mag=     0.5383

  free  energy   TOTEN  =     -1652.82994815 eV
  energy  without entropy=    -1652.82133356  energy(sigma->0) =    -1652.82564085
```

It started from the perfect crystal's positions, with the bonds round one or two ions bent to hold the extra charge, slightly shaken. In 10 steps F fell by 1.15 eV, E0 ended at −1652.8256 eV, and the largest force ended at 0.028 eV/Å. The cell's moment is 0.54 μB. The relaxation and the second sampling of k took 12 min of wall time on 60 CPU cores.

Its atoms are Na 1, Cu 2 to 14, Zn 15 to 26, Ag 27 to 36 and I 37 to 84. These are the relaxed atoms nearest to the defect, and any others that moved far or hold much spin, with the moments that VASP found in their spheres.

| Atom | From the defect (Å) | Offset x, y, z (Å) | Moved (Å) | Moment (μB) |
|---|---|---|---|---|
| Cu4 (the defect's) | 0.00 | 0.00 0.00 0.00 | 0.07 | 0.00 |
| I67 | 2.62 | 0.97 −1.43 −1.97 | 0.29 | 0.00 |
| I49 | 2.62 | 1.45 −0.25 2.17 | 0.38 | 0.00 |
| I70 | 2.63 | 0.10 2.49 −0.85 | 0.38 | 0.00 |
| I52 | 2.63 | −2.45 −0.69 0.69 | 0.34 | 0.00 |
| Cu8 | 4.25 | −2.40 −3.20 1.45 | 0.09 | 0.00 |
| Zn17 | 4.30 | 1.59 −2.81 2.83 | 0.12 | 0.01 |
| Ag36 | 4.30 | −0.68 4.02 1.36 | 0.07 | 0.00 |
| Zn16 | 4.32 | −3.20 0.71 2.81 | 0.13 | 0.01 |
| Ag30 | 4.33 | 4.07 0.46 1.40 | 0.06 | 0.00 |
| Ag32 | 4.38 | −0.73 −1.06 −4.18 | 0.06 | 0.00 |
| Zn21 | 4.41 | 3.32 −0.60 −2.83 | 0.16 | 0.01 |
| Zn25 | 4.43 | −1.53 3.01 −2.86 | 0.13 | 0.01 |
| I66 | 4.79 | −1.57 −4.47 −0.69 | 0.01 | 0.00 |

VASP's levels round the last filled one were these, in eV.

```
 spin component 1
 k-point     1 :       0.2300   -0.2300    0.2500
  band No.  band energies     occupation
    366       2.6627      1.00000
    367       2.6835      1.00000
    368       2.7176      1.00000
    369       2.7426      1.00000
    370       2.8021      1.00000
    371       5.3103      0.76875
    372       5.6007      0.00000
    373       5.6210      0.00000
    374       5.6401      0.00000
    375       5.6966      0.00000
    376       5.7126      0.00000
    377       5.8426      0.00000
 spin component 2
 k-point     1 :       0.2300   -0.2300    0.2500
  band No.  band energies     occupation
    365       2.6355      1.00000
    366       2.6647      1.00000
    367       2.6855      1.00000
    368       2.7202      1.00000
    369       2.7443      1.00000
    370       2.8040      1.00000
    371       5.3311      0.23125
    372       5.6238      0.00000
    373       5.6463      0.00000
    374       5.6636      0.00000
    375       5.7155      0.00000
    376       5.7302      0.00000
```

The mean potential at the atoms differs from the perfect cell's so that −0.004 eV is added to each, and the perfect cell's highest filled level, 2.796 eV, is taken away. The shares are from VASP's projections on the atoms.

| Spin | Band | Level (eV) | Filling | Atoms spanned | Largest shares |
|---|---|---|---|---|---|
| up | 371 | 2.51 | 0.77 | 67.1 | Zn20 4%, Zn26 3%, Zn25 3% |
| up | 372 | 2.80 | 0.00 | 32.9 | Zn17 9%, Zn21 6%, Zn25 6% |
| down | 370 | 0.00 | 1.00 | 23.8 | Cu10 8%, Cu6 7%, Cu13 7% |
| down | 371 | 2.53 | 0.23 | 68.3 | Zn20 3%, Zn26 3%, Zn25 3% |

The orbital that holds the electron, or part of it, spans 68.3 atoms and lies near the conduction band's edge, so the electron has gone to the band. From this start the defect doesn't localise that carrier, so this isn't counted as a charge state of its own. The carrier is taken as free, which leaves out any weaker binding.

##### Its transition levels

Only charge 0 counts as a state of its own, so no level is found.

#### The Cu-on-Zn antisite, on site Zn6

##### Charge 0

VASP printed this energy after each step of the relaxation, in eV, and then these last iterations.

```
   1 F= -.16536091E+04 E0= -.16536062E+04  d E =-.573212E-02  mag=     0.9995
   1 F= -.16537551E+04 E0= -.16537527E+04  d E =-.481757E-02  mag=    -1.0000
   1 F= -.16537638E+04 E0= -.16537616E+04  d E =-.455778E-02  mag=    -0.9999
   1 F= -.16537665E+04 E0= -.16537644E+04  d E =-.424846E-02  mag=    -1.0000

       N       E                     dE             d eps       ncg     rms          rms(c)
...
DAV:   6    -0.165376800755E+04    0.71420E-02   -0.11672E-01  2385   0.304E+00    0.576E-01
DAV:   7    -0.165376804798E+04   -0.40439E-04   -0.31176E-02  2310   0.146E+00    0.436E-01
DAV:   8    -0.165376732790E+04    0.72008E-03   -0.10841E-02  2160   0.100E+00    0.323E-01
DAV:   9    -0.165376684545E+04    0.48245E-03   -0.45198E-03  1785   0.639E-01    0.191E-01
DAV:  10    -0.165376653362E+04    0.31183E-03   -0.21765E-03  1905   0.447E-01    0.976E-02
DAV:  11    -0.165376649769E+04    0.35929E-04   -0.11117E-03  1575   0.224E-01
   1 F= -.16537665E+04 E0= -.16537644E+04  d E =-.424846E-02  mag=    -1.0000

  free  energy   TOTEN  =     -1653.76649769 eV
  energy  without entropy=    -1653.76224923  energy(sigma->0) =    -1653.76437346
```

It started from PET-MAD's structure, with the bonds round one or two ions bent to hold the extra charge, slightly shaken. In 4 steps F fell by 0.16 eV, E0 ended at −1653.7644 eV, and the largest force ended at 0.033 eV/Å. The cell's moment is −1.00 μB. The relaxation and the second sampling of k took 20 min of wall time on 60 CPU cores.

Its atoms are Na 1 to 2, Cu 3 to 15, Zn 16 to 26, Ag 27 to 36 and I 37 to 84. These are the relaxed atoms nearest to the defect, and any others that moved far or hold much spin, with the moments that VASP found in their spheres.

| Atom | From the defect (Å) | Offset x, y, z (Å) | Moved (Å) | Moment (μB) |
|---|---|---|---|---|
| Cu8 (the defect's) | 0.00 | 0.00 0.00 0.00 | 0.03 | −0.17 |
| I47 | 2.60 | −2.40 −0.82 0.55 | 0.03 | −0.03 |
| I66 | 2.60 | 1.59 −0.13 2.05 | 0.08 | −0.05 |
| I72 | 2.60 | 0.90 −1.46 −1.96 | 0.04 | −0.04 |
| I41 | 2.61 | −0.10 2.54 −0.59 | 0.01 | −0.03 |
| Cu7 | 4.22 | −1.57 2.88 −2.66 | 0.04 | −0.06 |
| Ag33 | 4.24 | 1.60 −2.86 2.69 | 0.08 | −0.01 |
| Cu4 | 4.29 | −4.06 −0.32 −1.36 | 0.07 | −0.08 |
| Ag29 | 4.30 | −3.25 0.70 2.72 | 0.05 | 0.00 |
| Cu5 | 4.30 | 3.26 −0.74 −2.71 | 0.02 | −0.05 |
| Cu10 | 4.32 | 0.89 −3.98 −1.43 | 0.05 | −0.05 |
| Ag32 | 4.33 | 2.42 3.29 −1.46 | 0.05 | 0.00 |
| Cu9 | 4.40 | 0.77 1.00 4.21 | 0.04 | −0.06 |
| I59 | 4.86 | −0.71 1.36 −4.62 | 0.00 | −0.01 |

VASP's levels round the last filled one were these, in eV.

```
 spin component 1
 k-point     1 :       0.2300   -0.2300    0.2500
  band No.  band energies     occupation
    362       2.6013      1.00000
    363       2.6067      1.00000
    364       2.6298      1.00000
    365       2.6747      1.00000
    366       2.8017      0.99946
    367       2.8281      0.91985
    368       2.8678      0.08069
    369       5.4071      0.00000
    370       5.6890      0.00000
    371       5.7389      0.00000
    372       5.7466      0.00000
    373       5.7819      0.00000
 spin component 2
 k-point     1 :       0.2300   -0.2300    0.2500
  band No.  band energies     occupation
    363       2.5760      1.00000
    364       2.5926      1.00000
    365       2.6120      1.00000
    366       2.6898      1.00000
    367       2.7524      1.00000
    368       2.7813      1.00000
    369       5.4044      0.00000
    370       5.6867      0.00000
    371       5.7361      0.00000
    372       5.7443      0.00000
    373       5.7793      0.00000
    374       5.8542      0.00000
```

The mean potential at the atoms differs from the perfect cell's so that +0.013 eV is added to each, and the perfect cell's highest filled level, 2.796 eV, is taken away. The shares are from VASP's projections on the atoms.

| Spin | Band | Level (eV) | Filling | Atoms spanned | Largest shares |
|---|---|---|---|---|---|
| up | 367 | 0.04 | 0.92 | 17 | Cu8 15%, Cu10 11%, Cu7 8% |
| up | 368 | 0.08 | 0.08 | 13.6 | Cu8 20%, Cu4 9%, Cu9 8% |
| down | 368 | 0.00 | 1.00 | 21.9 | Cu10 10%, Cu8 10%, Cu14 7% |
| down | 369 | 2.62 | 0.00 | 63.1 | Zn26 5%, Zn16 3%, Zn20 3% |

The orbital that holds the hole, or part of it, spans 13.6 atoms and lies near the valence band's edge, so the hole has gone to the band. From this start the defect doesn't localise that carrier, so this isn't counted as a charge state of its own. The carrier is taken as free, which leaves out any weaker binding.

##### Charge −1

VASP printed this energy after each step of the relaxation, in eV, and then these last iterations.

```
   1 F= -.16507052E+04 E0= -.16507052E+04  d E =-.821596E-29
   1 F= -.16507669E+04 E0= -.16507669E+04  d E =-.165077E+04
   2 F= -.16507798E+04 E0= -.16507798E+04  d E =-.165078E+04
   3 F= -.16507919E+04 E0= -.16507919E+04  d E =-.165079E+04
   4 F= -.16507954E+04 E0= -.16507954E+04  d E =-.165080E+04
   5 F= -.16507967E+04 E0= -.16507967E+04  d E =-.165080E+04
   6 F= -.16507949E+04 E0= -.16507949E+04  d E =-.165079E+04
   7 F= -.16507978E+04 E0= -.16507978E+04  d E =-.165080E+04
   1 F= -.16507980E+04 E0= -.16507980E+04  d E =-.140264E-15

       N       E                     dE             d eps       ncg     rms          rms(c)
...
DAV:   4    -0.165079670588E+04    0.98576E-03   -0.65884E-02  1140   0.120E+00    0.312E-01
DAV:   5    -0.165079808341E+04   -0.13775E-02   -0.21543E-02  1095   0.910E-01    0.466E-01
DAV:   6    -0.165079811540E+04   -0.31986E-04   -0.25418E-03   915   0.264E-01    0.351E-01
DAV:   7    -0.165079793698E+04    0.17841E-03   -0.54799E-04   555   0.168E-01    0.164E-01
DAV:   8    -0.165079801751E+04   -0.80527E-04   -0.21920E-03  1005   0.202E-01    0.155E-01
DAV:   9    -0.165079796361E+04    0.53901E-04   -0.18999E-04   435   0.889E-02
   1 F= -.16507980E+04 E0= -.16507980E+04  d E =-.140264E-15

  free  energy   TOTEN  =     -1650.79796361 eV
  energy  without entropy=    -1650.79796361  energy(sigma->0) =    -1650.79796361
```

At this charge every ion could keep its nominal one. It started from the perfect crystal's positions, slightly shaken. In 9 steps F fell by 0.09 eV, E0 ended at −1650.7980 eV, and the largest force ended at 0.024 eV/Å. Its electrons are even in number, and this run had no unpaired spins. The relaxation and the second sampling of k took 8 min of wall time on 60 CPU cores.

Its atoms are Na 1 to 2, Cu 3 to 15, Zn 16 to 26, Ag 27 to 36 and I 37 to 84. These are the relaxed atoms nearest to the defect, and any others that moved far.

| Atom | From the defect (Å) | Offset x, y, z (Å) | Moved (Å) |
|---|---|---|---|
| Cu8 (the defect's) | 0.00 | 0.00 0.00 0.00 | 0.03 |
| I47 | 2.59 | −2.39 −0.87 0.52 | 0.03 |
| I41 | 2.60 | −0.12 2.52 −0.60 | 0.05 |
| I66 | 2.61 | 1.66 −0.14 2.02 | 0.07 |
| I72 | 2.61 | 0.87 −1.49 −1.97 | 0.05 |
| Ag33 | 4.20 | 1.63 −2.84 2.63 | 0.12 |
| Ag29 | 4.21 | −3.19 0.66 2.68 | 0.10 |
| Cu7 | 4.22 | −1.58 2.85 −2.67 | 0.03 |
| Cu5 | 4.27 | 3.21 −0.78 −2.70 | 0.09 |
| Cu4 | 4.28 | −4.03 −0.34 −1.38 | 0.08 |
| Ag32 | 4.28 | 2.37 3.24 −1.49 | 0.12 |
| Cu9 | 4.34 | 0.80 0.98 4.15 | 0.07 |
| Cu10 | 4.36 | 0.91 −4.01 −1.46 | 0.04 |
| I59 | 4.88 | −0.70 1.34 −4.64 | 0.01 |

VASP's levels round the last filled one were these, in eV.

```
 k-point     1 :       0.2300   -0.2300    0.2500
  band No.  band energies     occupation
    363       2.7449      2.00000
    364       2.8154      2.00000
    365       2.8611      2.00000
    366       3.1231      2.00000
    367       3.1491      2.00000
    368       3.1819      2.00000
    369       5.3886      0.00000
    370       5.6504      0.00000
    371       5.7239      0.00000
    372       5.7314      0.00000
    373       5.7687      0.00000
    374       5.8384      0.00000
```

The mean potential at the atoms differs from the perfect cell's so that −0.007 eV is added to each, and the perfect cell's highest filled level, 2.796 eV, is taken away. The shares are from VASP's projections on the atoms.

| Band | Level (eV) | Filling | Atoms spanned | Largest shares |
|---|---|---|---|---|
| 366 | 0.32 | 1.00 | 4.6 | Cu8 44%, Cu4 6%, Cu10 6% |
| 367 | 0.35 | 1.00 | 4.3 | Cu8 46%, Cu5 6%, Cu4 6% |
| 368 | 0.38 | 1.00 | 3.8 | Cu8 49%, I72 6%, Cu9 5% |
| 369 | 2.59 | 0.00 | 58.9 | Zn26 6%, Zn23 3% |

VASP's potentials at the atoms were these, in eV.

```
       1 -51.0988       2 -51.1487       3 -72.2475       4 -72.0236       5 -72.0172
       6 -72.2579       7 -72.0405       8 -71.6024       9 -72.0143      10 -72.0187
      11 -72.2560      12 -72.2496      13 -72.2057      14 -72.2603      15 -72.2606
      16 -41.9450      17 -41.9378      18 -41.9575      19 -41.9463      20 -41.9448
      21 -41.9287      22 -41.9516      23 -41.9558      24 -41.9414      25 -41.9416
      26 -42.0486      27 -80.0070      28 -80.0164      29 -79.7776      30 -79.9705
      31 -79.9589      32 -79.7739      33 -79.8018      34 -80.0130      35 -79.9439
      36 -79.9697      37 -98.0833      38 -97.8504      39 -97.9958      40 -97.9727
      41 -97.3860      42 -98.0739      43 -97.7560      44 -97.9501      45 -97.9878
      46 -97.7689      47 -97.3527      48 -98.0690      49 -97.7588      50 -98.0094
      51 -97.9693      52 -97.7473      53 -98.0203      54 -97.9711      55 -98.0121
      56 -97.9147      57 -97.8799      58 -98.0537      59 -97.9335      60 -97.8870
      61 -97.9830      62 -97.9202      63 -97.9364      64 -97.9197      65 -98.0384
      66 -97.4135      67 -97.6601      68 -98.0301      69 -97.9859      70 -97.7283
      71 -98.0326      72 -97.3810      73 -97.7172      74 -97.9944      75 -97.8882
      76 -97.8222      77 -97.9053      78 -97.8739      79 -98.0463      80 -97.8970
      81 -97.9163      82 -97.9612      83 -97.9996      84 -97.9565
```

The point-charge model gives +0.224 eV for the images. Beyond 6.83 Å the 43 far atoms' potentials differ from the model's by −0.015 V, with a scatter of 0.012 V. So E_corr = 0.224 − (−1)(−0.015) = +0.209 eV.

E_defect − E_perfect = −1650.7980 − (−1653.2323) = 2.434 eV.

With the second sampling of k the same atoms gave this.

```
   1 F= -.16507500E+04 E0= -.16507500E+04  d E =-.119522E-31
```

There the difference is −1650.7500 − (−1653.1845) = 2.434 eV. The error bar is √(0.000² + 0.012² + 0.001²), which is rounded to 0.01 eV.

Against the pure elements, with E_F = 0, E_f = 2.434 + (0.209) + (−8.558) − (−10.538) + (−1)(2.133) = 2.49 ± 0.01 eV. It becomes 2.49 + (−1.19) − (0.02) = 1.29 eV when fixed by the rival phases.

##### Its transition levels

Only charge −1 counts as a state of its own, so no level is found.

#### The Cu-on-Ag antisite, on site Ag1

##### Charge 0

VASP printed this energy after each step of the relaxation, in eV, and then these last iterations.

```
   1 F= -.16425225E+04 E0= -.16425225E+04  d E =-.135534E-29
   1 F= -.16425608E+04 E0= -.16425608E+04  d E =-.164256E+04
   2 F= -.16425705E+04 E0= -.16425705E+04  d E =-.164257E+04
   3 F= -.16425746E+04 E0= -.16425746E+04  d E =-.164257E+04
   4 F= -.16425767E+04 E0= -.16425767E+04  d E =-.164258E+04
   5 F= -.16425796E+04 E0= -.16425796E+04  d E =-.164258E+04
   6 F= -.16425812E+04 E0= -.16425812E+04  d E =-.164258E+04
   1 F= -.16425817E+04 E0= -.16425817E+04  d E =-.342160E-28

       N       E                     dE             d eps       ncg     rms          rms(c)
DAV:   1    -0.164262258108E+04   -0.16426E+04   -0.50931E+00   945   0.465E+00    0.300E+00
DAV:   2    -0.164259264826E+04    0.29933E-01   -0.28333E-01  1035   0.212E+00    0.939E-01
DAV:   3    -0.164258185227E+04    0.10796E-01   -0.48311E-02  1005   0.662E-01    0.634E-01
DAV:   4    -0.164258069325E+04    0.11590E-02   -0.30896E-02  1095   0.661E-01    0.230E-01
DAV:   5    -0.164258179634E+04   -0.11031E-02   -0.12273E-02  1080   0.420E-01    0.358E-01
DAV:   6    -0.164258172880E+04    0.67540E-04   -0.12738E-03   750   0.198E-01
   1 F= -.16425817E+04 E0= -.16425817E+04  d E =-.342160E-28

  free  energy   TOTEN  =     -1642.58172880 eV
  energy  without entropy=    -1642.58172880  energy(sigma->0) =    -1642.58172880
```

At this charge every ion could keep its nominal one. It started from PET-MAD's structure, slightly shaken. In 8 steps F fell by 0.06 eV, E0 ended at −1642.5817 eV, and the largest force ended at 0.021 eV/Å. Its electrons are even in number, and this run had no unpaired spins. The relaxation and the second sampling of k took 7 min of wall time on 60 CPU cores.

Its atoms are Na 1 to 2, Cu 3 to 15, Zn 16 to 27, Ag 28 to 36 and I 37 to 84. These are the relaxed atoms nearest to the defect, and any others that moved far.

| Atom | From the defect (Å) | Offset x, y, z (Å) | Moved (Å) |
|---|---|---|---|
| Cu4 (the defect's) | 0.00 | 0.00 0.00 0.00 | 0.03 |
| I40 | 2.60 | 0.00 2.52 −0.66 | 0.18 |
| I43 | 2.61 | 1.72 −0.52 1.89 | 0.22 |
| I54 | 2.61 | 0.84 −1.48 −1.98 | 0.18 |
| I65 | 2.62 | −2.39 −0.70 0.81 | 0.21 |
| Cu12 | 4.21 | 0.79 −3.96 −1.19 | 0.10 |
| Zn25 | 4.22 | −0.84 −1.14 −3.97 | 0.01 |
| Cu14 | 4.23 | −4.03 −0.41 −1.19 | 0.05 |
| Cu7 | 4.25 | 2.41 3.25 −1.28 | 0.07 |
| Zn16 | 4.32 | 4.11 0.36 1.28 | 0.07 |
| Zn27 | 4.34 | −2.44 −3.26 1.49 | 0.07 |
| Zn20 | 4.37 | −0.82 4.09 1.31 | 0.07 |
| Na2 | 4.42 | 0.75 1.02 4.24 | 0.07 |
| I77 | 4.79 | −0.82 1.43 −4.50 | 0.02 |

VASP's levels round the last filled one were these, in eV.

```
 k-point     1 :       0.2300   -0.2300    0.2500
  band No.  band energies     occupation
    363       2.6184      2.00000
    364       2.6383      2.00000
    365       2.6595      2.00000
    366       2.6873      2.00000
    367       2.7212      2.00000
    368       2.7859      2.00000
    369       5.3559      0.00000
    370       5.6475      0.00000
    371       5.6946      0.00000
    372       5.7105      0.00000
    373       5.7257      0.00000
    374       5.7530      0.00000
```

The mean potential at the atoms differs from the perfect cell's so that +0.029 eV is added to each, and the perfect cell's highest filled level, 2.796 eV, is taken away. The shares are from VASP's projections on the atoms.

| Band | Level (eV) | Filling | Atoms spanned | Largest shares |
|---|---|---|---|---|
| 368 | 0.02 | 1.00 | 22.7 | Cu4 7%, Cu12 7%, Cu7 7% |
| 369 | 2.59 | 0.00 | 67.9 | Zn27 4%, Zn21 3% |

E_defect − E_perfect = −1642.5817 − (−1653.2323) = 10.651 eV.

With the second sampling of k the same atoms gave this.

```
   1 F= -.16425342E+04 E0= -.16425342E+04  d E =-.350927E-36
```

There the difference is −1642.5342 − (−1653.1845) = 10.650 eV. The error bar is √(0.000² + 0.001²), which is rounded to 0.01 eV.

Against the pure elements, with E_F = 0, E_f = 10.651 − (−10.538) + (−21.045) = 0.14 ± 0.01 eV. It becomes 0.14 − (0.02) + (−0.10) = 0.02 eV when fixed by the rival phases.

##### Its transition levels

Only charge 0 counts as a state of its own, so no level is found.

#### The Ag vacancy, on site Ag1

##### Charge 0

VASP printed this energy after each step of the relaxation, in eV, and then these last iterations.

```
   1 F= -.16315690E+04 E0= -.16315688E+04  d E =-.378958E-03  mag=     0.9985
   1 F= -.16317081E+04 E0= -.16317080E+04  d E =-.163171E+04  mag=    -0.9808
   2 F= -.16317194E+04 E0= -.16317192E+04  d E =-.163172E+04  mag=    -1.0118
   3 F= -.16317234E+04 E0= -.16317232E+04  d E =-.163172E+04  mag=    -0.9948
   4 F= -.16317249E+04 E0= -.16317247E+04  d E =-.163172E+04  mag=    -1.0012
   5 F= -.16317269E+04 E0= -.16317267E+04  d E =-.163173E+04  mag=    -1.0063
   6 F= -.16317267E+04 E0= -.16317266E+04  d E =-.163173E+04  mag=    -0.9986
   7 F= -.16317284E+04 E0= -.16317283E+04  d E =-.163173E+04  mag=    -1.0004
   1 F= -.16317284E+04 E0= -.16317282E+04  d E =-.266707E-03  mag=    -1.0000

       N       E                     dE             d eps       ncg     rms          rms(c)
...
DAV:   5    -0.163173283221E+04   -0.30861E-02   -0.82900E-02  2295   0.301E+00    0.794E-01
DAV:   6    -0.163172894057E+04    0.38916E-02   -0.38725E-02  2505   0.184E+00    0.388E-01
DAV:   7    -0.163172877739E+04    0.16318E-03   -0.18110E-02  2235   0.123E+00    0.253E-01
DAV:   8    -0.163172864350E+04    0.13389E-03   -0.39206E-03  1980   0.544E-01    0.186E-01
DAV:   9    -0.163172846765E+04    0.17585E-03   -0.12734E-03  1230   0.419E-01    0.127E-01
DAV:  10    -0.163172836172E+04    0.10593E-03   -0.80820E-04  1125   0.310E-01
   1 F= -.16317284E+04 E0= -.16317282E+04  d E =-.266707E-03  mag=    -1.0000

  free  energy   TOTEN  =     -1631.72836172 eV
  energy  without entropy=    -1631.72809501  energy(sigma->0) =    -1631.72822837
```

It started from PET-MAD's structure, with the bonds round one or two ions bent to hold the extra charge, slightly shaken. In 9 steps F fell by 0.16 eV, E0 ended at −1631.7282 eV, and the largest force ended at 0.030 eV/Å. The cell's moment is −1.00 μB. The relaxation and the second sampling of k took 9 min of wall time on 60 CPU cores.

Its atoms are Na 1 to 2, Cu 3 to 14, Zn 15 to 26, Ag 27 to 35 and I 36 to 83. These are the relaxed atoms nearest to the defect, and any others that moved far or hold much spin, with the moments that VASP found in their spheres.

| Atom | From the defect (Å) | Offset x, y, z (Å) | Moved (Å) | Moment (μB) |
|---|---|---|---|---|
| I42 | 2.55 | 1.74 −0.49 1.80 | 0.27 | 0.00 |
| I53 | 2.60 | 0.82 −1.48 −1.97 | 0.22 | −0.02 |
| I64 | 2.60 | −2.38 −0.69 0.78 | 0.21 | −0.01 |
| I39 | 2.61 | 0.05 2.53 −0.65 | 0.20 | −0.02 |
| Zn24 | 4.19 | −0.78 −1.16 −3.94 | 0.08 | 0.00 |
| Cu11 | 4.20 | 0.79 −3.93 −1.25 | 0.11 | −0.08 |
| Cu13 | 4.21 | −4.02 −0.44 −1.17 | 0.07 | −0.06 |
| Cu6 | 4.26 | 2.42 3.26 −1.29 | 0.08 | −0.08 |
| Zn26 | 4.27 | −2.47 −3.15 1.47 | 0.15 | 0.00 |
| Zn15 | 4.31 | 4.09 0.36 1.33 | 0.11 | 0.00 |
| Zn19 | 4.32 | −0.76 4.07 1.24 | 0.14 | 0.00 |
| Na2 | 4.33 | 0.80 0.98 4.14 | 0.16 | 0.00 |
| I76 | 4.82 | −0.81 1.42 −4.53 | 0.03 | 0.00 |
| I82 | 4.90 | −3.20 −1.93 −3.18 | 0.03 | −0.01 |

VASP's levels round the last filled one were these, in eV.

```
 spin component 1
 k-point     1 :       0.2300   -0.2300    0.2500
  band No.  band energies     occupation
    357       2.4310      1.00000
    358       2.4455      1.00000
    359       2.4769      1.00000
    360       2.5059      1.00000
    361       2.5260      1.00000
    362       2.5514      0.99690
    363       2.6288      0.00310
    364       5.2990      0.00000
    365       5.5722      0.00000
    366       5.6214      0.00000
    367       5.6593      0.00000
    368       5.6877      0.00000
 spin component 2
 k-point     1 :       0.2300   -0.2300    0.2500
  band No.  band energies     occupation
    358       2.3959      1.00000
    359       2.4137      1.00000
    360       2.4358      1.00000
    361       2.4786      1.00000
    362       2.5090      1.00000
    363       2.5244      1.00000
    364       5.2954      0.00000
    365       5.5683      0.00000
    366       5.6179      0.00000
    367       5.6554      0.00000
    368       5.6837      0.00000
    369       5.7156      0.00000
```

The mean potential at the atoms differs from the perfect cell's so that +0.109 eV is added to each, and the perfect cell's highest filled level, 2.796 eV, is taken away. The shares are from VASP's projections on the atoms.

| Spin | Band | Level (eV) | Filling | Atoms spanned | Largest shares |
|---|---|---|---|---|---|
| up | 362 | −0.14 | 1.00 | 26.3 | Cu6 9%, Cu11 7%, Cu14 6% |
| up | 363 | −0.06 | 0.00 | 22.2 | Cu11 9%, Cu6 8%, Cu3 7% |
| down | 363 | −0.16 | 1.00 | 27.8 | Cu14 8%, Cu6 7%, Cu8 7% |
| down | 364 | 2.61 | 0.00 | 59 | Zn20 6%, Zn16 3%, Zn21 3% |

The orbital that holds the hole, or part of it, spans 22.2 atoms and lies near the valence band's edge, so the hole has gone to the band. From this start the defect doesn't localise that carrier, so this isn't counted as a charge state of its own. The carrier is taken as free, which leaves out any weaker binding.

##### Charge −1

VASP printed this energy after each step of the relaxation, in eV, and then these last iterations.

```
   1 F= -.16288213E+04 E0= -.16288213E+04  d E =-.133229E-30
   1 F= -.16289916E+04 E0= -.16289916E+04  d E =-.162899E+04
   2 F= -.16290339E+04 E0= -.16290339E+04  d E =-.162903E+04
   3 F= -.16290459E+04 E0= -.16290459E+04  d E =-.162905E+04
   4 F= -.16290509E+04 E0= -.16290509E+04  d E =-.162905E+04
   5 F= -.16290507E+04 E0= -.16290507E+04  d E =-.162905E+04
   6 F= -.16290540E+04 E0= -.16290540E+04  d E =-.162905E+04
   7 F= -.16290514E+04 E0= -.16290514E+04  d E =-.162905E+04
   8 F= -.16290550E+04 E0= -.16290550E+04  d E =-.162906E+04
   9 F= -.16290537E+04 E0= -.16290537E+04  d E =-.162905E+04
   1 F= -.16290561E+04 E0= -.16290561E+04  d E =-.150565E-24
   1 F= -.16290346E+04 E0= -.16290346E+04  d E =-.418314E-25
   1 F= -.16290538E+04 E0= -.16290538E+04  d E =-.152802E-24

       N       E                     dE             d eps       ncg     rms          rms(c)
...
DAV:   6    -0.162906241676E+04    0.24252E-02   -0.78435E-02  1048   0.180E+00    0.180E+00
DAV:   7    -0.162905841349E+04    0.40033E-02   -0.13244E-02   992   0.490E-01    0.128E+00
DAV:   8    -0.162905471641E+04    0.36971E-02   -0.40673E-02  1128   0.122E+00    0.813E-01
DAV:   9    -0.162905424865E+04    0.46776E-03   -0.84993E-03  1032   0.691E-01    0.804E-01
DAV:  10    -0.162905386853E+04    0.38012E-03   -0.31422E-03   968   0.181E-01    0.533E-01
DAV:  11    -0.162905382573E+04    0.42802E-04   -0.71055E-04   576   0.178E-01
   1 F= -.16290538E+04 E0= -.16290538E+04  d E =-.152802E-24

  free  energy   TOTEN  =     -1629.05382573 eV
  energy  without entropy=    -1629.05382573  energy(sigma->0) =    -1629.05382573
```

At this charge every ion could keep its nominal one. It started from the perfect crystal's positions, slightly shaken. In 13 steps F fell by 0.23 eV, E0 ended at −1629.0538 eV, and the largest force ended at 0.060 eV/Å. Its electrons are even in number, and this run had no unpaired spins. The relaxation and the second sampling of k took 40 min of wall time on 16 CPU cores.

Its atoms are Na 1 to 2, Cu 3 to 14, Zn 15 to 26, Ag 27 to 35 and I 36 to 83. These are the relaxed atoms nearest to the defect, and any others that moved far.

| Atom | From the defect (Å) | Offset x, y, z (Å) | Moved (Å) |
|---|---|---|---|
| I42 | 2.57 | 1.75 −0.50 1.82 | 0.25 |
| I64 | 2.59 | −2.37 −0.69 0.77 | 0.22 |
| I53 | 2.61 | 0.85 −1.49 −1.96 | 0.21 |
| I39 | 2.61 | 0.04 2.53 −0.65 | 0.20 |
| Zn24 | 4.16 | −0.76 −1.18 −3.92 | 0.12 |
| Cu13 | 4.21 | −4.02 −0.43 −1.17 | 0.07 |
| Cu11 | 4.22 | 0.79 −3.96 −1.24 | 0.09 |
| Zn26 | 4.26 | −2.46 −3.17 1.43 | 0.15 |
| Cu6 | 4.28 | 2.42 3.29 −1.29 | 0.06 |
| Zn15 | 4.31 | 4.08 0.37 1.32 | 0.11 |
| Zn19 | 4.32 | −0.76 4.07 1.22 | 0.14 |
| Na2 | 4.33 | 0.80 1.01 4.13 | 0.16 |
| I76 | 4.82 | −0.80 1.40 −4.54 | 0.04 |
| I82 | 4.90 | −3.19 −1.93 −3.17 | 0.02 |

VASP's levels round the last filled one were these, in eV.

```
 k-point     1 :       0.2300   -0.2300    0.2500
  band No.  band energies     occupation
    358       2.5693      2.00000
    359       2.5858      2.00000
    360       2.6098      2.00000
    361       2.6371      2.00000
    362       2.6673      2.00000
    363       2.7274      2.00000
    364       5.2943      0.00000
    365       5.5712      0.00000
    366       5.6165      0.00000
    367       5.6539      0.00000
    368       5.6850      0.00000
    369       5.7217      0.00000
```

The mean potential at the atoms differs from the perfect cell's so that +0.077 eV is added to each, and the perfect cell's highest filled level, 2.796 eV, is taken away. The shares are from VASP's projections on the atoms.

| Band | Level (eV) | Filling | Atoms spanned | Largest shares |
|---|---|---|---|---|
| 363 | 0.01 | 1.00 | 15.5 | Cu11 14%, Cu6 12%, Cu3 11% |
| 364 | 2.58 | 0.00 | 59.9 | Zn20 6%, Zn16 3%, Zn21 3% |

VASP's potentials at the atoms were these, in eV.

```
       1 -51.2587       2 -51.0702       3 -72.2731       4 -72.2999       5 -72.3462
       6 -72.1336       7 -72.3255       8 -72.2844       9 -72.3076      10 -72.2810
      11 -72.1325      12 -72.3697      13 -72.1439      14 -72.2949      15 -41.8272
      16 -42.0633      17 -42.0517      18 -42.0932      19 -41.8612      20 -42.1203
      21 -42.0710      22 -42.0350      23 -42.0543      24 -41.8396      25 -42.0622
      26 -41.8774      27 -80.0812      28 -80.0395      29 -80.0301      30 -80.0341
      31 -80.1157      32 -80.0509      33 -80.0660      34 -80.0587      35 -80.0414
      36 -97.9898      37 -97.9675      38 -98.1192      39 -97.4422      40 -98.1184
      41 -98.0219      42 -97.1545      43 -97.9969      44 -98.0887      45 -97.7339
      46 -98.0622      47 -97.9577      48 -97.8226      49 -98.1093      50 -97.9859
      51 -97.9091      52 -98.1037      53 -97.4200      54 -98.0968      55 -98.0112
      56 -97.9949      57 -98.0703      58 -98.0939      59 -97.9663      60 -98.1571
      61 -98.0132      62 -98.0074      63 -98.0698      64 -97.4764      65 -98.1185
      66 -97.8726      67 -98.0783      68 -98.0873      69 -97.8617      70 -97.9881
      71 -98.1430      72 -97.8418      73 -98.0871      74 -98.0784      75 -97.8737
      76 -97.9576      77 -98.0900      78 -98.1421      79 -98.0304      80 -97.9994
      81 -98.1325      82 -97.9253      83 -98.0507
```

The point-charge model gives +0.224 eV for the images. Beyond 6.83 Å the 44 far atoms' potentials differ from the model's by +0.071 V, with a scatter of 0.014 V. So E_corr = 0.224 − (−1)(0.071) = +0.296 eV.

E_defect − E_perfect = −1629.0538 − (−1653.2323) = 24.178 eV.

With the second sampling of k the same atoms gave this.

```
   1 F= -.16290066E+04 E0= -.16290066E+04  d E =-.212956E-21
```

There the difference is −1629.0066 − (−1653.1845) = 24.178 eV. The error bar is √(0.001² + 0.014² + 0.005²), which is rounded to 0.02 eV.

Against the pure elements, with E_F = 0, E_f = 24.178 + (0.296) + (−21.045) + (−1)(2.133) = 1.30 ± 0.02 eV. It becomes 1.30 + (−0.10) = 1.19 eV when fixed by the rival phases.

##### Its transition levels

Only charge −1 counts as a state of its own, so no level is found.

#### The Ag interstitial, from void 8

##### Charge +1

VASP printed this energy after each step of the relaxation, in eV, and then these last iterations.

```
   1 F= -.16769522E+04 E0= -.16769522E+04  d E =-.949192E-17
   1 F= -.16770252E+04 E0= -.16770252E+04  d E =-.167703E+04
   2 F= -.16770406E+04 E0= -.16770406E+04  d E =-.167704E+04
   3 F= -.16770493E+04 E0= -.16770493E+04  d E =-.167705E+04
   4 F= -.16770500E+04 E0= -.16770500E+04  d E =-.167705E+04
   5 F= -.16770578E+04 E0= -.16770578E+04  d E =-.167706E+04
   6 F= -.16770577E+04 E0= -.16770577E+04  d E =-.167706E+04
   7 F= -.16770607E+04 E0= -.16770607E+04  d E =-.167706E+04
   8 F= -.16770582E+04 E0= -.16770582E+04  d E =-.167706E+04
   9 F= -.16770615E+04 E0= -.16770615E+04  d E =-.167706E+04
   1 F= -.16770607E+04 E0= -.16770607E+04  d E =-.108225E-12

       N       E                     dE             d eps       ncg     rms          rms(c)
...
DAV:   3    -0.167706246349E+04    0.34740E-01   -0.15175E-01  1095   0.177E+00    0.103E+00
DAV:   4    -0.167705902971E+04    0.34338E-02   -0.97877E-02  1230   0.179E+00    0.421E-01
DAV:   5    -0.167706112105E+04   -0.20913E-02   -0.35906E-02  1215   0.115E+00    0.570E-01
DAV:   6    -0.167706096514E+04    0.15591E-03   -0.33101E-03  1110   0.395E-01    0.409E-01
DAV:   7    -0.167706072500E+04    0.24014E-03   -0.10944E-03   750   0.166E-01    0.190E-01
DAV:   8    -0.167706068133E+04    0.43667E-04   -0.13417E-03   765   0.200E-01
   1 F= -.16770607E+04 E0= -.16770607E+04  d E =-.108225E-12

  free  energy   TOTEN  =     -1677.06068133 eV
  energy  without entropy=    -1677.06068133  energy(sigma->0) =    -1677.06068133
```

At this charge every ion could keep its nominal one. It started from PET-MAD's structure, slightly shaken. In 11 steps F fell by 0.11 eV, E0 ended at −1677.0607 eV, and the largest force ended at 0.024 eV/Å. Its electrons are even in number, and this run had no unpaired spins. The relaxation and the second sampling of k took 5 min of wall time on 60 CPU cores.

Its atoms are Na 1 to 2, Cu 3 to 14, Zn 15 to 26, Ag 27 to 37 and I 38 to 85. These are the relaxed atoms nearest to the defect, and any others that moved far.

| Atom | From the defect (Å) | Offset x, y, z (Å) | Moved (Å) |
|---|---|---|---|
| Ag37 (the defect's) | 0.00 | 0.00 0.00 0.00 |  |
| I77 | 2.79 | 1.38 −0.56 2.35 | 0.34 |
| I64 | 2.80 | −0.05 2.65 −0.90 | 0.24 |
| I66 | 2.81 | 0.68 −1.61 −2.20 | 0.26 |
| I63 | 2.82 | −2.66 −0.76 0.56 | 0.24 |
| Na2 | 4.35 | 4.11 0.33 1.40 | 0.25 |
| Zn26 | 4.41 | 0.69 −4.15 −1.34 | 0.08 |
| Ag33 | 4.42 | −1.07 4.05 1.41 | 0.16 |
| Cu9 | 4.46 | −1.79 2.86 −2.91 | 0.10 |
| Ag27 | 4.49 | 3.30 −0.72 −2.95 | 0.21 |
| Zn19 | 4.50 | 2.43 3.42 −1.61 | 0.17 |
| Cu13 | 4.50 | −0.99 −1.18 −4.23 | 0.16 |
| Zn21 | 4.50 | −4.18 −0.37 −1.62 | 0.09 |
| Zn22 | 4.52 | 0.55 1.02 4.37 | 0.16 |

VASP's levels round the last filled one were these, in eV.

```
 k-point     1 :       0.2300   -0.2300    0.2500
  band No.  band energies     occupation
    368       2.7255      2.00000
    369       2.7493      2.00000
    370       2.7723      2.00000
    371       2.8229      2.00000
    372       2.8388      2.00000
    373       2.9023      2.00000
    374       5.4117      0.00000
    375       5.7128      0.00000
    376       5.7477      0.00000
    377       5.7915      0.00000
    378       5.8656      0.00000
    379       5.9001      0.00000
```

The mean potential at the atoms differs from the perfect cell's so that −0.074 eV is added to each, and the perfect cell's highest filled level, 2.796 eV, is taken away. The shares are from VASP's projections on the atoms.

| Band | Level (eV) | Filling | Atoms spanned | Largest shares |
|---|---|---|---|---|
| 373 | 0.03 | 1.00 | 18.3 | Cu4 12%, Cu7 11%, Cu3 9% |
| 374 | 2.54 | 0.00 | 56.8 | Zn26 6%, Zn22 4%, Zn19 3% |

VASP's potentials at the atoms were these, in eV.

```
       1 -50.8848       2 -51.0135       3 -72.0339       4 -72.0382       5 -72.0511
       6 -72.0675       7 -72.0351       8 -72.0213       9 -72.1925      10 -72.1229
      11 -72.0941      12 -72.0927      13 -72.2130      14 -72.2023      15 -41.7471
      16 -41.7287      17 -41.7689      18 -41.7771      19 -41.9232      20 -41.7735
      21 -41.9177      22 -41.9324      23 -41.7984      24 -41.7968      25 -41.7369
      26 -41.9481      27 -79.9145      28 -79.8025      29 -79.7516      30 -79.9060
      31 -79.8364      32 -79.7530      33 -79.9328      34 -79.9197      35 -79.7559
      36 -79.7618      37 -80.1651      38 -97.8600      39 -97.6926      40 -97.8204
      41 -97.9266      42 -97.7795      43 -97.9764      44 -97.6270      45 -97.8092
      46 -97.8690      47 -97.6808      48 -97.7526      49 -97.8671      50 -97.5687
      51 -97.8388      52 -97.9235      53 -97.5785      54 -97.9149      55 -97.8327
      56 -97.8708      57 -97.7980      58 -97.8546      59 -97.8510      60 -97.8238
      61 -97.8906      62 -98.0272      63 -98.1597      64 -98.2883      65 -97.7556
      66 -98.2701      67 -97.8482      68 -97.5867      69 -97.9680      70 -97.9274
      71 -97.5510      72 -97.8975      73 -97.8452      74 -97.5640      75 -97.9483
      76 -97.7259      77 -98.1419      78 -97.8041      79 -97.7554      80 -97.9118
      81 -97.7617      82 -97.7073      83 -97.8696      84 -97.8578      85 -97.7721
```

The point-charge model gives +0.224 eV for the images. Beyond 6.83 Å the 46 far atoms' potentials differ from the model's by −0.062 V, with a scatter of 0.014 V. So E_corr = 0.224 − (+1)(−0.062) = +0.287 eV.

E_defect − E_perfect = −1677.0607 − (−1653.2323) = −23.828 eV.

With the second sampling of k the same atoms gave this.

```
   1 F= -.16770120E+04 E0= -.16770120E+04  d E =-.209678E-29
```

There the difference is −1677.0120 − (−1653.1845) = −23.827 eV. The error bar is √(0.001² + 0.014² + 0.002²), which is rounded to 0.02 eV.

Against the pure elements, with E_F = 0, E_f = −23.828 + (0.287) − (−21.045) + (+1)(2.133) = −0.36 ± 0.02 eV. It becomes −0.36 − (−0.10) = −0.26 eV when fixed by the rival phases.

##### Charge 0

VASP printed this energy after each step of the relaxation, in eV, and then these last iterations.

```
   1 F= -.16714088E+04 E0= -.16714060E+04  d E =-.565217E-02  mag=     0.7652
   1 F= -.16716059E+04 E0= -.16716037E+04  d E =-.167161E+04  mag=     0.7970
   2 F= -.16716493E+04 E0= -.16716475E+04  d E =-.167165E+04  mag=     0.8765
   3 F= -.16716596E+04 E0= -.16716581E+04  d E =-.167166E+04  mag=     0.9029
   4 F= -.16716554E+04 E0= -.16716543E+04  d E =-.167166E+04  mag=     0.9186
   5 F= -.16716702E+04 E0= -.16716690E+04  d E =-.167167E+04  mag=     0.9266
   6 F= -.16716738E+04 E0= -.16716726E+04  d E =-.167167E+04  mag=     0.9121
   7 F= -.16716756E+04 E0= -.16716745E+04  d E =-.167168E+04  mag=     0.9254
   8 F= -.16716766E+04 E0= -.16716756E+04  d E =-.167168E+04  mag=     0.9407
   1 F= -.16716775E+04 E0= -.16716765E+04  d E =-.197793E-02  mag=     0.9373

       N       E                     dE             d eps       ncg     rms          rms(c)
DAV:   1    -0.167171070939E+04   -0.16717E+04   -0.34427E+00  1770   0.348E+00    0.263E+00
DAV:   2    -0.167168779116E+04    0.22918E-01   -0.19338E-01  1860   0.128E+00    0.768E-01
DAV:   3    -0.167167821245E+04    0.95787E-02   -0.37832E-02  2115   0.671E-01    0.501E-01
DAV:   4    -0.167167714815E+04    0.10643E-02   -0.23393E-02  2325   0.561E-01    0.225E-01
DAV:   5    -0.167167757841E+04   -0.43026E-03   -0.68257E-03  2475   0.442E-01    0.285E-01
DAV:   6    -0.167167750435E+04    0.74059E-04   -0.70508E-04  1320   0.195E-01
   1 F= -.16716775E+04 E0= -.16716765E+04  d E =-.197793E-02  mag=     0.9373

  free  energy   TOTEN  =     -1671.67750435 eV
  energy  without entropy=    -1671.67552642  energy(sigma->0) =    -1671.67651538
```

It started from PET-MAD's structure, with the bonds round one or two ions bent to hold the extra charge, slightly shaken. In 10 steps F fell by 0.27 eV, E0 ended at −1671.6765 eV, and the largest force ended at 0.022 eV/Å. The cell's moment is 0.94 μB. The relaxation and the second sampling of k took 14 min of wall time on 60 CPU cores.

Its atoms are Na 1 to 2, Cu 3 to 14, Zn 15 to 26, Ag 27 to 37 and I 38 to 85. These are the relaxed atoms nearest to the defect, and any others that moved far or hold much spin, with the moments that VASP found in their spheres.

| Atom | From the defect (Å) | Offset x, y, z (Å) | Moved (Å) | Moment (μB) |
|---|---|---|---|---|
| Ag37 (the defect's) | 0.00 | 0.00 0.00 0.00 |  | 0.01 |
| I77 | 2.79 | 1.37 −0.58 2.36 | 0.35 | 0.01 |
| I64 | 2.80 | −0.08 2.66 −0.88 | 0.26 | 0.01 |
| I66 | 2.81 | 0.63 −1.63 −2.20 | 0.26 | 0.01 |
| I63 | 2.84 | −2.67 −0.78 0.58 | 0.24 | 0.01 |
| Na2 | 4.33 | 4.09 0.31 1.40 | 0.25 | 0.00 |
| Ag27 | 4.42 | 3.22 −0.73 −2.93 | 0.15 | 0.00 |
| Ag33 | 4.43 | −1.09 4.04 1.44 | 0.18 | 0.01 |
| Cu9 | 4.46 | −1.79 2.88 −2.90 | 0.09 | 0.00 |
| Zn19 | 4.47 | 2.40 3.42 −1.59 | 0.16 | 0.01 |
| Zn26 | 4.49 | 0.67 −4.22 −1.35 | 0.14 | 0.06 |
| Cu13 | 4.50 | −1.00 −1.18 −4.22 | 0.16 | 0.00 |
| Zn21 | 4.50 | −4.19 −0.37 −1.60 | 0.07 | 0.01 |
| Zn22 | 4.54 | 0.57 0.99 4.40 | 0.16 | 0.03 |

VASP's levels round the last filled one were these, in eV.

```
 spin component 1
 k-point     1 :       0.2300   -0.2300    0.2500
  band No.  band energies     occupation
    369       2.7467      1.00000
    370       2.7715      1.00000
    371       2.8084      1.00000
    372       2.8337      1.00000
    373       2.8954      1.00000
    374       5.3590      0.96899
    375       5.6295      0.00000
    376       5.7057      0.00000
    377       5.7484      0.00000
    378       5.8227      0.00000
    379       5.8605      0.00000
    380       5.9214      0.00000
 spin component 2
 k-point     1 :       0.2300   -0.2300    0.2500
  band No.  band energies     occupation
    368       2.7279      1.00000
    369       2.7503      1.00000
    370       2.7753      1.00000
    371       2.8125      1.00000
    372       2.8367      1.00000
    373       2.8986      1.00000
    374       5.4118      0.03101
    375       5.7170      0.00000
    376       5.7490      0.00000
    377       5.7829      0.00000
    378       5.8472      0.00000
    379       5.8839      0.00000
```

The mean potential at the atoms differs from the perfect cell's so that −0.084 eV is added to each, and the perfect cell's highest filled level, 2.796 eV, is taken away. The shares are from VASP's projections on the atoms.

| Spin | Band | Level (eV) | Filling | Atoms spanned | Largest shares |
|---|---|---|---|---|---|
| up | 374 | 2.48 | 0.97 | 42.8 | Zn26 10%, Zn22 4%, I49 3% |
| up | 375 | 2.75 | 0.00 | 12.3 | Zn26 24%, I43 6%, Zn21 6% |
| down | 373 | 0.02 | 1.00 | 19.8 | Cu4 10%, Cu3 9%, Cu7 9% |
| down | 374 | 2.53 | 0.03 | 58.5 | Zn26 6%, Zn22 4%, Zn19 3% |

The orbital that holds the electron, or part of it, spans 42.8 atoms and lies near the conduction band's edge, so the electron has gone to the band. From this start the defect doesn't localise that carrier, so this isn't counted as a charge state of its own. The carrier is taken as free, which leaves out any weaker binding.

##### Its transition levels

Only charge +1 counts as a state of its own, so no level is found.

#### The Ag-on-Na antisite, on site Na1

##### Charge 0

VASP printed this energy after each step of the relaxation, in eV, and then these last iterations.

```
   1 F= -.16688452E+04 E0= -.16688452E+04  d E =-.221147E-21
   1 F= -.16688744E+04 E0= -.16688744E+04  d E =-.166887E+04
   2 F= -.16688793E+04 E0= -.16688793E+04  d E =-.166888E+04
   3 F= -.16688857E+04 E0= -.16688857E+04  d E =-.166889E+04
   4 F= -.16688870E+04 E0= -.16688870E+04  d E =-.166889E+04
   5 F= -.16688897E+04 E0= -.16688897E+04  d E =-.166889E+04
   6 F= -.16688879E+04 E0= -.16688879E+04  d E =-.166889E+04
   7 F= -.16688906E+04 E0= -.16688906E+04  d E =-.166889E+04
   8 F= -.16688876E+04 E0= -.16688876E+04  d E =-.166889E+04
   9 F= -.16688910E+04 E0= -.16688910E+04  d E =-.166889E+04
   1 F= -.16688914E+04 E0= -.16688914E+04  d E =-.534116E-16

       N       E                     dE             d eps       ncg     rms          rms(c)
...
DAV:   2    -0.166890991227E+04    0.35075E-01   -0.38614E-01   915   0.184E+00    0.111E+00
DAV:   3    -0.166889237395E+04    0.17538E-01   -0.67434E-02  1035   0.900E-01    0.766E-01
DAV:   4    -0.166889014060E+04    0.22333E-02   -0.49399E-02  1095   0.718E-01    0.294E-01
DAV:   5    -0.166889163378E+04   -0.14932E-02   -0.18500E-02  1140   0.609E-01    0.430E-01
DAV:   6    -0.166889150528E+04    0.12850E-03   -0.19208E-03   885   0.293E-01    0.293E-01
DAV:   7    -0.166889136351E+04    0.14177E-03   -0.33889E-04   435   0.161E-01
   1 F= -.16688914E+04 E0= -.16688914E+04  d E =-.534116E-16

  free  energy   TOTEN  =     -1668.89136351 eV
  energy  without entropy=    -1668.89136351  energy(sigma->0) =    -1668.89136351
```

At this charge every ion could keep its nominal one. It started from PET-MAD's structure, slightly shaken. In 11 steps F fell by 0.05 eV, E0 ended at −1668.8914 eV, and the largest force ended at 0.023 eV/Å. Its electrons are even in number, and this run had no unpaired spins. The relaxation and the second sampling of k took 8 min of wall time on 60 CPU cores.

Its atoms are Na 1, Cu 2 to 13, Zn 14 to 25, Ag 26 to 36 and I 37 to 84. These are the relaxed atoms nearest to the defect, and any others that moved far.

| Atom | From the defect (Å) | Offset x, y, z (Å) | Moved (Å) |
|---|---|---|---|
| Ag28 (the defect's) | 0.00 | 0.00 0.00 0.00 | 0.04 |
| I49 | 2.82 | 1.53 −0.32 2.35 | 0.13 |
| I52 | 2.83 | −2.63 −0.75 0.72 | 0.16 |
| I67 | 2.83 | 1.05 −1.53 −2.14 | 0.12 |
| I70 | 2.84 | 0.15 2.66 −0.96 | 0.16 |
| Ag36 | 4.29 | −0.73 4.01 1.35 | 0.03 |
| Ag30 | 4.30 | 4.06 0.41 1.34 | 0.04 |
| Cu7 | 4.33 | −2.45 −3.27 1.42 | 0.03 |
| Zn16 | 4.35 | 1.57 −2.90 2.84 | 0.05 |
| Zn15 | 4.37 | −3.27 0.69 2.82 | 0.06 |
| Ag32 | 4.44 | −0.77 −1.06 −4.24 | 0.04 |
| Zn24 | 4.49 | −1.53 3.04 −2.93 | 0.09 |
| Zn20 | 4.52 | 3.37 −0.62 −2.94 | 0.08 |
| I56 | 4.79 | 2.27 −4.17 0.66 | 0.02 |

VASP's levels round the last filled one were these, in eV.

```
 k-point     1 :       0.2300   -0.2300    0.2500
  band No.  band energies     occupation
    365       2.6502      2.00000
    366       2.6814      2.00000
    367       2.7117      2.00000
    368       2.7296      2.00000
    369       2.7587      2.00000
    370       2.8253      2.00000
    371       5.3833      0.00000
    372       5.7005      0.00000
    373       5.7421      0.00000
    374       5.7504      0.00000
    375       5.7748      0.00000
    376       5.8105      0.00000
```

The mean potential at the atoms differs from the perfect cell's so that −0.022 eV is added to each, and the perfect cell's highest filled level, 2.796 eV, is taken away. The shares are from VASP's projections on the atoms.

| Band | Level (eV) | Filling | Atoms spanned | Largest shares |
|---|---|---|---|---|
| 370 | 0.01 | 1.00 | 22.4 | Cu9 8%, Cu3 7%, Cu12 7% |
| 371 | 2.56 | 0.00 | 70 | Zn19 3%, Zn25 3% |

E_defect − E_perfect = −1668.8914 − (−1653.2323) = −15.659 eV.

With the second sampling of k the same atoms gave this.

```
   1 F= -.16688386E+04 E0= -.16688386E+04  d E =-.189272E-24
```

There the difference is −1668.8386 − (−1653.1845) = −15.654 eV. The error bar is √(0.005² + 0.001²), which is rounded to 0.01 eV.

Against the pure elements, with E_F = 0, E_f = −15.659 + (−3.274) − (−21.045) = 2.11 ± 0.01 eV. It becomes 2.11 + (−2.55) − (−0.10) = −0.34 eV when fixed by the rival phases.

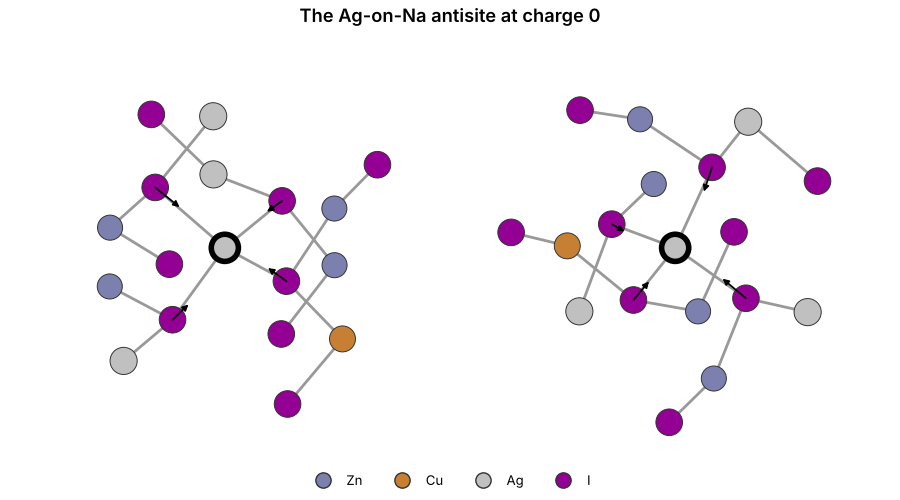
The relaxed atoms within 5.1 Å of the Ag-on-Na antisite at charge 0, in two views. The defect's own atom has a thick black ring. An arrow starts at an atom's new place and shows the move that brought it there, 6 times enlarged, where that is over 0.1 Å.

##### Charge −1

VASP printed this energy after each step of the relaxation, in eV, and then these last iterations.

```
   1 F= -.16630741E+04 E0= -.16630732E+04  d E =-.165605E-02  mag=     0.9496
   1 F= -.16634879E+04 E0= -.16634835E+04  d E =-.166349E+04  mag=     0.5196
   2 F= -.16635111E+04 E0= -.16635062E+04  d E =-.166351E+04  mag=     0.4332
   3 F= -.16635202E+04 E0= -.16635155E+04  d E =-.166352E+04  mag=     0.4698
   4 F= -.16635242E+04 E0= -.16635195E+04  d E =-.166352E+04  mag=     0.4514
   5 F= -.16635264E+04 E0= -.16635216E+04  d E =-.166353E+04  mag=     0.4441
   6 F= -.16635030E+04 E0= -.16634982E+04  d E =-.166350E+04  mag=     0.4176
   7 F= -.16635277E+04 E0= -.16635230E+04  d E =-.166353E+04  mag=     0.4417
   8 F= -.16635286E+04 E0= -.16635238E+04  d E =-.166353E+04  mag=     0.4414
   9 F= -.16635261E+04 E0= -.16635213E+04  d E =-.166353E+04  mag=     0.4457
  10 F= -.16635295E+04 E0= -.16635248E+04  d E =-.166353E+04  mag=     0.4474
   1 F= -.16635301E+04 E0= -.16635254E+04  d E =-.950425E-02  mag=     0.4427

       N       E                     dE             d eps       ncg     rms          rms(c)
DAV:   1    -0.166357805548E+04   -0.16636E+04   -0.41112E+00  1875   0.412E+00    0.288E+00
DAV:   2    -0.166354599672E+04    0.32059E-01   -0.26156E-01  2010   0.172E+00    0.877E-01
DAV:   3    -0.166353210362E+04    0.13893E-01   -0.47899E-02  1890   0.591E-01    0.594E-01
DAV:   4    -0.166352909586E+04    0.30078E-02   -0.34914E-02  2040   0.579E-01    0.243E-01
DAV:   5    -0.166353023754E+04   -0.11417E-02   -0.14203E-02  2100   0.351E-01    0.374E-01
DAV:   6    -0.166353014097E+04    0.96570E-04   -0.13793E-03  1590   0.160E-01
   1 F= -.16635301E+04 E0= -.16635254E+04  d E =-.950425E-02  mag=     0.4427

  free  energy   TOTEN  =     -1663.53014097 eV
  energy  without entropy=    -1663.52063672  energy(sigma->0) =    -1663.52538885
```

It started from the perfect crystal's positions, with the bonds round one or two ions bent to hold the extra charge, slightly shaken. In 12 steps F fell by 0.46 eV, E0 ended at −1663.5254 eV, and the largest force ended at 0.016 eV/Å. The cell's moment is 0.44 μB. The relaxation and the second sampling of k took 19 min of wall time on 60 CPU cores.

Its atoms are Na 1, Cu 2 to 13, Zn 14 to 25, Ag 26 to 36 and I 37 to 84. These are the relaxed atoms nearest to the defect, and any others that moved far or hold much spin, with the moments that VASP found in their spheres.

| Atom | From the defect (Å) | Offset x, y, z (Å) | Moved (Å) | Moment (μB) |
|---|---|---|---|---|
| Ag28 (the defect's) | 0.00 | 0.00 0.00 0.00 | 0.04 | 0.00 |
| I49 | 2.83 | 1.53 −0.34 2.35 | 0.13 | 0.00 |
| I52 | 2.83 | −2.64 −0.74 0.70 | 0.16 | 0.00 |
| I67 | 2.83 | 1.05 −1.53 −2.14 | 0.12 | 0.00 |
| I70 | 2.83 | 0.15 2.66 −0.95 | 0.16 | 0.00 |
| Ag36 | 4.29 | −0.73 4.01 1.35 | 0.03 | 0.00 |
| Cu7 | 4.29 | −2.42 −3.25 1.42 | 0.07 | 0.00 |
| Ag30 | 4.29 | 4.06 0.41 1.35 | 0.04 | 0.00 |
| Zn15 | 4.38 | −3.27 0.69 2.82 | 0.07 | 0.01 |
| Zn16 | 4.38 | 1.61 −2.93 2.83 | 0.02 | 0.01 |
| Ag32 | 4.44 | −0.77 −1.06 −4.24 | 0.03 | 0.00 |
| Zn24 | 4.48 | −1.54 3.03 −2.92 | 0.08 | 0.01 |
| Zn20 | 4.52 | 3.38 −0.62 −2.94 | 0.07 | 0.01 |
| I66 | 4.81 | −1.57 −4.49 −0.71 | 0.02 | 0.00 |

VASP's levels round the last filled one were these, in eV.

```
 spin component 1
 k-point     1 :       0.2300   -0.2300    0.2500
  band No.  band energies     occupation
    366       2.6811      1.00000
    367       2.7074      1.00000
    368       2.7296      1.00000
    369       2.7584      1.00000
    370       2.8222      1.00000
    371       5.3531      0.72102
    372       5.6582      0.00000
    373       5.7027      0.00000
    374       5.7159      0.00000
    375       5.7369      0.00000
    376       5.7724      0.00000
    377       5.8963      0.00000
 spin component 2
 k-point     1 :       0.2300   -0.2300    0.2500
  band No.  band energies     occupation
    365       2.6488      1.00000
    366       2.6826      1.00000
    367       2.7090      1.00000
    368       2.7317      1.00000
    369       2.7598      1.00000
    370       2.8237      1.00000
    371       5.3697      0.27898
    372       5.6782      0.00000
    373       5.7216      0.00000
    374       5.7324      0.00000
    375       5.7530      0.00000
    376       5.7864      0.00000
```

The mean potential at the atoms differs from the perfect cell's so that −0.033 eV is added to each, and the perfect cell's highest filled level, 2.796 eV, is taken away. The shares are from VASP's projections on the atoms.

| Spin | Band | Level (eV) | Filling | Atoms spanned | Largest shares |
|---|---|---|---|---|---|
| up | 371 | 2.52 | 0.72 | 68.5 | Zn25 3%, Zn19 3% |
| up | 372 | 2.83 | 0.00 | 23.6 | Zn25 14%, Zn19 10%, Zn16 5% |
| down | 370 | 0.00 | 1.00 | 22.4 | Cu9 8%, Cu3 7%, Cu12 7% |
| down | 371 | 2.54 | 0.28 | 69.5 | Zn25 3%, Zn19 3% |

The orbital that holds the electron, or part of it, spans 69.5 atoms and lies near the conduction band's edge, so the electron has gone to the band. From this start the defect doesn't localise that carrier, so this isn't counted as a charge state of its own. The carrier is taken as free, which leaves out any weaker binding.

##### Its transition levels

Only charge 0 counts as a state of its own, so no level is found.

#### The Ag-on-Zn antisite, on site Zn6

##### Charge 0

VASP printed this energy after each step of the relaxation, in eV, and then these last iterations.

```
   1 F= -.16640661E+04 E0= -.16640636E+04  d E =-.511658E-02  mag=     0.9977
   1 F= -.16642593E+04 E0= -.16642575E+04  d E =-.166426E+04  mag=    -0.9948
   2 F= -.16642672E+04 E0= -.16642656E+04  d E =-.166427E+04  mag=    -0.9970
   3 F= -.16642707E+04 E0= -.16642692E+04  d E =-.166427E+04  mag=    -0.9870
   4 F= -.16642751E+04 E0= -.16642736E+04  d E =-.166428E+04  mag=    -0.9979
   5 F= -.16642747E+04 E0= -.16642733E+04  d E =-.166427E+04  mag=    -1.0000
   6 F= -.16640935E+04 E0= -.16640926E+04  d E =-.166409E+04  mag=    -1.0008
   7 F= -.16642684E+04 E0= -.16642673E+04  d E =-.166427E+04  mag=    -0.9992
   8 F= -.16642763E+04 E0= -.16642753E+04  d E =-.166428E+04  mag=    -1.0008
   9 F= -.16642829E+04 E0= -.16642819E+04  d E =-.166428E+04  mag=    -0.9989
  10 F= -.16642844E+04 E0= -.16642835E+04  d E =-.166428E+04  mag=    -0.9993
  11 F= -.16642828E+04 E0= -.16642818E+04  d E =-.166428E+04  mag=    -1.0002
  12 F= -.16642860E+04 E0= -.16642850E+04  d E =-.166429E+04  mag=    -0.9995
  13 F= -.16642836E+04 E0= -.16642827E+04  d E =-.166428E+04  mag=    -0.9996
  14 F= -.16642874E+04 E0= -.16642865E+04  d E =-.166429E+04  mag=    -0.9999
   1 F= -.16642871E+04 E0= -.16642861E+04  d E =-.195500E-02  mag=    -1.0000

       N       E                     dE             d eps       ncg     rms          rms(c)
...
DAV:   5    -0.166428954296E+04    0.51514E-02   -0.29643E-01  2310   0.367E+00    0.106E+00
DAV:   6    -0.166428815513E+04    0.13878E-02   -0.84411E-02  2205   0.259E+00    0.682E-01
DAV:   7    -0.166428718726E+04    0.96788E-03   -0.44973E-02  2295   0.178E+00    0.378E-01
DAV:   8    -0.166428719626E+04   -0.90041E-05   -0.10261E-02  2265   0.861E-01    0.222E-01
DAV:   9    -0.166428707721E+04    0.11905E-03   -0.24565E-03  1710   0.472E-01    0.143E-01
DAV:  10    -0.166428707271E+04    0.45024E-05   -0.93836E-04  1290   0.258E-01
   1 F= -.16642871E+04 E0= -.16642861E+04  d E =-.195500E-02  mag=    -1.0000

  free  energy   TOTEN  =     -1664.28707271 eV
  energy  without entropy=    -1664.28511771  energy(sigma->0) =    -1664.28609521
```

It started from PET-MAD's structure, with the bonds round one or two ions bent to hold the extra charge, slightly shaken. In 16 steps F fell by 0.22 eV, E0 ended at −1664.2861 eV, and the largest force ended at 0.045 eV/Å. The cell's moment is −1.00 μB. The relaxation and the second sampling of k took 39 min of wall time on 60 CPU cores.

Its atoms are Na 1 to 2, Cu 3 to 14, Zn 15 to 25, Ag 26 to 36 and I 37 to 84. These are the relaxed atoms nearest to the defect, and any others that moved far or hold much spin, with the moments that VASP found in their spheres.

| Atom | From the defect (Å) | Offset x, y, z (Å) | Moved (Å) | Moment (μB) |
|---|---|---|---|---|
| Ag29 (the defect's) | 0.00 | 0.00 0.00 0.00 | 0.08 | −0.03 |
| I47 | 2.79 | −2.59 −0.88 0.53 | 0.20 | −0.02 |
| I66 | 2.79 | 1.80 −0.12 2.13 | 0.21 | −0.03 |
| I72 | 2.80 | 0.93 −1.51 −2.16 | 0.13 | −0.04 |
| I41 | 2.81 | −0.13 2.72 −0.69 | 0.13 | −0.02 |
| Ag33 | 4.17 | 1.60 −2.85 2.59 | 0.04 | 0.00 |
| Ag28 | 4.28 | −3.26 0.77 2.66 | 0.02 | −0.01 |
| Cu7 | 4.33 | −1.60 2.93 −2.77 | 0.01 | −0.06 |
| Cu9 | 4.37 | 0.94 −3.99 −1.51 | 0.06 | −0.07 |
| Cu4 | 4.37 | −4.12 −0.30 −1.43 | 0.08 | −0.08 |
| Cu5 | 4.38 | 3.26 −0.72 −2.84 | 0.04 | −0.06 |
| Cu8 | 4.39 | 0.82 1.05 4.18 | 0.07 | −0.07 |
| Ag32 | 4.40 | 2.40 3.33 −1.59 | 0.08 | −0.01 |
| I60 | 4.87 | −1.09 −3.49 3.23 | 0.02 | 0.00 |

VASP's levels round the last filled one were these, in eV.

```
 spin component 1
 k-point     1 :       0.2300   -0.2300    0.2500
  band No.  band energies     occupation
    362       2.6065      1.00000
    363       2.6162      1.00000
    364       2.6479      1.00000
    365       2.6807      1.00000
    366       2.7789      0.99832
    367       2.7934      0.97170
    368       2.8470      0.02998
    369       5.4329      0.00000
    370       5.7018      0.00000
    371       5.7654      0.00000
    372       5.7773      0.00000
    373       5.8035      0.00000
 spin component 2
 k-point     1 :       0.2300   -0.2300    0.2500
  band No.  band energies     occupation
    363       2.5778      1.00000
    364       2.5885      1.00000
    365       2.6151      1.00000
    366       2.7164      1.00000
    367       2.7356      1.00000
    368       2.7518      1.00000
    369       5.4300      0.00000
    370       5.6991      0.00000
    371       5.7621      0.00000
    372       5.7744      0.00000
    373       5.7999      0.00000
    374       5.8823      0.00000
```

The mean potential at the atoms differs from the perfect cell's so that −0.007 eV is added to each, and the perfect cell's highest filled level, 2.796 eV, is taken away. The shares are from VASP's projections on the atoms.

| Spin | Band | Level (eV) | Filling | Atoms spanned | Largest shares |
|---|---|---|---|---|---|
| up | 367 | −0.01 | 0.97 | 21.9 | Cu5 10%, Cu4 9%, Cu9 9% |
| up | 368 | 0.04 | 0.03 | 23.8 | Cu4 9%, Cu8 8%, Cu9 8% |
| down | 368 | −0.05 | 1.00 | 25 | Cu5 9%, Cu7 8%, Cu9 8% |
| down | 369 | 2.63 | 0.00 | 61.6 | Zn25 5%, Zn19 3%, Zn22 3% |

The orbital that holds the hole, or part of it, spans 23.8 atoms and lies near the valence band's edge, so the hole has gone to the band. From this start the defect doesn't localise that carrier, so this isn't counted as a charge state of its own. The carrier is taken as free, which leaves out any weaker binding.

##### Charge −1

VASP printed this energy after each step of the relaxation, in eV, and then these last iterations.

```
   1 F= -.16609367E+04 E0= -.16609367E+04  d E =-.123461E-36
   1 F= -.16613216E+04 E0= -.16613216E+04  d E =-.166132E+04
   2 F= -.16613714E+04 E0= -.16613714E+04  d E =-.166137E+04
   3 F= -.16613835E+04 E0= -.16613835E+04  d E =-.166138E+04
   4 F= -.16613883E+04 E0= -.16613883E+04  d E =-.166139E+04
   5 F= -.16613919E+04 E0= -.16613919E+04  d E =-.166139E+04
   6 F= -.16613896E+04 E0= -.16613896E+04  d E =-.166139E+04
   7 F= -.16613937E+04 E0= -.16613937E+04  d E =-.166139E+04
   8 F= -.16613936E+04 E0= -.16613936E+04  d E =-.166139E+04
   9 F= -.16613939E+04 E0= -.16613939E+04  d E =-.166139E+04
   1 F= -.16613945E+04 E0= -.16613945E+04  d E =-.657956E-28

       N       E                     dE             d eps       ncg     rms          rms(c)
DAV:   1    -0.166144077321E+04   -0.16614E+04   -0.45447E+00   855   0.377E+00    0.317E+00
DAV:   2    -0.166140817320E+04    0.32600E-01   -0.26147E-01   885   0.137E+00    0.941E-01
DAV:   3    -0.166139456816E+04    0.13605E-01   -0.57936E-02  1080   0.894E-01    0.536E-01
DAV:   4    -0.166139411120E+04    0.45696E-03   -0.27935E-02  1110   0.677E-01    0.226E-01
DAV:   5    -0.166139458716E+04   -0.47596E-03   -0.67855E-03  1200   0.510E-01    0.267E-01
DAV:   6    -0.166139454953E+04    0.37630E-04   -0.77912E-04   660   0.223E-01
   1 F= -.16613945E+04 E0= -.16613945E+04  d E =-.657956E-28

  free  energy   TOTEN  =     -1661.39454953 eV
  energy  without entropy=    -1661.39454953  energy(sigma->0) =    -1661.39454953
```

At this charge every ion could keep its nominal one. It started from the perfect crystal's positions, slightly shaken. In 11 steps F fell by 0.46 eV, E0 ended at −1661.3945 eV, and the largest force ended at 0.023 eV/Å. Its electrons are even in number, and this run had no unpaired spins. The relaxation and the second sampling of k took 14 min of wall time on 60 CPU cores.

Its atoms are Na 1 to 2, Cu 3 to 14, Zn 15 to 25, Ag 26 to 36 and I 37 to 84. These are the relaxed atoms nearest to the defect, and any others that moved far.

| Atom | From the defect (Å) | Offset x, y, z (Å) | Moved (Å) |
|---|---|---|---|
| Ag29 (the defect's) | 0.00 | 0.00 0.00 0.00 | 0.06 |
| I47 | 2.80 | −2.60 −0.90 0.50 | 0.19 |
| I66 | 2.80 | 1.80 −0.12 2.14 | 0.22 |
| I72 | 2.81 | 0.90 −1.53 −2.18 | 0.14 |
| I41 | 2.81 | −0.12 2.73 −0.67 | 0.17 |
| Ag33 | 4.16 | 1.59 −2.85 2.57 | 0.09 |
| Ag28 | 4.25 | −3.24 0.72 2.65 | 0.05 |
| Cu7 | 4.30 | −1.60 2.89 −2.74 | 0.02 |
| Cu5 | 4.36 | 3.25 −0.74 −2.81 | 0.03 |
| Cu9 | 4.38 | 0.90 −4.00 −1.53 | 0.03 |
| Ag32 | 4.38 | 2.41 3.30 −1.58 | 0.07 |
| Cu8 | 4.40 | 0.80 1.02 4.20 | 0.07 |
| Cu4 | 4.41 | −4.15 −0.31 −1.46 | 0.07 |
| I60 | 4.90 | −1.09 −3.51 3.23 | 0.02 |

VASP's levels round the last filled one were these, in eV.

```
 k-point     1 :       0.2300   -0.2300    0.2500
  band No.  band energies     occupation
    363       2.7240      2.00000
    364       2.7853      2.00000
    365       2.8114      2.00000
    366       2.9261      2.00000
    367       2.9356      2.00000
    368       2.9471      2.00000
    369       5.4198      0.00000
    370       5.6758      0.00000
    371       5.7598      0.00000
    372       5.7653      0.00000
    373       5.7969      0.00000
    374       5.8755      0.00000
```

The mean potential at the atoms differs from the perfect cell's so that −0.035 eV is added to each, and the perfect cell's highest filled level, 2.796 eV, is taken away. The shares are from VASP's projections on the atoms.

| Band | Level (eV) | Filling | Atoms spanned | Largest shares |
|---|---|---|---|---|
| 367 | 0.11 | 1.00 | 13 | Cu5 18%, Cu9 13%, Cu4 9% |
| 368 | 0.12 | 1.00 | 17.5 | Cu4 12%, Cu8 10%, Cu9 10% |
| 369 | 2.59 | 0.00 | 58.8 | Zn25 6%, Zn15 3%, Zn22 3% |

VASP's potentials at the atoms were these, in eV.

```
       1 -51.0471       2 -51.1188       3 -72.2119       4 -72.0011       5 -71.9973
       6 -72.2357       7 -72.0036       8 -72.0071       9 -71.9986      10 -72.2308
      11 -72.2332      12 -72.1718      13 -72.2434      14 -72.2404      15 -41.9151
      16 -41.9082      17 -41.9259      18 -41.9236      19 -41.9272      20 -41.9068
      21 -41.9242      22 -41.9254      23 -41.9282      24 -41.9034      25 -42.0220
      26 -79.9934      27 -79.9919      28 -79.7526      29 -79.3497      30 -79.9542
      31 -79.9316      32 -79.7379      33 -79.7827      34 -79.9917      35 -79.9143
      36 -79.9440      37 -98.0593      38 -97.8274      39 -97.9443      40 -97.9539
      41 -97.2969      42 -98.0481      43 -97.7353      44 -97.9252      45 -97.9679
      46 -97.7599      47 -97.2709      48 -98.0334      49 -97.7350      50 -97.9648
      51 -97.9517      52 -97.7165      53 -97.9933      54 -97.9623      55 -97.9889
      56 -97.8675      57 -97.8058      58 -98.0328      59 -97.9200      60 -97.8857
      61 -97.9669      62 -97.9111      63 -97.9394      64 -97.8494      65 -98.0245
      66 -97.3649      67 -97.6439      68 -98.0006      69 -97.9668      70 -97.6826
      71 -98.0143      72 -97.3113      73 -97.6804      74 -97.9677      75 -97.8384
      76 -97.8354      77 -97.8904      78 -97.8562      79 -98.0095      80 -97.8610
      81 -97.8935      82 -97.9454      83 -97.9905      84 -97.9450
```

The point-charge model gives +0.224 eV for the images. Beyond 6.83 Å the 43 far atoms' potentials differ from the model's by −0.038 V, with a scatter of 0.015 V. So E_corr = 0.224 − (−1)(−0.038) = +0.186 eV.

E_defect − E_perfect = −1661.3945 − (−1653.2323) = −8.162 eV.

With the second sampling of k the same atoms gave this.

```
   1 F= -.16613467E+04 E0= -.16613467E+04  d E =-.231137E-29
```

There the difference is −1661.3467 − (−1653.1845) = −8.162 eV. The error bar is √(0.000² + 0.015² + 0.001²), which is rounded to 0.02 eV.

Against the pure elements, with E_F = 0, E_f = −8.162 + (0.186) + (−8.558) − (−21.045) + (−1)(2.133) = 2.38 ± 0.02 eV. It becomes 2.38 + (−1.19) − (−0.10) = 1.29 eV when fixed by the rival phases.

##### Its transition levels

Only charge −1 counts as a state of its own, so no level is found.

#### The Ag-on-Cu antisite, on site Cu4

##### Charge 0

VASP printed this energy after each step of the relaxation, in eV, and then these last iterations.

```
   1 F= -.16638615E+04 E0= -.16638615E+04  d E =-.648184E-13
   1 F= -.16639006E+04 E0= -.16639006E+04  d E =-.166390E+04
   2 F= -.16639101E+04 E0= -.16639101E+04  d E =-.166391E+04
   3 F= -.16639185E+04 E0= -.16639185E+04  d E =-.166392E+04
   4 F= -.16639202E+04 E0= -.16639202E+04  d E =-.166392E+04
   5 F= -.16639206E+04 E0= -.16639206E+04  d E =-.166392E+04
   6 F= -.16639216E+04 E0= -.16639216E+04  d E =-.166392E+04
   7 F= -.16639216E+04 E0= -.16639216E+04  d E =-.166392E+04
   1 F= -.16639222E+04 E0= -.16639222E+04  d E =-.501999E-11

       N       E                     dE             d eps       ncg     rms          rms(c)
DAV:   1    -0.166395588142E+04   -0.16640E+04   -0.36242E+00   885   0.361E+00    0.266E+00
DAV:   2    -0.166393091947E+04    0.24962E-01   -0.20603E-01  1005   0.142E+00    0.784E-01
DAV:   3    -0.166392239045E+04    0.85290E-02   -0.39118E-02  1005   0.581E-01    0.505E-01
DAV:   4    -0.166392162277E+04    0.76769E-03   -0.22546E-02  1125   0.573E-01    0.183E-01
DAV:   5    -0.166392227477E+04   -0.65200E-03   -0.76139E-03  1095   0.367E-01    0.286E-01
DAV:   6    -0.166392222191E+04    0.52855E-04   -0.66810E-04   660   0.153E-01
   1 F= -.16639222E+04 E0= -.16639222E+04  d E =-.501999E-11

  free  energy   TOTEN  =     -1663.92222191 eV
  energy  without entropy=    -1663.92222191  energy(sigma->0) =    -1663.92222191
```

At this charge every ion could keep its nominal one. It started from PET-MAD's structure, slightly shaken. In 9 steps F fell by 0.06 eV, E0 ended at −1663.9222 eV, and the largest force ended at 0.026 eV/Å. Its electrons are even in number, and this run had no unpaired spins. The relaxation and the second sampling of k took 5 min of wall time on 60 CPU cores.

Its atoms are Na 1 to 2, Cu 3 to 13, Zn 14 to 25, Ag 26 to 36 and I 37 to 84. These are the relaxed atoms nearest to the defect, and any others that moved far.

| Atom | From the defect (Å) | Offset x, y, z (Å) | Moved (Å) |
|---|---|---|---|
| Ag29 (the defect's) | 0.00 | 0.00 0.00 0.00 | 0.05 |
| I58 | 2.81 | −0.03 2.73 −0.67 | 0.19 |
| I37 | 2.82 | 1.74 −0.37 2.18 | 0.21 |
| I55 | 2.82 | 0.75 −1.74 −2.09 | 0.23 |
| I40 | 2.82 | −2.68 −0.64 0.62 | 0.18 |
| Zn16 | 4.18 | 3.17 −0.83 −2.59 | 0.05 |
| Cu7 | 4.26 | −0.93 −1.17 −3.99 | 0.02 |
| Zn15 | 4.27 | −1.82 2.88 −2.57 | 0.11 |
| Zn14 | 4.32 | 1.72 −2.95 2.66 | 0.08 |
| Cu3 | 4.36 | 4.13 0.32 1.37 | 0.07 |
| Zn18 | 4.38 | −3.36 0.83 2.67 | 0.02 |
| Ag26 | 4.38 | −2.50 −3.34 1.36 | 0.04 |
| Cu9 | 4.41 | −0.94 4.08 1.38 | 0.10 |
| I49 | 4.64 | 3.13 1.75 −2.95 | 0.03 |

VASP's levels round the last filled one were these, in eV.

```
 k-point     1 :       0.2300   -0.2300    0.2500
  band No.  band energies     occupation
    363       2.6366      2.00000
    364       2.6514      2.00000
    365       2.6976      2.00000
    366       2.7151      2.00000
    367       2.7431      2.00000
    368       2.8049      2.00000
    369       5.4239      0.00000
    370       5.7262      0.00000
    371       5.7767      0.00000
    372       5.7991      0.00000
    373       5.8270      0.00000
    374       5.8487      0.00000
```

The mean potential at the atoms differs from the perfect cell's so that −0.029 eV is added to each, and the perfect cell's highest filled level, 2.796 eV, is taken away. The shares are from VASP's projections on the atoms.

| Band | Level (eV) | Filling | Atoms spanned | Largest shares |
|---|---|---|---|---|
| 368 | −0.02 | 1.00 | 19.9 | Cu4 9%, Cu8 8%, Cu12 8% |
| 369 | 2.60 | 0.00 | 69.6 | Zn25 3%, Zn19 3% |

E_defect − E_perfect = −1663.9222 − (−1653.2323) = −10.690 eV.

With the second sampling of k the same atoms gave this.

```
   1 F= -.16638738E+04 E0= -.16638738E+04  d E =-.104842E-13
```

There the difference is −1663.8738 − (−1653.1845) = −10.689 eV. The error bar is √(0.001² + 0.001²), which is rounded to 0.01 eV.

Against the pure elements, with E_F = 0, E_f = −10.690 + (−10.538) − (−21.045) = −0.18 ± 0.01 eV. It becomes −0.18 + (0.02) − (−0.10) = −0.06 eV when fixed by the rival phases.

##### Charge −1

VASP printed this energy after each step of the relaxation, in eV, and then these last iterations.

```
   1 F= -.16583958E+04 E0= -.16583902E+04  d E =-.111470E-01  mag=     0.1237
   1 F= -.16584924E+04 E0= -.16584871E+04  d E =-.165849E+04  mag=     0.2839
   2 F= -.16585114E+04 E0= -.16585062E+04  d E =-.165851E+04  mag=     0.3301
   3 F= -.16585159E+04 E0= -.16585109E+04  d E =-.165852E+04  mag=     0.3614
   4 F= -.16585174E+04 E0= -.16585125E+04  d E =-.165852E+04  mag=     0.3817
   1 F= -.16585177E+04 E0= -.16585130E+04  d E =-.937627E-02  mag=     0.4519
   1 F= -.16585173E+04 E0= -.16585129E+04  d E =-.887167E-02  mag=     0.5149
   1 F= -.16585196E+04 E0= -.16585151E+04  d E =-.889325E-02  mag=     0.5119
   1 F= -.16585144E+04 E0= -.16585088E+04  d E =-.111812E-01  mag=     0.1052
   1 F= -.16585207E+04 E0= -.16585151E+04  d E =-.112003E-01  mag=     0.0929

       N       E                     dE             d eps       ncg     rms          rms(c)
DAV:   1    -0.165852064046E+04   -0.16585E+04   -0.34141E-04   930   0.336E-02    0.282E-02
DAV:   2    -0.165852064835E+04   -0.78871E-05   -0.56439E-05   960   0.187E-02    0.294E-02
DAV:   3    -0.165852064947E+04   -0.11156E-05   -0.14819E-05   960   0.132E-02    0.324E-02
DAV:   4    -0.165852065242E+04   -0.29523E-05   -0.73926E-06   960   0.843E-03
   1 F= -.16585207E+04 E0= -.16585151E+04  d E =-.112003E-01  mag=     0.0929

  free  energy   TOTEN  =     -1658.52065242 eV
  energy  without entropy=    -1658.50945213  energy(sigma->0) =    -1658.51505227
```

It started from the perfect crystal's positions, with the bonds round one or two ions bent to hold the extra charge, slightly shaken. In 10 steps F fell by 0.12 eV, E0 ended at −1658.5150 eV, and the largest force ended at 0.020 eV/Å. The cell's moment is 0.10 μB. The relaxation and the second sampling of k took 33 min of wall time on 60 CPU cores.

Its atoms are Na 1 to 2, Cu 3 to 13, Zn 14 to 25, Ag 26 to 36 and I 37 to 84. These are the relaxed atoms nearest to the defect, and any others that moved far or hold much spin, with the moments that VASP found in their spheres.

| Atom | From the defect (Å) | Offset x, y, z (Å) | Moved (Å) | Moment (μB) |
|---|---|---|---|---|
| Ag29 (the defect's) | 0.00 | 0.00 0.00 0.00 | 0.04 | 0.00 |
| I37 | 2.81 | 1.74 −0.36 2.18 | 0.22 | 0.00 |
| I58 | 2.82 | −0.04 2.73 −0.67 | 0.20 | 0.00 |
| I55 | 2.82 | 0.74 −1.74 −2.09 | 0.22 | 0.00 |
| I40 | 2.82 | −2.69 −0.63 0.60 | 0.19 | 0.00 |
| Zn16 | 4.18 | 3.16 −0.83 −2.61 | 0.04 | 0.00 |
| Zn15 | 4.28 | −1.83 2.88 −2.59 | 0.11 | 0.00 |
| Cu7 | 4.28 | −0.93 −1.18 −4.01 | 0.02 | 0.00 |
| Zn14 | 4.31 | 1.71 −2.94 2.65 | 0.08 | 0.00 |
| Cu3 | 4.35 | 4.12 0.33 1.36 | 0.07 | 0.00 |
| Zn18 | 4.38 | −3.37 0.83 2.66 | 0.03 | 0.00 |
| Ag26 | 4.39 | −2.53 −3.33 1.34 | 0.03 | 0.00 |
| Cu9 | 4.41 | −0.94 4.08 1.37 | 0.10 | 0.00 |
| I49 | 4.65 | 3.12 1.76 −2.96 | 0.03 | 0.00 |

VASP's levels round the last filled one were these, in eV.

```
 spin component 1
 k-point     1 :       0.2300   -0.2300    0.2500
  band No.  band energies     occupation
    364       2.6522      1.00000
    365       2.6974      1.00000
    366       2.7180      1.00000
    367       2.7456      1.00000
    368       2.8048      1.00000
    369       5.3991      0.54850
    370       5.6920      0.00000
    371       5.7440      0.00000
    372       5.7683      0.00000
    373       5.7979      0.00000
    374       5.8160      0.00000
    375       5.9290      0.00000
 spin component 2
 k-point     1 :       0.2300   -0.2300    0.2500
  band No.  band energies     occupation
    363       2.6356      1.00000
    364       2.6525      1.00000
    365       2.6978      1.00000
    366       2.7185      1.00000
    367       2.7459      1.00000
    368       2.8052      1.00000
    369       5.4025      0.45150
    370       5.6963      0.00000
    371       5.7479      0.00000
    372       5.7715      0.00000
    373       5.8009      0.00000
    374       5.8187      0.00000
```

The mean potential at the atoms differs from the perfect cell's so that −0.040 eV is added to each, and the perfect cell's highest filled level, 2.796 eV, is taken away. The shares are from VASP's projections on the atoms.

| Spin | Band | Level (eV) | Filling | Atoms spanned | Largest shares |
|---|---|---|---|---|---|
| up | 369 | 2.56 | 0.55 | 68.5 | Zn25 3%, Zn19 3% |
| up | 370 | 2.86 | 0.00 | 22.5 | Zn25 14%, Zn19 10%, Zn16 5% |
| down | 368 | −0.03 | 1.00 | 20 | Cu4 9%, Cu8 8%, Cu11 8% |
| down | 369 | 2.57 | 0.45 | 68.5 | Zn25 4%, Zn19 3% |

The orbital that holds the electron, or part of it, spans 68.5 atoms and lies near the conduction band's edge, so the electron has gone to the band. From this start the defect doesn't localise that carrier, so this isn't counted as a charge state of its own. The carrier is taken as free, which leaves out any weaker binding.

##### Its transition levels

Only charge 0 counts as a state of its own, so no level is found.

#### The I vacancy, on site I16

##### Charge +1

VASP printed this energy after each step of the relaxation, in eV, and then these last iterations.

```
   1 F= -.16292435E+04 E0= -.16292435E+04  d E =-.178651E-28
   1 F= -.16296893E+04 E0= -.16296893E+04  d E =-.162969E+04
   2 F= -.16299513E+04 E0= -.16299513E+04  d E =-.162995E+04
   3 F= -.16300909E+04 E0= -.16300909E+04  d E =-.163009E+04
   4 F= -.16301147E+04 E0= -.16301147E+04  d E =-.163011E+04
   5 F= -.16301330E+04 E0= -.16301330E+04  d E =-.163013E+04
   6 F= -.16301408E+04 E0= -.16301408E+04  d E =-.163014E+04
   7 F= -.16301441E+04 E0= -.16301441E+04  d E =-.163014E+04
   8 F= -.16301498E+04 E0= -.16301498E+04  d E =-.163015E+04
   9 F= -.16301482E+04 E0= -.16301482E+04  d E =-.163015E+04
  10 F= -.16301513E+04 E0= -.16301513E+04  d E =-.163015E+04
  11 F= -.16301306E+04 E0= -.16301306E+04  d E =-.163013E+04
  12 F= -.16301532E+04 E0= -.16301532E+04  d E =-.163015E+04
  13 F= -.16301543E+04 E0= -.16301543E+04  d E =-.163015E+04
   1 F= -.16301547E+04 E0= -.16301547E+04  d E =-.681396E-16

       N       E                     dE             d eps       ncg     rms          rms(c)
DAV:   1    -0.163018555356E+04   -0.16302E+04   -0.29059E+00   896   0.321E+00    0.238E+00
DAV:   2    -0.163016311821E+04    0.22435E-01   -0.18641E-01   936   0.123E+00    0.719E-01
DAV:   3    -0.163015498985E+04    0.81284E-02   -0.31912E-02  1000   0.576E-01    0.526E-01
DAV:   4    -0.163015383222E+04    0.11576E-02   -0.26632E-02  1016   0.467E-01    0.168E-01
DAV:   5    -0.163015481884E+04   -0.98662E-03   -0.10220E-02  1008   0.344E-01    0.336E-01
DAV:   6    -0.163015471445E+04    0.10439E-03   -0.61151E-04   568   0.121E-01
   1 F= -.16301547E+04 E0= -.16301547E+04  d E =-.681396E-16

  free  energy   TOTEN  =     -1630.15471445 eV
  energy  without entropy=    -1630.15471445  energy(sigma->0) =    -1630.15471445
```

At this charge every ion could keep its nominal one. It started from the perfect crystal's positions, slightly shaken. In 15 steps F fell by 0.91 eV, E0 ended at −1630.1547 eV, and the largest force ended at 0.023 eV/Å. Its electrons are even in number, and this run had no unpaired spins. The relaxation and the second sampling of k took 52 min of wall time on 16 CPU cores.

Its atoms are Na 1 to 2, Cu 3 to 14, Zn 15 to 26, Ag 27 to 36 and I 37 to 83. These are the relaxed atoms nearest to the defect, and any others that moved far.

| Atom | From the defect (Å) | Offset x, y, z (Å) | Moved (Å) |
|---|---|---|---|
| Na1 | 2.51 | 2.29 0.64 −0.80 | 0.51 |
| Cu8 | 3.39 | 0.38 −3.27 0.78 | 0.78 |
| Zn16 | 3.59 | −0.81 2.01 2.86 | 0.98 |
| I38 | 3.85 | −3.48 −0.12 −1.65 | 0.11 |
| I76 | 4.07 | −2.05 −3.19 1.47 | 0.02 |
| I74 | 4.11 | −2.93 0.65 2.80 | 0.07 |
| I65 | 4.13 | 1.25 −3.62 −1.55 | 0.12 |
| I80 | 4.17 | −0.44 3.95 1.26 | 0.21 |
| I41 | 4.34 | −0.52 −0.97 −4.20 | 0.07 |
| I39 | 4.38 | −1.15 2.94 −3.03 | 0.03 |
| I54 | 4.42 | 1.96 −2.87 2.73 | 0.04 |
| I57 | 4.45 | 1.30 1.22 4.07 | 0.08 |
| I49 | 4.56 | 4.27 0.45 1.51 | 0.23 |
| Ag29 | 4.74 | −3.72 −2.83 −0.81 | 0.06 |

These pairs are much closer than any of their kind in the perfect crystal: Cu–Ag at 3.58 Å.

VASP's levels round the last filled one were these, in eV.

```
 k-point     1 :       0.2300   -0.2300    0.2500
  band No.  band energies     occupation
    359       2.5225      2.00000
    360       2.5372      2.00000
    361       2.5708      2.00000
    362       2.6201      2.00000
    363       2.6458      2.00000
    364       2.6983      2.00000
    365       5.0277      0.00000
    366       5.3185      0.00000
    367       5.5063      0.00000
    368       5.5995      0.00000
    369       5.6288      0.00000
    370       5.6759      0.00000
```

The mean potential at the atoms differs from the perfect cell's so that +0.125 eV is added to each, and the perfect cell's highest filled level, 2.796 eV, is taken away. The shares are from VASP's projections on the atoms.

| Band | Level (eV) | Filling | Atoms spanned | Largest shares |
|---|---|---|---|---|
| 364 | 0.03 | 1.00 | 16.7 | Cu4 13%, Cu12 11%, Cu7 9% |
| 365 | 2.36 | 0.00 | 8.9 | Zn16 29%, I57 10%, I74 9% |

VASP's potentials at the atoms were these, in eV.

```
       1 -51.9284       2 -51.0797       3 -72.2578       4 -72.2404       5 -72.4184
       6 -72.3993       7 -72.2611       8 -72.6349       9 -72.2346      10 -72.4295
      11 -72.2342      12 -72.2126      13 -72.2782      14 -72.1996      15 -41.9925
      16 -42.5168      17 -42.0160      18 -41.9735      19 -41.9744      20 -42.0770
      21 -41.9576      22 -41.9219      23 -41.9820      24 -42.0470      25 -41.9729
      26 -41.9845      27 -79.9714      28 -80.0862      29 -80.0474      30 -79.9408
      31 -79.9362      32 -79.9936      33 -80.0648      34 -79.9455      35 -80.0733
      36 -80.0743      37 -98.0927      38 -98.0335      39 -98.0782      40 -98.0186
      41 -98.0633      42 -98.0549      43 -97.7573      44 -98.0353      45 -98.0701
      46 -97.7539      47 -98.0444      48 -98.0477      49 -97.8164      50 -98.0920
      51 -97.9488      52 -97.9810      53 -97.9889      54 -98.1955      55 -97.9376
      56 -97.8851      57 -98.4302      58 -97.9987      59 -97.9773      60 -98.0350
      61 -97.8976      62 -98.0155      63 -97.9608      64 -98.0009      65 -98.2894
      66 -97.7506      67 -98.1073      68 -98.1407      69 -97.8169      70 -97.9848
      71 -98.0699      72 -97.8147      73 -98.0741      74 -98.3495      75 -97.7782
      76 -98.2104      77 -98.0593      78 -98.0444      79 -98.0102      80 -98.1692
      81 -98.0163      82 -98.0778      83 -98.0243
```

The point-charge model gives +0.224 eV for the images. Beyond 6.83 Å the 46 far atoms' potentials differ from the model's by +0.141 V, with a scatter of 0.022 V. So E_corr = 0.224 − (+1)(0.141) = +0.083 eV.

E_defect − E_perfect = −1630.1547 − (−1653.2323) = 23.078 eV.

With the second sampling of k the same atoms gave this.

```
   1 F= -.16301062E+04 E0= -.16301062E+04  d E =-.585506E-23
```

There the difference is −1630.1062 − (−1653.1845) = 23.078 eV. The error bar is √(0.001² + 0.022² + 0.001²), which is rounded to 0.02 eV.

Against the pure elements, with E_F = 0, E_f = 23.078 + (0.083) + (−24.341) + (+1)(2.133) = 0.95 ± 0.02 eV. It becomes 0.95 + (−0.39) = 0.57 eV when fixed by the rival phases.

##### Charge +1, another start, from the atoms of charge 0

VASP printed this energy after each step of the relaxation, in eV, and then these last iterations.

```
   1 F= -.16298153E+04 E0= -.16298153E+04  d E =-.204038E-25
   1 F= -.16300040E+04 E0= -.16300040E+04  d E =-.163000E+04
   2 F= -.16300510E+04 E0= -.16300510E+04  d E =-.163005E+04
   3 F= -.16300748E+04 E0= -.16300748E+04  d E =-.163007E+04
   4 F= -.16300874E+04 E0= -.16300874E+04  d E =-.163009E+04
   5 F= -.16300953E+04 E0= -.16300953E+04  d E =-.163010E+04
   6 F= -.16301034E+04 E0= -.16301034E+04  d E =-.163010E+04
   7 F= -.16301092E+04 E0= -.16301092E+04  d E =-.163011E+04
   8 F= -.16301137E+04 E0= -.16301137E+04  d E =-.163011E+04
   9 F= -.16301191E+04 E0= -.16301191E+04  d E =-.163012E+04
  10 F= -.16301185E+04 E0= -.16301185E+04  d E =-.163012E+04
  11 F= -.16301248E+04 E0= -.16301248E+04  d E =-.163012E+04
  12 F= -.16301256E+04 E0= -.16301256E+04  d E =-.163013E+04
  13 F= -.16301263E+04 E0= -.16301263E+04  d E =-.163013E+04
  14 F= -.16301271E+04 E0= -.16301271E+04  d E =-.163013E+04
  15 F= -.16301271E+04 E0= -.16301271E+04  d E =-.163013E+04
  16 F= -.16301292E+04 E0= -.16301292E+04  d E =-.163013E+04
  17 F= -.16301294E+04 E0= -.16301294E+04  d E =-.163013E+04
  18 F= -.16301292E+04 E0= -.16301292E+04  d E =-.163013E+04
   1 F= -.16301302E+04 E0= -.16301302E+04  d E =-.800430E-24

       N       E                     dE             d eps       ncg     rms          rms(c)
...
DAV:   2    -0.163015621399E+04    0.61769E-01   -0.50007E-01  1048   0.320E+00    0.124E+00
DAV:   3    -0.163013239661E+04    0.23817E-01   -0.91301E-02  1008   0.104E+00    0.893E-01
DAV:   4    -0.163012805101E+04    0.43456E-02   -0.70207E-02  1192   0.137E+00    0.308E-01
DAV:   5    -0.163013052965E+04   -0.24786E-02   -0.34135E-02  1064   0.104E+00    0.548E-01
DAV:   6    -0.163013032095E+04    0.20870E-03   -0.31421E-03   960   0.423E-01    0.421E-01
DAV:   7    -0.163013016528E+04    0.15567E-03   -0.53378E-04   520   0.168E-01
   1 F= -.16301302E+04 E0= -.16301302E+04  d E =-.800430E-24

  free  energy   TOTEN  =     -1630.13016528 eV
  energy  without entropy=    -1630.13016528  energy(sigma->0) =    -1630.13016528
```

At this charge every ion could keep its nominal one. It started from an earlier relaxed structure of charge 0, whose atoms had ended in other places. In 20 steps F fell by 0.31 eV, E0 ended at −1630.1302 eV, and the largest force ended at 0.044 eV/Å. Its electrons are even in number, and this run had no unpaired spins. The relaxation and the second sampling of k took 40 min of wall time on 16 CPU cores.

Its atoms are Na 1 to 2, Cu 3 to 14, Zn 15 to 26, Ag 27 to 36 and I 37 to 83. These are the relaxed atoms nearest to the defect, and any others that moved far.

| Atom | From the defect (Å) | Offset x, y, z (Å) | Moved (Å) |
|---|---|---|---|
| Na1 | 2.27 | 2.00 0.67 −0.85 | 0.78 |
| Cu8 | 3.40 | 0.37 −3.28 0.80 | 0.79 |
| I38 | 3.79 | −3.43 −0.14 −1.61 | 0.18 |
| I80 | 3.98 | −0.45 3.74 1.30 | 0.32 |
| I74 | 4.08 | −2.91 0.58 2.80 | 0.13 |
| I65 | 4.09 | 1.25 −3.57 −1.54 | 0.15 |
| I76 | 4.11 | −2.06 −3.24 1.48 | 0.04 |
| Zn16 | 4.11 | −0.97 2.20 3.34 | 1.51 |
| I41 | 4.35 | −0.50 −0.94 −4.22 | 0.09 |
| I39 | 4.38 | −1.14 2.96 −3.02 | 0.04 |
| I57 | 4.40 | 1.31 1.13 4.05 | 0.13 |
| I49 | 4.41 | 4.16 0.41 1.40 | 0.38 |
| I54 | 4.47 | 1.95 −2.93 2.76 | 0.08 |
| Ag29 | 4.77 | −3.73 −2.86 −0.82 | 0.08 |

These pairs are much closer than any of their kind in the perfect crystal: Zn–Cu at 2.82 Å, Zn–Cu at 2.89 Å and Cu–Ag at 3.52 Å.

VASP's levels round the last filled one were these, in eV.

```
 k-point     1 :       0.2300   -0.2300    0.2500
  band No.  band energies     occupation
    359       2.5093      2.00000
    360       2.5258      2.00000
    361       2.5543      2.00000
    362       2.6157      2.00000
    363       2.6478      2.00000
    364       2.6873      2.00000
    365       4.4848      0.00000
    366       5.2645      0.00000
    367       5.5142      0.00000
    368       5.5933      0.00000
    369       5.6227      0.00000
    370       5.6499      0.00000
```

The mean potential at the atoms differs from the perfect cell's so that +0.136 eV is added to each, and the perfect cell's highest filled level, 2.796 eV, is taken away. The shares are from VASP's projections on the atoms.

| Band | Level (eV) | Filling | Atoms spanned | Largest shares |
|---|---|---|---|---|
| 364 | 0.03 | 1.00 | 13.8 | Cu4 15%, Cu12 13%, Cu7 9% |
| 365 | 1.83 | 0.00 | 6.5 | Zn16 34%, I57 10%, Cu10 9% |

VASP's potentials at the atoms were these, in eV.

```
       1 -52.0421       2 -51.0957       3 -72.2586       4 -72.2305       5 -72.8000
       6 -72.4026       7 -72.2733       8 -72.6362       9 -72.2314      10 -72.8971
      11 -72.2159      12 -72.1988      13 -72.2953      14 -72.1925      15 -41.9892
      16 -42.4080      17 -42.0093      18 -42.0149      19 -42.0535      20 -42.1013
      21 -41.9896      22 -41.9214      23 -41.9656      24 -42.0233      25 -41.9624
      26 -41.9820      27 -79.9766      28 -80.0616      29 -80.0331      30 -79.9322
      31 -79.9577      32 -80.0271      33 -80.0908      34 -79.9539      35 -80.0534
      36 -80.0383      37 -98.0829      38 -98.0241      39 -98.0605      40 -98.0494
      41 -98.0888      42 -98.0211      43 -97.7559      44 -98.0489      45 -98.0500
      46 -97.7919      47 -98.0587      48 -98.0439      49 -97.8142      50 -98.0879
      51 -97.9372      52 -97.9929      53 -97.9878      54 -98.2268      55 -97.9285
      56 -97.9162      57 -98.3517      58 -98.0208      59 -97.9771      60 -98.0372
      61 -97.9122      62 -98.0448      63 -97.9504      64 -98.0069      65 -98.3184
      66 -97.7694      67 -98.1762      68 -98.3675      69 -97.8134      70 -97.9563
      71 -98.0283      72 -97.7605      73 -98.0690      74 -98.2501      75 -97.7691
      76 -98.1861      77 -98.1407      78 -98.0063      79 -97.9951      80 -98.0208
      81 -97.9927      82 -98.0797      83 -98.0300
```

The point-charge model gives +0.224 eV for the images. Beyond 6.83 Å the 46 far atoms' potentials differ from the model's by +0.150 V, with a scatter of 0.053 V. So E_corr = 0.224 − (+1)(0.150) = +0.074 eV.

E_defect − E_perfect = −1630.1302 − (−1653.2323) = 23.102 eV.

With the second sampling of k the same atoms gave this.

```
   1 F= -.16300842E+04 E0= -.16300842E+04  d E =-.150648E-32
```

There the difference is −1630.0842 − (−1653.1845) = 23.100 eV. The error bar is √(0.002² + 0.053² + 0.002²), which is rounded to 0.06 eV.

Against the pure elements, with E_F = 0, E_f = 23.102 + (0.074) + (−24.341) + (+1)(2.133) = 0.97 ± 0.06 eV. It becomes 0.97 + (−0.39) = 0.58 eV when fixed by the rival phases. The first start shown for this charge has a formation energy lower by 0.016 eV, and that one counts.

##### Charge 0, from the atoms of charge −1

VASP printed this energy after each step of the relaxation, in eV, and then these last iterations.

```
   1 F= -.16258782E+04 E0= -.16258782E+04  d E =-.513471E-04  mag=     1.0009
   1 F= -.16259907E+04 E0= -.16259907E+04  d E =-.162599E+04  mag=     1.0002
   2 F= -.16260802E+04 E0= -.16260802E+04  d E =-.162608E+04  mag=     1.0001
   3 F= -.16261146E+04 E0= -.16261146E+04  d E =-.162611E+04  mag=     0.9999
   4 F= -.16261300E+04 E0= -.16261300E+04  d E =-.162613E+04  mag=     1.0000
   5 F= -.16261394E+04 E0= -.16261394E+04  d E =-.162614E+04  mag=     1.0000
   6 F= -.16261342E+04 E0= -.16261342E+04  d E =-.162613E+04  mag=     1.0000
   7 F= -.16261462E+04 E0= -.16261462E+04  d E =-.162615E+04  mag=     1.0000
   8 F= -.16261470E+04 E0= -.16261470E+04  d E =-.162615E+04  mag=     1.0000
   9 F= -.16261525E+04 E0= -.16261525E+04  d E =-.162615E+04  mag=     1.0000
  10 F= -.16261536E+04 E0= -.16261536E+04  d E =-.162615E+04  mag=     1.0000
  11 F= -.16261560E+04 E0= -.16261560E+04  d E =-.162616E+04  mag=     1.0000
  12 F= -.16261558E+04 E0= -.16261558E+04  d E =-.162616E+04  mag=     1.0000
  13 F= -.16261566E+04 E0= -.16261566E+04  d E =-.162616E+04  mag=     1.0000
   1 F= -.16261565E+04 E0= -.16261565E+04  d E =-.100145E-35  mag=     1.0000

       N       E                     dE             d eps       ncg     rms          rms(c)
...
DAV:   4    -0.162615723616E+04    0.66903E-02   -0.62416E-02  2370   0.148E+00    0.411E-01
DAV:   5    -0.162615755596E+04   -0.31980E-03   -0.35710E-02  2430   0.134E+00    0.475E-01
DAV:   6    -0.162615725387E+04    0.30210E-03   -0.49371E-03  2160   0.471E-01    0.370E-01
DAV:   7    -0.162615704319E+04    0.21068E-03   -0.11597E-03  1380   0.167E-01    0.234E-01
DAV:   8    -0.162615662088E+04    0.42231E-03   -0.21598E-03  1995   0.517E-01    0.148E-01
DAV:   9    -0.162615654022E+04    0.80664E-04   -0.13247E-03  1650   0.175E-01
   1 F= -.16261565E+04 E0= -.16261565E+04  d E =-.100145E-35  mag=     1.0000

  free  energy   TOTEN  =     -1626.15654022 eV
  energy  without entropy=    -1626.15654022  energy(sigma->0) =    -1626.15654022
```

It has 1 electron more than the nominal charges would give. It started from an earlier relaxed structure of charge −1, whose atoms had ended in other places. In 15 steps F fell by 0.28 eV, E0 ended at −1626.1565 eV, and the largest force ended at 0.031 eV/Å. The cell's moment is 1.00 μB. The relaxation and the second sampling of k took 27 min of wall time on 60 CPU cores.

Its atoms are Na 1 to 2, Cu 3 to 14, Zn 15 to 26, Ag 27 to 36 and I 37 to 83. These are the relaxed atoms nearest to the defect, and any others that moved far or hold much spin, with the moments that VASP found in their spheres.

| Atom | From the defect (Å) | Offset x, y, z (Å) | Moved (Å) | Moment (μB) |
|---|---|---|---|---|
| Zn16 | 2.07 | −0.35 0.40 2.00 | 1.08 | 0.13 |
| Na1 | 2.11 | 1.83 0.71 −0.79 | 0.94 | 0.00 |
| Cu8 | 2.19 | 0.11 −1.89 1.08 | 0.74 | 0.15 |
| I80 | 3.24 | −0.29 3.07 0.99 | 1.08 | 0.03 |
| I65 | 3.62 | 0.95 −3.26 −1.26 | 0.54 | 0.01 |
| I38 | 3.75 | −3.39 −0.15 −1.60 | 0.22 | 0.00 |
| I76 | 4.08 | −2.17 −3.08 1.55 | 0.17 | 0.02 |
| I74 | 4.14 | −2.89 0.57 2.91 | 0.15 | 0.04 |
| I54 | 4.36 | 1.90 −2.80 2.76 | 0.09 | 0.05 |
| I49 | 4.39 | 4.14 0.51 1.37 | 0.43 | 0.00 |
| I41 | 4.42 | −0.47 −0.87 −4.30 | 0.21 | 0.00 |
| I57 | 4.43 | 1.23 1.12 4.11 | 0.12 | 0.04 |
| I39 | 4.44 | −1.08 2.97 −3.12 | 0.14 | 0.00 |
| Ag35 | 4.66 | −4.46 1.16 0.66 | 0.13 | 0.00 |
| Ag33 | 6.24 | 1.16 −6.07 −0.82 | 0.38 | 0.00 |

These pairs are much closer than any of their kind in the perfect crystal: Zn–Cu at 2.52 Å, Zn–Na at 3.55 Å and Na–Cu at 3.63 Å.

VASP's levels round the last filled one were these, in eV.

```
 spin component 1
 k-point     1 :       0.2300   -0.2300    0.2500
  band No.  band energies     occupation
    360       2.5082      1.00000
    361       2.5429      1.00000
    362       2.5656      1.00000
    363       2.5912      1.00000
    364       2.6477      1.00000
    365       2.7475      1.00000
    366       5.2187      0.00000
    367       5.4100      0.00000
    368       5.5415      0.00000
    369       5.5603      0.00000
    370       5.6038      0.00000
    371       5.6169      0.00000
 spin component 2
 k-point     1 :       0.2300   -0.2300    0.2500
  band No.  band energies     occupation
    359       2.4870      1.00000
    360       2.5140      1.00000
    361       2.5510      1.00000
    362       2.5773      1.00000
    363       2.5973      1.00000
    364       2.6639      1.00000
    365       3.3308      0.00000
    366       5.2385      0.00000
    367       5.4395      0.00000
    368       5.5496      0.00000
    369       5.5791      0.00000
    370       5.6138      0.00000
```

The mean potential at the atoms differs from the perfect cell's so that +0.127 eV is added to each, and the perfect cell's highest filled level, 2.796 eV, is taken away. The shares are from VASP's projections on the atoms.

| Spin | Band | Level (eV) | Filling | Atoms spanned | Largest shares |
|---|---|---|---|---|---|
| up | 365 | 0.08 | 1.00 | 15.9 | Cu8 16%, Zn16 10%, Cu10 9% |
| up | 366 | 2.55 | 0.00 | 47.6 | Zn20 9%, I65 3%, Ag33 3% |
| down | 364 | −0.01 | 1.00 | 19.8 | Cu10 9%, Cu9 9%, Cu5 9% |
| down | 365 | 0.66 | 0.00 | 7.1 | Cu8 26%, Zn16 23%, I54 7% |

E_defect − E_perfect = −1626.1565 − (−1653.2323) = 27.076 eV.

With the second sampling of k the same atoms gave this.

```
   1 F= -.16261096E+04 E0= -.16261096E+04  d E =-.235051E-16  mag=     0.9999
```

There the difference is −1626.1096 − (−1653.1845) = 27.075 eV. The error bar is √(0.001² + 0.001²), which is rounded to 0.01 eV.

Against the pure elements, with E_F = 0, E_f = 27.076 + (−24.341) = 2.73 ± 0.01 eV. It becomes 2.73 + (−0.39) = 2.35 eV when fixed by the rival phases.

##### Charge 0, another start

VASP printed this energy after each step of the relaxation, in eV, and then these last iterations.

```
   1 F= -.16250006E+04 E0= -.16250006E+04  d E =-.105361E-03  mag=     0.9968
   1 F= -.16251984E+04 E0= -.16251984E+04  d E =-.162520E+04  mag=     1.0005
   2 F= -.16253878E+04 E0= -.16253878E+04  d E =-.162539E+04  mag=     0.9997
   3 F= -.16254676E+04 E0= -.16254676E+04  d E =-.162547E+04  mag=     0.9999
   4 F= -.16255942E+04 E0= -.16255942E+04  d E =-.162559E+04  mag=     1.0000
   5 F= -.16257050E+04 E0= -.16257050E+04  d E =-.162571E+04  mag=     0.9999
   6 F= -.16257743E+04 E0= -.16257743E+04  d E =-.162577E+04  mag=     1.0000
   7 F= -.16258390E+04 E0= -.16258390E+04  d E =-.162584E+04  mag=     1.0002
   8 F= -.16258677E+04 E0= -.16258677E+04  d E =-.162587E+04  mag=     0.9999
   9 F= -.16258834E+04 E0= -.16258834E+04  d E =-.162588E+04  mag=     0.9999
  10 F= -.16258930E+04 E0= -.16258930E+04  d E =-.162589E+04  mag=     1.0000
  11 F= -.16258999E+04 E0= -.16258999E+04  d E =-.162590E+04  mag=     1.0000
  12 F= -.16259061E+04 E0= -.16259061E+04  d E =-.162591E+04  mag=     1.0000
  13 F= -.16259104E+04 E0= -.16259104E+04  d E =-.162591E+04  mag=     1.0000
  14 F= -.16259155E+04 E0= -.16259155E+04  d E =-.162592E+04  mag=     1.0000
  15 F= -.16259142E+04 E0= -.16259142E+04  d E =-.162591E+04  mag=     1.0000
  16 F= -.16259225E+04 E0= -.16259225E+04  d E =-.162592E+04  mag=     1.0000
  17 F= -.16259242E+04 E0= -.16259242E+04  d E =-.162592E+04  mag=     1.0000
  18 F= -.16259278E+04 E0= -.16259278E+04  d E =-.162593E+04  mag=     1.0000
  19 F= -.16259097E+04 E0= -.16259097E+04  d E =-.162591E+04  mag=     1.0000
  20 F= -.16259270E+04 E0= -.16259270E+04  d E =-.162593E+04  mag=     1.0000
  21 F= -.16259166E+04 E0= -.16259166E+04  d E =-.162592E+04  mag=     1.0000
  22 F= -.16259292E+04 E0= -.16259292E+04  d E =-.162593E+04  mag=     1.0000
  23 F= -.16259291E+04 E0= -.16259291E+04  d E =-.162593E+04  mag=     1.0000
  24 F= -.16259315E+04 E0= -.16259315E+04  d E =-.162593E+04  mag=     1.0000
   1 F= -.16259323E+04 E0= -.16259323E+04  d E =-.884883E-25  mag=     1.0000

       N       E                     dE             d eps       ncg     rms          rms(c)
...
DAV:   2    -0.162595401246E+04    0.46951E-01   -0.29766E-01  1755   0.129E+00    0.103E+00
DAV:   3    -0.162593466022E+04    0.19352E-01   -0.71930E-02  2145   0.111E+00    0.594E-01
DAV:   4    -0.162593264638E+04    0.20138E-02   -0.33532E-02  2415   0.110E+00    0.294E-01
DAV:   5    -0.162593245047E+04    0.19591E-03   -0.11892E-02  2535   0.844E-01    0.250E-01
DAV:   6    -0.162593238931E+04    0.61165E-04   -0.23403E-03  1950   0.326E-01    0.204E-01
DAV:   7    -0.162593227937E+04    0.10994E-03   -0.32011E-04  1050   0.134E-01
   1 F= -.16259323E+04 E0= -.16259323E+04  d E =-.884883E-25  mag=     1.0000

  free  energy   TOTEN  =     -1625.93227937 eV
  energy  without entropy=    -1625.93227937  energy(sigma->0) =    -1625.93227937
```

It has 1 electron more than the nominal charges would give. It started from PET-MAD's structure, slightly shaken. In 26 steps F fell by 0.93 eV, E0 ended at −1625.9323 eV, and the largest force ended at 0.033 eV/Å. The cell's moment is 1.00 μB. The relaxation and the second sampling of k took 21 min of wall time on 60 CPU cores.

Its atoms are Na 1 to 2, Cu 3 to 14, Zn 15 to 26, Ag 27 to 36 and I 37 to 83. These are the relaxed atoms nearest to the defect, and any others that moved far or hold much spin, with the moments that VASP found in their spheres.

| Atom | From the defect (Å) | Offset x, y, z (Å) | Moved (Å) | Moment (μB) |
|---|---|---|---|---|
| Na1 | 2.17 | 1.85 0.95 −0.62 | 0.91 | 0.00 |
| I80 | 3.38 | −0.29 3.23 0.95 | 0.95 | 0.03 |
| Cu8 | 3.42 | 0.36 −3.30 0.80 | 0.81 | 0.00 |
| I38 | 3.82 | −3.47 −0.13 −1.59 | 0.16 | 0.00 |
| I74 | 4.04 | −2.89 0.50 2.78 | 0.21 | 0.05 |
| I65 | 4.10 | 1.23 −3.59 −1.54 | 0.14 | 0.00 |
| I76 | 4.12 | −2.07 −3.23 1.49 | 0.04 | 0.00 |
| I41 | 4.36 | −0.49 −0.95 −4.22 | 0.11 | 0.00 |
| I39 | 4.41 | −1.12 2.94 −3.09 | 0.09 | 0.00 |
| Zn16 | 4.41 | −1.02 2.47 3.51 | 1.80 | 0.22 |
| I57 | 4.44 | 1.42 1.09 4.06 | 0.24 | 0.06 |
| I49 | 4.45 | 4.19 0.41 1.41 | 0.35 | 0.00 |
| I54 | 4.48 | 1.95 −2.95 2.76 | 0.08 | 0.00 |
| Ag29 | 4.74 | −3.71 −2.85 −0.82 | 0.06 | 0.00 |
| Cu5 | 6.12 | −3.35 2.28 4.59 | 0.41 | 0.07 |
| Cu10 | 6.30 | 0.16 2.66 5.72 | 0.36 | 0.09 |

These pairs are much closer than any of their kind in the perfect crystal: Zn–Cu at 2.50 Å, Zn–Cu at 2.57 Å and Cu–Ag at 3.52 Å.

VASP's levels round the last filled one were these, in eV.

```
 spin component 1
 k-point     1 :       0.2300   -0.2300    0.2500
  band No.  band energies     occupation
    360       2.5188      1.00000
    361       2.5380      1.00000
    362       2.5705      1.00000
    363       2.5930      1.00000
    364       2.6562      1.00000
    365       4.0629      1.00000
    366       5.2396      0.00000
    367       5.4933      0.00000
    368       5.5755      0.00000
    369       5.5960      0.00000
    370       5.6281      0.00000
    371       5.6533      0.00000
 spin component 2
 k-point     1 :       0.2300   -0.2300    0.2500
  band No.  band energies     occupation
    359       2.4988      1.00000
    360       2.5287      1.00000
    361       2.5485      1.00000
    362       2.5818      1.00000
    363       2.5971      1.00000
    364       2.6685      1.00000
    365       4.5897      0.00000
    366       5.2575      0.00000
    367       5.4992      0.00000
    368       5.5844      0.00000
    369       5.6007      0.00000
    370       5.6343      0.00000
```

The mean potential at the atoms differs from the perfect cell's so that +0.120 eV is added to each, and the perfect cell's highest filled level, 2.796 eV, is taken away. The shares are from VASP's projections on the atoms.

| Spin | Band | Level (eV) | Filling | Atoms spanned | Largest shares |
|---|---|---|---|---|---|
| up | 365 | 1.39 | 1.00 | 7.4 | Zn16 28%, Cu10 16%, Cu5 12% |
| up | 366 | 2.56 | 0.00 | 54.8 | Zn20 6%, Zn17 4%, Zn26 3% |
| down | 364 | −0.01 | 1.00 | 19.3 | Cu6 11%, Cu3 8%, Cu4 8% |
| down | 365 | 1.91 | 0.00 | 7.6 | Zn16 29%, Cu10 14%, Cu5 10% |

E_defect − E_perfect = −1625.9323 − (−1653.2323) = 27.300 eV.

With the second sampling of k the same atoms gave this.

```
   1 F= -.16258859E+04 E0= -.16258859E+04  d E =-.789463E-33  mag=     1.0000
```

There the difference is −1625.8859 − (−1653.1845) = 27.299 eV. The error bar is √(0.001² + 0.001²), which is rounded to 0.01 eV.

Against the pure elements, with E_F = 0, E_f = 27.300 + (−24.341) = 2.96 ± 0.01 eV. It becomes 2.96 + (−0.39) = 2.57 eV when fixed by the rival phases. The first start shown for this charge has a formation energy lower by 0.224 eV, and that one counts.

Another start, from the atoms of charge +1, ended at nearly the same energy, in 23 min of wall time on 60 CPU cores.

```
1 F= -.16259315E+04 E0= -.16259315E+04  d E =-.273263E-27  mag=     1.0000
```

##### Charge −1

VASP printed this energy after each step of the relaxation, in eV, and then these last iterations.

```
   1 F= -.16206359E+04 E0= -.16206359E+04  d E =-.571266E-33
   1 F= -.16211540E+04 E0= -.16211540E+04  d E =-.162115E+04
   2 F= -.16216228E+04 E0= -.16216228E+04  d E =-.162162E+04
   3 F= -.16220459E+04 E0= -.16220459E+04  d E =-.162205E+04
   4 F= -.16224139E+04 E0= -.16224139E+04  d E =-.162241E+04
   5 F= -.16227933E+04 E0= -.16227933E+04  d E =-.162279E+04
   6 F= -.16226997E+04 E0= -.16226997E+04  d E =-.162270E+04
   7 F= -.16229212E+04 E0= -.16229212E+04  d E =-.162292E+04
   8 F= -.16229599E+04 E0= -.16229599E+04  d E =-.162296E+04
   9 F= -.16230069E+04 E0= -.16230069E+04  d E =-.162301E+04
  10 F= -.16230257E+04 E0= -.16230257E+04  d E =-.162303E+04
  11 F= -.16230405E+04 E0= -.16230405E+04  d E =-.162304E+04
  12 F= -.16230359E+04 E0= -.16230359E+04  d E =-.162304E+04
  13 F= -.16230553E+04 E0= -.16230553E+04  d E =-.162306E+04
  14 F= -.16230605E+04 E0= -.16230605E+04  d E =-.162306E+04
  15 F= -.16230631E+04 E0= -.16230631E+04  d E =-.162306E+04
  16 F= -.16230648E+04 E0= -.16230648E+04  d E =-.162306E+04
  17 F= -.16230644E+04 E0= -.16230644E+04  d E =-.162306E+04
  18 F= -.16230673E+04 E0= -.16230673E+04  d E =-.162307E+04
  19 F= -.16230680E+04 E0= -.16230680E+04  d E =-.162307E+04
   1 F= -.16230692E+04 E0= -.16230692E+04  d E =-.258184E-30

       N       E                     dE             d eps       ncg     rms          rms(c)
DAV:   1    -0.162312185821E+04   -0.16231E+04   -0.50651E+00   872   0.435E+00    0.331E+00
DAV:   2    -0.162308489437E+04    0.36964E-01   -0.29810E-01   852   0.167E+00    0.100E+00
DAV:   3    -0.162306964409E+04    0.15250E-01   -0.68404E-02  1032   0.102E+00    0.644E-01
DAV:   4    -0.162306885094E+04    0.79315E-03   -0.33159E-02  1152   0.742E-01    0.281E-01
DAV:   5    -0.162306924240E+04   -0.39146E-03   -0.86905E-03  1272   0.547E-01    0.259E-01
DAV:   6    -0.162306922914E+04    0.13259E-04   -0.14506E-03   760   0.273E-01
   1 F= -.16230692E+04 E0= -.16230692E+04  d E =-.258184E-30

  free  energy   TOTEN  =     -1623.06922914 eV
  energy  without entropy=    -1623.06922914  energy(sigma->0) =    -1623.06922914
```

It has 2 electrons more than the nominal charges would give. It started from the perfect crystal's positions, slightly shaken. In 21 steps F fell by 2.43 eV, E0 ended at −1623.0692 eV, and the largest force ended at 0.024 eV/Å. Its electrons are even in number, and this run had no unpaired spins. The relaxation and the second sampling of k took 42 min of wall time on 16 CPU cores.

Its atoms are Na 1 to 2, Cu 3 to 14, Zn 15 to 26, Ag 27 to 36 and I 37 to 83. These are the relaxed atoms nearest to the defect, and any others that moved far.

| Atom | From the defect (Å) | Offset x, y, z (Å) | Moved (Å) |
|---|---|---|---|
| Zn16 | 1.65 | −0.30 0.42 1.57 | 1.20 |
| Cu8 | 1.94 | 0.23 −1.74 0.82 | 0.77 |
| Na1 | 2.03 | 1.83 0.49 −0.73 | 0.99 |
| I80 | 3.65 | −0.44 3.40 1.27 | 0.65 |
| I65 | 3.73 | 1.02 −3.33 −1.31 | 0.43 |
| I38 | 3.78 | −3.43 −0.12 −1.59 | 0.18 |
| I76 | 4.03 | −2.03 −3.11 1.55 | 0.10 |
| I74 | 4.10 | −2.86 0.60 2.87 | 0.13 |
| I54 | 4.37 | 1.92 −2.84 2.71 | 0.04 |
| I57 | 4.38 | 1.23 1.17 4.04 | 0.06 |
| I41 | 4.38 | −0.51 −0.90 −4.26 | 0.15 |
| I39 | 4.41 | −1.14 2.98 −3.05 | 0.06 |
| I49 | 4.45 | 4.20 0.51 1.40 | 0.38 |
| Ag35 | 4.67 | −4.46 1.21 0.70 | 0.15 |
| I69 | 4.74 | 2.91 3.32 −1.72 | 0.30 |
| Ag33 | 6.30 | 1.15 −6.14 −0.83 | 0.32 |

These pairs are much closer than any of their kind in the perfect crystal: Zn–Cu at 2.35 Å, Zn–Na at 3.13 Å and Na–Cu at 3.15 Å.

VASP's levels round the last filled one were these, in eV.

```
 k-point     1 :       0.2300   -0.2300    0.2500
  band No.  band energies     occupation
    360       2.5262      2.00000
    361       2.5471      2.00000
    362       2.6072      2.00000
    363       2.6715      2.00000
    364       2.7291      2.00000
    365       2.9567      2.00000
    366       5.2201      0.00000
    367       5.4293      0.00000
    368       5.5159      0.00000
    369       5.5417      0.00000
    370       5.5920      0.00000
    371       5.6277      0.00000
```

The mean potential at the atoms differs from the perfect cell's so that +0.110 eV is added to each, and the perfect cell's highest filled level, 2.796 eV, is taken away. The shares are from VASP's projections on the atoms.

| Band | Level (eV) | Filling | Atoms spanned | Largest shares |
|---|---|---|---|---|
| 365 | 0.27 | 1.00 | 7.8 | Cu8 30%, Zn16 12%, Cu10 8% |
| 366 | 2.53 | 0.00 | 52.5 | Zn20 7%, Zn22 3%, Zn26 3% |

VASP's potentials at the atoms were these, in eV.

```
       1 -51.4750       2 -51.2833       3 -72.3466       4 -72.3947       5 -72.1971
       6 -72.1372       7 -72.4155       8 -72.0812       9 -72.3555      10 -72.1510
      11 -72.3641      12 -72.3647      13 -72.3292      14 -72.3773      15 -42.1018
      16 -40.7743      17 -42.0342      18 -42.0902      19 -42.0630      20 -42.1618
      21 -42.0656      22 -42.1468      23 -42.0908      24 -42.0112      25 -42.0588
      26 -42.1216      27 -80.0958      28 -79.9584      29 -80.0648      30 -80.0599
      31 -80.1185      32 -80.0742      33 -80.1402      34 -80.1042      35 -79.9176
      36 -79.8974      37 -98.1349      38 -98.0368      39 -98.0524      40 -98.0008
      41 -98.1372      42 -98.1671      43 -97.9029      44 -98.1911      45 -98.1986
      46 -97.8911      47 -98.1402      48 -98.1470      49 -97.7945      50 -98.1869
      51 -98.1309      52 -98.1415      53 -98.0433      54 -97.9602      55 -98.0263
      56 -98.0495      57 -97.4013      58 -98.1739      59 -98.0030      60 -98.1518
      61 -98.0389      62 -98.1555      63 -98.0608      64 -98.1267      65 -98.1250
      66 -97.7566      67 -98.1051      68 -98.0803      69 -97.7634      70 -98.0401
      71 -98.1287      72 -97.8212      73 -98.1312      74 -97.4524      75 -98.0013
      76 -97.9103      77 -98.0677      78 -98.1828      79 -98.0549      80 -97.4653
      81 -98.1926      82 -98.0031      83 -98.0155
```

The point-charge model gives +0.224 eV for the images. Beyond 6.83 Å the 46 far atoms' potentials differ from the model's by +0.100 V, with a scatter of 0.028 V. So E_corr = 0.224 − (−1)(0.100) = +0.324 eV.

E_defect − E_perfect = −1623.0692 − (−1653.2323) = 30.163 eV.

With the second sampling of k the same atoms gave this.

```
   1 F= -.16230169E+04 E0= -.16230169E+04  d E =-.154219E-25
```

There the difference is −1623.0169 − (−1653.1845) = 30.168 eV. The error bar is √(0.005² + 0.028² + 0.001²), which is rounded to 0.03 eV.

Against the pure elements, with E_F = 0, E_f = 30.163 + (0.324) + (−24.341) + (−1)(2.133) = 4.01 ± 0.03 eV. It becomes 4.01 + (−0.39) = 3.63 eV when fixed by the rival phases.

##### Charge −1, another start, from the atoms of charge 0

VASP printed this energy after each step of the relaxation, in eV, and then these last iterations.

```
   1 F= -.16212396E+04 E0= -.16212396E+04  d E =-.394951E-30
   1 F= -.16214069E+04 E0= -.16214069E+04  d E =-.162141E+04
   2 F= -.16214761E+04 E0= -.16214761E+04  d E =-.162148E+04
   3 F= -.16214979E+04 E0= -.16214979E+04  d E =-.162150E+04
   4 F= -.16215258E+04 E0= -.16215258E+04  d E =-.162153E+04
   5 F= -.16215468E+04 E0= -.16215468E+04  d E =-.162155E+04
   6 F= -.16216059E+04 E0= -.16216059E+04  d E =-.162161E+04
   7 F= -.16217023E+04 E0= -.16217023E+04  d E =-.162170E+04
   8 F= -.16215510E+04 E0= -.16215510E+04  d E =-.162155E+04
   9 F= -.16217875E+04 E0= -.16217875E+04  d E =-.162179E+04
  10 F= -.16218233E+04 E0= -.16218233E+04  d E =-.162182E+04
  11 F= -.16218434E+04 E0= -.16218434E+04  d E =-.162184E+04
  12 F= -.16218600E+04 E0= -.16218600E+04  d E =-.162186E+04
  13 F= -.16218584E+04 E0= -.16218584E+04  d E =-.162186E+04
  14 F= -.16218773E+04 E0= -.16218773E+04  d E =-.162188E+04
  15 F= -.16218827E+04 E0= -.16218827E+04  d E =-.162188E+04
  16 F= -.16218816E+04 E0= -.16218816E+04  d E =-.162188E+04
  17 F= -.16218878E+04 E0= -.16218878E+04  d E =-.162189E+04
  18 F= -.16218877E+04 E0= -.16218877E+04  d E =-.162189E+04
   1 F= -.16218893E+04 E0= -.16218893E+04  d E =-.183226E-34

       N       E                     dE             d eps       ncg     rms          rms(c)
...
DAV:   2    -0.162190705615E+04    0.36125E-01   -0.32628E-01  1040   0.283E+00    0.994E-01
DAV:   3    -0.162189138403E+04    0.15672E-01   -0.64634E-02  1064   0.104E+00    0.717E-01
DAV:   4    -0.162188871083E+04    0.26732E-02   -0.43035E-02  1240   0.110E+00    0.294E-01
DAV:   5    -0.162188957590E+04   -0.86508E-03   -0.19111E-02  1192   0.770E-01    0.384E-01
DAV:   6    -0.162188943963E+04    0.13627E-03   -0.19734E-03   848   0.304E-01    0.288E-01
DAV:   7    -0.162188930223E+04    0.13741E-03   -0.36524E-04   456   0.128E-01
   1 F= -.16218893E+04 E0= -.16218893E+04  d E =-.183226E-34

  free  energy   TOTEN  =     -1621.88930223 eV
  energy  without entropy=    -1621.88930223  energy(sigma->0) =    -1621.88930223
```

It has 2 electrons more than the nominal charges would give. It started from an earlier relaxed structure of charge 0, whose atoms had ended in other places. In 20 steps F fell by 0.65 eV, E0 ended at −1621.8893 eV, and the largest force ended at 0.028 eV/Å. Its electrons are even in number, and this run had no unpaired spins. The relaxation and the second sampling of k took 46 min of wall time on 16 CPU cores.

Its atoms are Na 1 to 2, Cu 3 to 14, Zn 15 to 26, Ag 27 to 36 and I 37 to 83. These are the relaxed atoms nearest to the defect, and any others that moved far.

| Atom | From the defect (Å) | Offset x, y, z (Å) | Moved (Å) |
|---|---|---|---|
| Na1 | 2.28 | 1.98 0.89 −0.68 | 0.76 |
| I80 | 3.06 | −0.12 3.02 0.43 | 1.50 |
| Cu8 | 3.45 | 0.33 −3.34 0.81 | 0.84 |
| I38 | 3.78 | −3.45 −0.11 −1.53 | 0.20 |
| I74 | 4.08 | −2.97 0.43 2.77 | 0.29 |
| I65 | 4.09 | 1.17 −3.60 −1.54 | 0.15 |
| I76 | 4.15 | −2.08 −3.23 1.56 | 0.05 |
| Zn16 | 4.26 | −0.80 2.96 2.95 | 1.74 |
| I41 | 4.33 | −0.56 −0.96 −4.19 | 0.09 |
| I49 | 4.46 | 4.19 0.42 1.47 | 0.33 |
| I54 | 4.49 | 1.94 −2.97 2.75 | 0.09 |
| I39 | 4.50 | −1.14 2.92 −3.23 | 0.26 |
| I57 | 4.63 | 1.53 1.07 4.24 | 0.40 |
| Ag29 | 4.72 | −3.73 −2.80 −0.72 | 0.03 |
| Cu5 | 5.60 | −2.60 2.42 4.33 | 1.23 |
| Cu10 | 5.83 | −0.30 2.63 5.19 | 1.07 |

These pairs are much closer than any of their kind in the perfect crystal: Zn–Cu at 2.32 Å, Zn–Cu at 2.33 Å, Cu–Cu at 2.46 Å and Cu–Ag at 3.51 Å.

VASP's levels round the last filled one were these, in eV.

```
 k-point     1 :       0.2300   -0.2300    0.2500
  band No.  band energies     occupation
    360       2.5540      2.00000
    361       2.5773      2.00000
    362       2.7181      2.00000
    363       2.7602      2.00000
    364       2.8029      2.00000
    365       3.8734      2.00000
    366       5.2172      0.00000
    367       5.4915      0.00000
    368       5.5577      0.00000
    369       5.5693      0.00000
    370       5.6283      0.00000
    371       5.6715      0.00000
```

The mean potential at the atoms differs from the perfect cell's so that +0.110 eV is added to each, and the perfect cell's highest filled level, 2.796 eV, is taken away. The shares are from VASP's projections on the atoms.

| Band | Level (eV) | Filling | Atoms spanned | Largest shares |
|---|---|---|---|---|
| 364 | 0.12 | 1.00 | 6.7 | Cu10 28%, Cu6 22%, Cu5 10% |
| 365 | 1.19 | 1.00 | 7.4 | Cu10 22%, Cu5 19%, Zn16 19% |
| 366 | 2.53 | 0.00 | 59.6 | Zn17 4%, Zn20 4%, Zn22 4% |

VASP's potentials at the atoms were these, in eV.

```
       1 -51.9544       2 -51.2425       3 -72.3638       4 -72.4108       5 -72.0742
       6 -72.1054       7 -72.4198       8 -72.7117       9 -72.2185      10 -72.0302
      11 -72.3817      12 -72.3711      13 -72.2984      14 -72.3614      15 -42.0763
      16 -40.6100      17 -42.1346      18 -42.0139      19 -42.0015      20 -42.0706
      21 -41.9487      22 -42.1549      23 -42.0750      24 -42.1795      25 -42.1068
      26 -41.9670      27 -80.1209      28 -80.1708      29 -80.1626      30 -80.1006
      31 -80.1141      32 -80.0715      33 -80.2491      34 -79.9679      35 -79.7959
      36 -80.1615      37 -98.0887      38 -98.0292      39 -98.1014      40 -98.0346
      41 -98.1478      42 -98.1686      43 -97.8996      44 -98.1822      45 -98.2007
      46 -97.8608      47 -98.1235      48 -98.0491      49 -97.9024      50 -98.2289
      51 -98.1279      52 -98.0594      53 -98.1342      54 -98.2530      55 -98.0573
      56 -98.1064      57 -96.9727      58 -98.1191      59 -98.1291      60 -98.0865
      61 -97.9646      62 -98.0839      63 -98.0938      64 -98.0658      65 -98.3400
      66 -97.8074      67 -97.8236      68 -97.9413      69 -97.8574      70 -97.4798
      71 -97.6212      72 -97.7723      73 -98.0776      74 -96.9750      75 -97.9783
      76 -98.2983      77 -97.8714      78 -98.1694      79 -98.1187      80 -98.0867
      81 -98.1975      82 -98.1920      83 -98.0492
```

The point-charge model gives +0.224 eV for the images. Beyond 6.83 Å the 46 far atoms' potentials differ from the model's by +0.041 V, with a scatter of 0.138 V. So E_corr = 0.224 − (−1)(0.041) = +0.265 eV.

E_defect − E_perfect = −1621.8893 − (−1653.2323) = 31.343 eV.

With the second sampling of k the same atoms gave this.

```
   1 F= -.16218434E+04 E0= -.16218434E+04  d E =-.153600E-13
```

There the difference is −1621.8434 − (−1653.1845) = 31.341 eV. The error bar is √(0.002² + 0.138² + 0.002²), which is rounded to 0.14 eV.

Against the pure elements, with E_F = 0, E_f = 31.343 + (0.265) + (−24.341) + (−1)(2.133) = 5.13 ± 0.14 eV. It becomes 5.13 + (−0.39) = 4.75 eV when fixed by the rival phases. The first start shown for this charge has a formation energy lower by 1.121 eV, and that one counts.

##### Its transition levels

Its lowest states cross where E_F = (4.01 − (0.95))/2 = 1.53 eV, from +1 to −1.

#### The I interstitial, from void 5

##### Charge +1

VASP printed this energy after each step of the relaxation, in eV, and then these last iterations.

```
   1 F= -.16733754E+04 E0= -.16733743E+04  d E =-.219141E-02  mag=     0.0007
   1 F= -.16759737E+04 E0= -.16759716E+04  d E =-.167597E+04  mag=    -0.0125
   2 F= -.16774271E+04 E0= -.16774262E+04  d E =-.167743E+04  mag=    -0.0086
   3 F= -.16781623E+04 E0= -.16781615E+04  d E =-.167816E+04  mag=     0.0118
   4 F= -.16785158E+04 E0= -.16785153E+04  d E =-.167852E+04  mag=    -0.0027
   5 F= -.16787507E+04 E0= -.16787506E+04  d E =-.167875E+04  mag=     0.0047
   6 F= -.16788532E+04 E0= -.16788532E+04  d E =-.167885E+04  mag=    -0.0007
   7 F= -.16789634E+04 E0= -.16789634E+04  d E =-.167896E+04  mag=    -0.0000
   8 F= -.16790623E+04 E0= -.16790623E+04  d E =-.167906E+04  mag=     0.0019
   9 F= -.16791763E+04 E0= -.16791763E+04  d E =-.167918E+04  mag=    -0.0013
  10 F= -.16792535E+04 E0= -.16792535E+04  d E =-.167925E+04  mag=     0.0001
  11 F= -.16793120E+04 E0= -.16793120E+04  d E =-.167931E+04  mag=     0.0002
  12 F= -.16793568E+04 E0= -.16793568E+04  d E =-.167936E+04  mag=    -0.0001
  13 F= -.16793870E+04 E0= -.16793870E+04  d E =-.167939E+04  mag=     0.0001
  14 F= -.16794167E+04 E0= -.16794167E+04  d E =-.167942E+04  mag=     0.0001
  15 F= -.16794414E+04 E0= -.16794414E+04  d E =-.167944E+04  mag=    -0.0000
  16 F= -.16794519E+04 E0= -.16794519E+04  d E =-.167945E+04  mag=     0.0000
  17 F= -.16794608E+04 E0= -.16794608E+04  d E =-.167946E+04  mag=    -0.0003
  18 F= -.16794640E+04 E0= -.16794640E+04  d E =-.167946E+04  mag=    -0.0002
  19 F= -.16794690E+04 E0= -.16794690E+04  d E =-.167947E+04  mag=    -0.0000
  20 F= -.16794713E+04 E0= -.16794713E+04  d E =-.167947E+04  mag=    -0.0002
  21 F= -.16794719E+04 E0= -.16794719E+04  d E =-.167947E+04  mag=     0.0002
  22 F= -.16794738E+04 E0= -.16794738E+04  d E =-.167947E+04  mag=    -0.0001
  23 F= -.16794737E+04 E0= -.16794737E+04  d E =-.167947E+04  mag=     0.0000
   1 F= -.16794752E+04 E0= -.16794752E+04  d E =-.276508E-37  mag=    -0.0000

       N       E                     dE             d eps       ncg     rms          rms(c)
DAV:   1    -0.167951551619E+04   -0.16795E+04   -0.36816E+00  1770   0.357E+00    0.275E+00
DAV:   2    -0.167948752604E+04    0.27990E-01   -0.22165E-01  1860   0.143E+00    0.825E-01
DAV:   3    -0.167947639270E+04    0.11133E-01   -0.45783E-02  2010   0.667E-01    0.528E-01
DAV:   4    -0.167947484186E+04    0.15508E-02   -0.23759E-02  2250   0.574E-01    0.229E-01
DAV:   5    -0.167947524502E+04   -0.40316E-03   -0.81886E-03  2520   0.463E-01    0.280E-01
DAV:   6    -0.167947516767E+04    0.77349E-04   -0.95555E-04  1440   0.236E-01
   1 F= -.16794752E+04 E0= -.16794752E+04  d E =-.276508E-37  mag=    -0.0000

  free  energy   TOTEN  =     -1679.47516767 eV
  energy  without entropy=    -1679.47516767  energy(sigma->0) =    -1679.47516767
```

It has 2 holes more than the nominal charges would give. It started from PET-MAD's structure, with the bonds round one or two ions bent to hold the extra charge, slightly shaken. In 25 steps F fell by 6.10 eV, E0 ended at −1679.4752 eV, and the largest force ended at 0.066 eV/Å. The cell's moment is 0.00 μB. The relaxation and the second sampling of k took 36 min of wall time on 60 CPU cores.

Its atoms are Na 1 to 2, Cu 3 to 14, Zn 15 to 26, Ag 27 to 36 and I 37 to 85. These are the relaxed atoms nearest to the defect, and any others that moved far or hold much spin, with the moments that VASP found in their spheres.

| Atom | From the defect (Å) | Offset x, y, z (Å) | Moved (Å) | Moment (μB) |
|---|---|---|---|---|
| I85 (the defect's) | 0.00 | 0.00 0.00 0.00 |  | 0.00 |
| I70 | 2.89 | 1.53 2.23 −1.04 | 0.25 | 0.00 |
| I52 | 2.90 | −1.84 −1.91 1.18 | 0.57 | 0.00 |
| Na1 | 3.25 | 1.31 −2.94 0.43 | 2.22 | 0.00 |
| Ag36 | 3.70 | 0.45 3.37 1.46 | 0.13 | 0.00 |
| I39 | 3.80 | −2.73 1.49 −2.19 | 0.13 | 0.00 |
| Zn25 | 3.82 | −0.39 2.41 −2.95 | 0.15 | 0.00 |
| Zn16 | 3.88 | −2.23 −0.02 3.17 | 0.30 | 0.00 |
| I81 | 3.96 | −2.12 2.44 2.28 | 0.07 | 0.00 |
| I67 | 4.01 | 2.44 −2.27 −2.23 | 0.15 | 0.00 |
| I49 | 4.01 | 2.86 −1.27 2.51 | 0.15 | 0.00 |
| Ag32 | 4.53 | 0.41 −1.80 −4.14 | 0.09 | 0.00 |
| I41 | 4.57 | −2.08 −2.57 −3.15 | 0.14 | 0.00 |
| Ag28 | 4.76 | −3.71 2.99 0.00 | 0.11 | 0.00 |
| Cu8 | 4.96 | −1.25 −4.48 1.72 | 0.45 | 0.00 |

These pairs are much closer than any of their kind in the perfect crystal: I–I at 2.89 Å, I–I at 2.90 Å, Na–Cu at 3.25 Å and Zn–Na at 3.29 Å.

VASP's levels round the last filled one were these, in eV. The second spin's were the same.

```
 spin component 1
 k-point     1 :       0.2300   -0.2300    0.2500
  band No.  band energies     occupation
    366       2.7790      1.00000
    367       2.7949      1.00000
    368       2.8359      1.00000
    369       2.8707      1.00000
    370       2.8832      1.00000
    371       2.9531      1.00000
    372       3.9677      0.00000
    373       5.4836      0.00000
    374       5.7118      0.00000
    375       5.7758      0.00000
    376       5.8583      0.00000
    377       5.8909      0.00000
```

The mean potential at the atoms differs from the perfect cell's so that −0.109 eV is added to each, and the perfect cell's highest filled level, 2.796 eV, is taken away. The shares are from VASP's projections on the atoms.

| Band | Level (eV) | Filling | Atoms spanned | Largest shares |
|---|---|---|---|---|
| 371 | 0.05 | 1.00 | 19.7 | Cu10 9%, Cu13 9%, Cu9 9% |
| 372 | 1.06 | 0.00 | 3.5 | I85 42%, I70 23%, I52 21% |

VASP's potentials at the atoms were these, in eV.

```
       1 -51.2546       2 -50.8337       3 -72.0480       4 -72.0698       5 -72.0390
       6 -72.0911       7 -72.0686       8 -72.5879       9 -72.0075      10 -72.0095
      11 -72.0257      12 -72.0137      13 -71.9989      14 -71.9554      15 -41.7333
      16 -41.9419      17 -41.8743      18 -41.7005      19 -41.7267      20 -41.9168
      21 -41.6783      22 -41.7113      23 -41.7250      24 -41.7941      25 -41.8717
      26 -41.7110      27 -79.7243      28 -79.7685      29 -79.8455      30 -79.7084
      31 -79.8034      32 -79.7385      33 -79.8513      34 -79.7609      35 -79.7615
      36 -79.8594      37 -97.8793      38 -97.7598      39 -97.8247      40 -97.7634
      41 -97.9065      42 -97.7574      43 -97.4994      44 -97.8101      45 -97.8904
      46 -97.5650      47 -97.8873      48 -97.7959      49 -97.4942      50 -97.9285
      51 -97.7066      52 -98.4905      53 -97.7332      54 -97.7746      55 -97.9959
      56 -97.8646      57 -97.7574      58 -97.9374      59 -97.7743      60 -97.7821
      61 -97.7884      62 -97.7029      63 -97.8151      64 -97.7759      65 -97.7206
      66 -98.0795      67 -97.3487      68 -97.7571      69 -97.8284      70 -98.4022
      71 -97.7207      72 -97.8545      73 -97.5460      74 -97.7916      75 -97.8385
      76 -97.5372      77 -97.9486      78 -97.7146      79 -97.7843      80 -97.7949
      81 -97.7686      82 -97.7989      83 -97.8493      84 -97.7038      85 -98.3248
```

The point-charge model gives +0.224 eV for the images. Beyond 6.83 Å the 42 far atoms' potentials differ from the model's by −0.091 V, with a scatter of 0.042 V. So E_corr = 0.224 − (+1)(−0.091) = +0.315 eV.

E_defect − E_perfect = −1679.4752 − (−1653.2323) = −26.243 eV.

With the second sampling of k the same atoms gave this.

```
   1 F= -.16794595E+04 E0= -.16794595E+04  d E =-.718099E-17  mag=     0.0000
```

There the difference is −1679.4595 − (−1653.1845) = −26.275 eV. The error bar is √(0.032² + 0.042² + 0.002²), which is rounded to 0.05 eV.

Against the pure elements, with E_F = 0, E_f = −26.243 + (0.315) − (−24.341) + (+1)(2.133) = 0.55 ± 0.05 eV. It becomes 0.55 − (−0.39) = 0.93 eV when fixed by the rival phases.

##### Charge 0

VASP printed this energy after each step of the relaxation, in eV, and then these last iterations.

```
   1 F= -.16752345E+04 E0= -.16752345E+04  d E =-.246516E-04  mag=     0.9992
   1 F= -.16755102E+04 E0= -.16755102E+04  d E =-.167551E+04  mag=     1.0000
   2 F= -.16756371E+04 E0= -.16756371E+04  d E =-.167564E+04  mag=     1.0000
   3 F= -.16757009E+04 E0= -.16757009E+04  d E =-.167570E+04  mag=     1.0000
   4 F= -.16757422E+04 E0= -.16757422E+04  d E =-.167574E+04  mag=     1.0000
   5 F= -.16757824E+04 E0= -.16757824E+04  d E =-.167578E+04  mag=     1.0000
   6 F= -.16758061E+04 E0= -.16758061E+04  d E =-.167581E+04  mag=     1.0000
   7 F= -.16758218E+04 E0= -.16758218E+04  d E =-.167582E+04  mag=     1.0000
   8 F= -.16758389E+04 E0= -.16758389E+04  d E =-.167584E+04  mag=     1.0000
   9 F= -.16758538E+04 E0= -.16758538E+04  d E =-.167585E+04  mag=     1.0000
  10 F= -.16758617E+04 E0= -.16758617E+04  d E =-.167586E+04  mag=     1.0000
  11 F= -.16758701E+04 E0= -.16758701E+04  d E =-.167587E+04  mag=     1.0000
  12 F= -.16758682E+04 E0= -.16758682E+04  d E =-.167587E+04  mag=     1.0000
  13 F= -.16758819E+04 E0= -.16758819E+04  d E =-.167588E+04  mag=     1.0000
  14 F= -.16758731E+04 E0= -.16758731E+04  d E =-.167587E+04  mag=     1.0000
  15 F= -.16758913E+04 E0= -.16758913E+04  d E =-.167589E+04  mag=     1.0000
  16 F= -.16758913E+04 E0= -.16758913E+04  d E =-.167589E+04  mag=     1.0000
  17 F= -.16759008E+04 E0= -.16759008E+04  d E =-.167590E+04  mag=     1.0000
  18 F= -.16759015E+04 E0= -.16759015E+04  d E =-.167590E+04  mag=     1.0000
  19 F= -.16759140E+04 E0= -.16759140E+04  d E =-.167591E+04  mag=     1.0000
  20 F= -.16759091E+04 E0= -.16759091E+04  d E =-.167591E+04  mag=     1.0000
  21 F= -.16759181E+04 E0= -.16759181E+04  d E =-.167592E+04  mag=     1.0000
  22 F= -.16759127E+04 E0= -.16759127E+04  d E =-.167591E+04  mag=     1.0000
  23 F= -.16759212E+04 E0= -.16759212E+04  d E =-.167592E+04  mag=     1.0000
  24 F= -.16759194E+04 E0= -.16759194E+04  d E =-.167592E+04  mag=     1.0000
  25 F= -.16759224E+04 E0= -.16759224E+04  d E =-.167592E+04  mag=     1.0000
   1 F= -.16759212E+04 E0= -.16759212E+04  d E =-.698562E-19  mag=     1.0000

       N       E                     dE             d eps       ncg     rms          rms(c)
...
DAV:   4    -0.167592122475E+04    0.96467E-02   -0.11093E-01  2040   0.972E-01    0.535E-01
DAV:   5    -0.167592228988E+04   -0.10651E-02   -0.36889E-02  2355   0.633E-01    0.535E-01
DAV:   6    -0.167592205138E+04    0.23850E-03   -0.51385E-03  2175   0.260E-01    0.359E-01
DAV:   7    -0.167592171999E+04    0.33139E-03   -0.98096E-04  1485   0.218E-01    0.229E-01
DAV:   8    -0.167592120197E+04    0.51802E-03   -0.21049E-03  2040   0.419E-01    0.150E-01
DAV:   9    -0.167592116356E+04    0.38406E-04   -0.13612E-03  1515   0.191E-01
   1 F= -.16759212E+04 E0= -.16759212E+04  d E =-.698562E-19  mag=     1.0000

  free  energy   TOTEN  =     -1675.92116356 eV
  energy  without entropy=    -1675.92116356  energy(sigma->0) =    -1675.92116356
```

It has 1 hole more than the nominal charges would give. It started from PET-MAD's structure, slightly shaken. In 27 steps F fell by 0.69 eV, E0 ended at −1675.9212 eV, and the largest force ended at 0.084 eV/Å. The cell's moment is 1.00 μB. The relaxation and the second sampling of k took 24 min of wall time on 60 CPU cores.

Its atoms are Na 1 to 2, Cu 3 to 14, Zn 15 to 26, Ag 27 to 36 and I 37 to 85. These are the relaxed atoms nearest to the defect, and any others that moved far or hold much spin, with the moments that VASP found in their spheres.

| Atom | From the defect (Å) | Offset x, y, z (Å) | Moved (Å) | Moment (μB) |
|---|---|---|---|---|
| I85 (the defect's) | 0.00 | 0.00 0.00 0.00 |  | 0.34 |
| Na1 | 3.03 | 0.89 −2.86 0.46 | 2.02 | 0.00 |
| Ag36 | 3.13 | 0.22 2.86 1.25 | 0.29 | 0.01 |
| I70 | 3.19 | 1.49 2.49 −1.32 | 0.74 | 0.18 |
| I52 | 3.25 | −2.23 −2.10 1.07 | 0.69 | 0.13 |
| Zn25 | 3.79 | −0.52 2.31 −2.96 | 0.14 | 0.00 |
| Zn16 | 3.81 | −2.41 −0.23 2.93 | 0.14 | 0.00 |
| I39 | 3.88 | −2.87 1.34 −2.24 | 0.12 | 0.00 |
| I49 | 3.94 | 2.67 −1.42 2.52 | 0.17 | 0.00 |
| I67 | 4.03 | 2.25 −2.49 −2.23 | 0.12 | 0.00 |
| I81 | 4.04 | −2.41 2.31 2.28 | 0.14 | 0.00 |
| Ag32 | 4.54 | 0.34 −1.82 −4.14 | 0.18 | 0.00 |
| I83 | 4.72 | 1.87 2.52 3.53 | 0.19 | 0.00 |
| I41 | 4.73 | −2.21 −2.61 −3.27 | 0.15 | 0.00 |
| Cu8 | 5.09 | −1.58 −4.55 1.65 | 0.41 | 0.02 |
| I77 | 6.92 | −3.99 −5.16 2.32 | 0.30 | 0.01 |

These pairs are much closer than any of their kind in the perfect crystal: I–I at 3.19 Å, Na–Cu at 3.22 Å, I–I at 3.25 Å and Zn–Na at 3.38 Å.

VASP's levels round the last filled one were these, in eV.

```
 spin component 1
 k-point     1 :       0.2300   -0.2300    0.2500
  band No.  band energies     occupation
    367       2.7848      1.00000
    368       2.8033      1.00000
    369       2.8366      1.00000
    370       2.8529      1.00000
    371       2.9126      1.00000
    372       3.2372      1.00000
    373       5.4930      0.00000
    374       5.7409      0.00000
    375       5.8074      0.00000
    376       5.8595      0.00000
    377       5.8909      0.00000
    378       5.9218      0.00000
 spin component 2
 k-point     1 :       0.2300   -0.2300    0.2500
  band No.  band energies     occupation
    366       2.7542      1.00000
    367       2.7879      1.00000
    368       2.8054      1.00000
    369       2.8420      1.00000
    370       2.8550      1.00000
    371       2.9144      1.00000
    372       3.9828      0.00000
    373       5.4981      0.00000
    374       5.7443      0.00000
    375       5.8123      0.00000
    376       5.8636      0.00000
    377       5.8970      0.00000
```

The mean potential at the atoms differs from the perfect cell's so that −0.109 eV is added to each, and the perfect cell's highest filled level, 2.796 eV, is taken away. The shares are from VASP's projections on the atoms.

| Spin | Band | Level (eV) | Filling | Atoms spanned | Largest shares |
|---|---|---|---|---|---|
| up | 372 | 0.33 | 1.00 | 4.5 | I85 36%, I70 23%, I52 19% |
| up | 373 | 2.59 | 0.00 | 61.6 | Zn20 4%, Zn17 4%, Zn16 3% |
| down | 371 | 0.01 | 1.00 | 20.8 | Cu4 9%, Cu12 8%, Cu10 7% |
| down | 372 | 1.08 | 0.00 | 3.4 | I85 46%, I70 24%, I52 17% |

E_defect − E_perfect = −1675.9212 − (−1653.2323) = −22.689 eV.

With the second sampling of k the same atoms gave this.

```
   1 F= -.16758908E+04 E0= -.16758908E+04  d E =-.246407E-24  mag=     1.0000
```

There the difference is −1675.8908 − (−1653.1845) = −22.706 eV. The error bar is √(0.017² + 0.003²), which is rounded to 0.02 eV.

Against the pure elements, with E_F = 0, E_f = −22.689 − (−24.341) = 1.65 ± 0.02 eV. It becomes 1.65 − (−0.39) = 2.04 eV when fixed by the rival phases.

##### Charge −1, started in void 1, away from the host's anions

VASP printed this energy after each step of the relaxation, in eV, and then these last iterations.

```
   1 F= -.16682464E+04 E0= -.16682464E+04  d E =-.109302E-12
   1 F= -.16707717E+04 E0= -.16707717E+04  d E =-.167077E+04
   2 F= -.16718613E+04 E0= -.16718613E+04  d E =-.167186E+04
   3 F= -.16721712E+04 E0= -.16721712E+04  d E =-.167217E+04
   4 F= -.16722336E+04 E0= -.16722336E+04  d E =-.167223E+04
   5 F= -.16722674E+04 E0= -.16722674E+04  d E =-.167227E+04
   6 F= -.16722927E+04 E0= -.16722927E+04  d E =-.167229E+04
   7 F= -.16723127E+04 E0= -.16723127E+04  d E =-.167231E+04
   8 F= -.16723346E+04 E0= -.16723346E+04  d E =-.167233E+04
   9 F= -.16723463E+04 E0= -.16723463E+04  d E =-.167235E+04
  10 F= -.16723665E+04 E0= -.16723665E+04  d E =-.167237E+04
  11 F= -.16723827E+04 E0= -.16723827E+04  d E =-.167238E+04
  12 F= -.16723976E+04 E0= -.16723976E+04  d E =-.167240E+04
  13 F= -.16724124E+04 E0= -.16724124E+04  d E =-.167241E+04
  14 F= -.16724184E+04 E0= -.16724184E+04  d E =-.167242E+04
  15 F= -.16724326E+04 E0= -.16724326E+04  d E =-.167243E+04
  16 F= -.16724395E+04 E0= -.16724395E+04  d E =-.167244E+04
  17 F= -.16724438E+04 E0= -.16724438E+04  d E =-.167244E+04
  18 F= -.16724481E+04 E0= -.16724481E+04  d E =-.167245E+04
  19 F= -.16724517E+04 E0= -.16724517E+04  d E =-.167245E+04
  20 F= -.16724562E+04 E0= -.16724562E+04  d E =-.167246E+04
  21 F= -.16724576E+04 E0= -.16724576E+04  d E =-.167246E+04
  22 F= -.16724682E+04 E0= -.16724682E+04  d E =-.167247E+04
  23 F= -.16724524E+04 E0= -.16724524E+04  d E =-.167245E+04
  24 F= -.16724846E+04 E0= -.16724846E+04  d E =-.167248E+04
  25 F= -.16724835E+04 E0= -.16724835E+04  d E =-.167248E+04
  26 F= -.16725019E+04 E0= -.16725019E+04  d E =-.167250E+04
  27 F= -.16724958E+04 E0= -.16724958E+04  d E =-.167250E+04
  28 F= -.16725214E+04 E0= -.16725214E+04  d E =-.167252E+04
  29 F= -.16725257E+04 E0= -.16725257E+04  d E =-.167253E+04
  30 F= -.16725409E+04 E0= -.16725409E+04  d E =-.167254E+04
  31 F= -.16725312E+04 E0= -.16725312E+04  d E =-.167253E+04
  32 F= -.16725590E+04 E0= -.16725590E+04  d E =-.167256E+04
  33 F= -.16725662E+04 E0= -.16725662E+04  d E =-.167257E+04
  34 F= -.16725731E+04 E0= -.16725731E+04  d E =-.167257E+04
  35 F= -.16725781E+04 E0= -.16725781E+04  d E =-.167258E+04
  36 F= -.16725826E+04 E0= -.16725826E+04  d E =-.167258E+04
  37 F= -.16725845E+04 E0= -.16725845E+04  d E =-.167258E+04
  38 F= -.16725865E+04 E0= -.16725865E+04  d E =-.167259E+04
  39 F= -.16725843E+04 E0= -.16725843E+04  d E =-.167258E+04
  40 F= -.16725879E+04 E0= -.16725879E+04  d E =-.167259E+04
  41 F= -.16725837E+04 E0= -.16725837E+04  d E =-.167258E+04
  42 F= -.16725898E+04 E0= -.16725898E+04  d E =-.167259E+04
  43 F= -.16725886E+04 E0= -.16725886E+04  d E =-.167259E+04
  44 F= -.16725926E+04 E0= -.16725926E+04  d E =-.167259E+04
   1 F= -.16725929E+04 E0= -.16725929E+04  d E =-.577834E-26

       N       E                     dE             d eps       ncg     rms          rms(c)
...
DAV:   2    -0.167261373999E+04    0.48412E-01   -0.41939E-01   976   0.231E+00    0.111E+00
DAV:   3    -0.167259410696E+04    0.19633E-01   -0.77956E-02  1000   0.889E-01    0.803E-01
DAV:   4    -0.167259108718E+04    0.30198E-02   -0.57621E-02  1056   0.803E-01    0.275E-01
DAV:   5    -0.167259316532E+04   -0.20781E-02   -0.23539E-02  1072   0.546E-01    0.490E-01
DAV:   6    -0.167259301629E+04    0.14902E-03   -0.22356E-03   752   0.268E-01    0.359E-01
DAV:   7    -0.167259287772E+04    0.13857E-03   -0.47970E-04   504   0.185E-01
   1 F= -.16725929E+04 E0= -.16725929E+04  d E =-.577834E-26

  free  energy   TOTEN  =     -1672.59287772 eV
  energy  without entropy=    -1672.59287772  energy(sigma->0) =    -1672.59287772
```

At this charge every ion could keep its nominal one. It started from the perfect crystal's positions, slightly shaken. In 46 steps F fell by 4.35 eV, E0 ended at −1672.5929 eV, and the largest force ended at 0.021 eV/Å. Its electrons are even in number, and this run had no unpaired spins. The relaxation and the second sampling of k took 97 min of wall time on 16 CPU cores.

Its atoms are Na 1 to 2, Cu 3 to 14, Zn 15 to 26, Ag 27 to 36 and I 37 to 85. These are the relaxed atoms nearest to the defect, and any others that moved far.

| Atom | From the defect (Å) | Offset x, y, z (Å) | Moved (Å) |
|---|---|---|---|
| I85 (the defect's) | 0.00 | 0.00 0.00 0.00 |  |
| Zn15 | 2.53 | 1.27 −1.87 −1.14 | 1.31 |
| Na2 | 2.89 | −2.00 −1.98 0.68 | 0.41 |
| I46 | 3.45 | −3.18 1.17 0.64 | 1.86 |
| I84 | 3.60 | 2.96 1.20 1.67 | 0.82 |
| Ag35 | 3.64 | 2.40 −1.52 2.29 | 0.12 |
| I37 | 3.74 | 2.04 −0.29 −3.12 | 0.60 |
| I71 | 3.98 | 0.80 3.69 −1.26 | 0.11 |
| I73 | 4.01 | −0.12 −2.47 3.16 | 0.27 |
| I43 | 4.06 | −0.46 −3.82 −1.31 | 0.23 |
| Zn19 | 4.14 | −3.52 1.09 −1.89 | 0.28 |
| I38 | 4.45 | 3.42 −2.84 −0.01 | 0.08 |
| I40 | 4.46 | −2.36 −0.34 −3.76 | 0.28 |
| I59 | 4.54 | −0.54 1.46 4.27 | 0.31 |
| Ag27 | 4.92 | −2.56 −3.00 −2.93 | 0.42 |
| Cu3 | 5.62 | 4.49 0.56 −3.34 | 0.33 |
| Ag31 | 5.73 | −3.13 2.73 3.95 | 1.94 |
| Ag28 | 5.97 | 5.59 1.96 0.75 | 0.76 |
| I63 | 6.17 | −5.96 0.01 −1.59 | 0.45 |
| Ag33 | 6.46 | −6.21 1.61 0.78 | 0.35 |
| I57 | 6.62 | −5.47 1.21 3.54 | 0.63 |
| I54 | 7.09 | −1.70 −4.53 −5.17 | 0.36 |
| Cu9 | 8.34 | −7.52 0.57 −3.55 | 0.35 |

These pairs are much closer than any of their kind in the perfect crystal: Cu–Ag at 2.71 Å.

VASP's levels round the last filled one were these, in eV.

```
 k-point     1 :       0.2300   -0.2300    0.2500
  band No.  band energies     occupation
    367       2.7800      2.00000
    368       2.8377      2.00000
    369       2.8600      2.00000
    370       2.8848      2.00000
    371       2.9583      2.00000
    372       2.9991      2.00000
    373       5.4465      0.00000
    374       5.6928      0.00000
    375       5.7750      0.00000
    376       5.7931      0.00000
    377       5.8450      0.00000
    378       5.8866      0.00000
```

The mean potential at the atoms differs from the perfect cell's so that −0.121 eV is added to each, and the perfect cell's highest filled level, 2.796 eV, is taken away. The shares are from VASP's projections on the atoms.

| Band | Level (eV) | Filling | Atoms spanned | Largest shares |
|---|---|---|---|---|
| 372 | 0.08 | 1.00 | 17 | I46 13%, I85 10%, Cu4 8% |
| 373 | 2.53 | 0.00 | 55.2 | Zn26 6%, Ag31 4%, Ag28 3% |

VASP's potentials at the atoms were these, in eV.

```
       1 -51.0622       2 -50.8011       3 -72.1566       4 -71.9259       5 -72.0799
       6 -72.1046       7 -72.1804       8 -72.1278       9 -72.0969      10 -72.1389
      11 -72.1095      12 -72.1596      13 -72.1950      14 -72.1460      15 -41.4555
      16 -41.8813      17 -41.8701      18 -41.7392      19 -41.6749      20 -41.8390
      21 -41.8873      22 -41.7966      23 -41.8154      24 -41.8224      25 -41.8851
      26 -41.9305      27 -79.9059      28 -79.9497      29 -79.8467      30 -79.8627
      31 -79.8678      32 -79.8601      33 -79.5898      34 -79.8714      35 -79.6534
      36 -79.9347      37 -97.4671      38 -97.6570      39 -98.0257      40 -97.8929
      41 -97.8037      42 -97.9761      43 -97.4379      44 -97.1272      45 -97.8971
      46 -96.9928      47 -97.8086      48 -97.9003      49 -97.6886      50 -97.8782
      51 -97.7999      52 -97.7482      53 -97.8300      54 -97.7047      55 -97.8798
      56 -97.7241      57 -97.5546      58 -97.9130      59 -97.6987      60 -97.6860
      61 -97.9495      62 -97.7999      63 -97.5773      64 -97.8890      65 -97.9369
      66 -97.8661      67 -97.6623      68 -97.9585      69 -97.8007      70 -97.7344
      71 -97.8884      72 -97.8921      73 -97.4967      74 -97.9480      75 -97.8245
      76 -97.7032      77 -97.8429      78 -97.7680      79 -97.9719      80 -97.8319
      81 -97.7882      82 -97.8951      83 -97.8738      84 -97.4415      85 -96.6149
```

The point-charge model gives +0.224 eV for the images. Beyond 6.83 Å the 43 far atoms' potentials differ from the model's by −0.143 V, with a scatter of 0.062 V. So E_corr = 0.224 − (−1)(−0.143) = +0.081 eV.

E_defect − E_perfect = −1672.5929 − (−1653.2323) = −19.361 eV.

With the second sampling of k the same atoms gave this.

```
   1 F= -.16725495E+04 E0= -.16725495E+04  d E =-.504599E-31
```

There the difference is −1672.5495 − (−1653.1845) = −19.365 eV. The error bar is √(0.004² + 0.062² + 0.001²), which is rounded to 0.06 eV.

Against the pure elements, with E_F = 0, E_f = −19.361 + (0.081) − (−24.341) + (−1)(2.133) = 2.93 ± 0.06 eV. It becomes 2.93 − (−0.39) = 3.31 eV when fixed by the rival phases.

##### Charge −1, another start

VASP printed this energy after each step of the relaxation, in eV, and then these last iterations.

```
   1 F= -.16721083E+04 E0= -.16721083E+04  d E =-.368260E-15
   1 F= -.16723749E+04 E0= -.16723749E+04  d E =-.167237E+04
   2 F= -.16724367E+04 E0= -.16724367E+04  d E =-.167244E+04
   3 F= -.16724697E+04 E0= -.16724697E+04  d E =-.167247E+04
   4 F= -.16724858E+04 E0= -.16724858E+04  d E =-.167249E+04
   5 F= -.16724954E+04 E0= -.16724954E+04  d E =-.167250E+04
   6 F= -.16725017E+04 E0= -.16725017E+04  d E =-.167250E+04
   7 F= -.16725043E+04 E0= -.16725043E+04  d E =-.167250E+04
   8 F= -.16725080E+04 E0= -.16725080E+04  d E =-.167251E+04
   9 F= -.16725094E+04 E0= -.16725094E+04  d E =-.167251E+04
  10 F= -.16725098E+04 E0= -.16725098E+04  d E =-.167251E+04
  11 F= -.16725106E+04 E0= -.16725106E+04  d E =-.167251E+04
  12 F= -.16725126E+04 E0= -.16725126E+04  d E =-.167251E+04
  13 F= -.16725085E+04 E0= -.16725085E+04  d E =-.167251E+04
  14 F= -.16725145E+04 E0= -.16725145E+04  d E =-.167251E+04
  15 F= -.16725148E+04 E0= -.16725148E+04  d E =-.167251E+04
  16 F= -.16725161E+04 E0= -.16725161E+04  d E =-.167252E+04
   1 F= -.16725164E+04 E0= -.16725164E+04  d E =-.523941E-14

       N       E                     dE             d eps       ncg     rms          rms(c)
DAV:   1    -0.167260273779E+04   -0.16726E+04   -0.83680E+00   870   0.503E+00    0.392E+00
DAV:   2    -0.167253581550E+04    0.66922E-01   -0.47219E-01   840   0.171E+00    0.122E+00
DAV:   3    -0.167251651878E+04    0.19297E-01   -0.10485E-01  1065   0.126E+00    0.806E-01
DAV:   4    -0.167251567391E+04    0.84487E-03   -0.47331E-02  1065   0.681E-01    0.296E-01
DAV:   5    -0.167251646660E+04   -0.79269E-03   -0.11600E-02  1320   0.672E-01    0.365E-01
DAV:   6    -0.167251637186E+04    0.94746E-04   -0.13100E-03   735   0.269E-01
   1 F= -.16725164E+04 E0= -.16725164E+04  d E =-.523941E-14

  free  energy   TOTEN  =     -1672.51637186 eV
  energy  without entropy=    -1672.51637186  energy(sigma->0) =    -1672.51637186
```

At this charge every ion could keep its nominal one. It started from PET-MAD's structure, slightly shaken. In 18 steps F fell by 0.41 eV, E0 ended at −1672.5164 eV, and the largest force ended at 0.054 eV/Å. Its electrons are even in number, and this run had no unpaired spins. The relaxation and the second sampling of k took 20 min of wall time on 60 CPU cores.

Its atoms are Na 1 to 2, Cu 3 to 14, Zn 15 to 26, Ag 27 to 36 and I 37 to 85. These are the relaxed atoms nearest to the defect, and any others that moved far.

| Atom | From the defect (Å) | Offset x, y, z (Å) | Moved (Å) |
|---|---|---|---|
| I85 (the defect's) | 0.00 | 0.00 0.00 0.00 |  |
| Zn16 | 2.64 | −1.96 −0.55 1.68 | 0.45 |
| Ag36 | 2.81 | 0.13 2.71 0.75 | 0.36 |
| Na1 | 3.06 | 0.77 −2.95 −0.26 | 1.71 |
| I70 | 3.43 | 1.71 1.71 −2.43 | 0.77 |
| I52 | 3.56 | −2.27 −2.74 −0.12 | 0.83 |
| I81 | 3.73 | −2.59 2.13 1.65 | 0.60 |
| I49 | 3.83 | 2.85 −1.88 1.72 | 0.20 |
| I83 | 4.06 | 1.99 2.08 2.86 | 0.21 |
| I58 | 4.08 | −0.48 −0.96 3.94 | 0.06 |
| I39 | 4.15 | −2.70 0.76 −3.06 | 0.12 |
| Zn25 | 4.23 | −0.34 1.72 −3.86 | 0.14 |
| Ag28 | 4.39 | −3.65 2.26 −0.91 | 0.11 |
| I67 | 4.60 | 2.23 −2.75 −2.94 | 0.27 |
| Cu8 | 5.28 | −1.43 −5.04 0.66 | 0.36 |
| Ag32 | 5.38 | 0.33 −2.20 −4.89 | 0.32 |
| I77 | 7.00 | −3.82 −5.67 1.49 | 0.31 |
| I78 | 7.25 | −5.45 2.62 3.99 | 0.32 |

These pairs are much closer than any of their kind in the perfect crystal: Na–Cu at 3.17 Å and Zn–Na at 3.51 Å.

VASP's levels round the last filled one were these, in eV.

```
 k-point     1 :       0.2300   -0.2300    0.2500
  band No.  band energies     occupation
    367       2.7951      2.00000
    368       2.8072      2.00000
    369       2.8478      2.00000
    370       2.8837      2.00000
    371       2.9280      2.00000
    372       3.1352      2.00000
    373       5.4713      0.00000
    374       5.7106      0.00000
    375       5.7845      0.00000
    376       5.8198      0.00000
    377       5.8485      0.00000
    378       5.8827      0.00000
```

The mean potential at the atoms differs from the perfect cell's so that −0.122 eV is added to each, and the perfect cell's highest filled level, 2.796 eV, is taken away. The shares are from VASP's projections on the atoms.

| Band | Level (eV) | Filling | Atoms spanned | Largest shares |
|---|---|---|---|---|
| 372 | 0.22 | 1.00 | 8.7 | I70 23%, I85 18%, I52 12% |
| 373 | 2.55 | 0.00 | 60.6 | Zn17 4%, Zn20 4%, Zn19 3% |

VASP's potentials at the atoms were these, in eV.

```
       1 -51.0883       2 -51.0674       3 -72.1262       4 -72.0402       5 -72.0244
       6 -72.1237       7 -72.1703       8 -72.1869       9 -72.1308      10 -72.0804
      11 -72.1014      12 -72.0614      13 -72.1117      14 -72.1256      15 -41.8231
      16 -41.3813      17 -41.9571      18 -41.8441      19 -41.9091      20 -41.8433
      21 -41.8370      22 -41.8903      23 -41.8561      24 -41.7606      25 -41.4649
      26 -41.8821      27 -79.8853      28 -79.7305      29 -79.7717      30 -79.8575
      31 -79.9780      32 -79.7907      33 -79.9641      34 -79.9411      35 -79.7471
      36 -79.5077      37 -97.9576      38 -97.6731      39 -97.8394      40 -97.8739
      41 -97.8465      42 -97.8563      43 -97.6118      44 -97.9119      45 -97.6787
      46 -97.7567      47 -97.7073      48 -97.9062      49 -97.5251      50 -98.0007
      51 -97.8303      52 -96.9934      53 -97.8891      54 -97.8476      55 -98.0739
      56 -97.9802      57 -97.8884      58 -97.6259      59 -97.9010      60 -97.8525
      61 -97.8559      62 -97.8621      63 -97.9719      64 -97.7221      65 -97.9045
      66 -97.9984      67 -97.5646      68 -97.9076      69 -97.9463      70 -96.4777
      71 -97.8681      72 -97.8607      73 -97.6072      74 -97.9287      75 -97.4677
      76 -97.7186      77 -97.7432      78 -97.6979      79 -97.9051      80 -97.8443
      81 -97.2438      82 -97.8979      83 -97.6978      84 -97.7596      85 -96.7424
```

The point-charge model gives +0.224 eV for the images. Beyond 6.83 Å the 43 far atoms' potentials differ from the model's by −0.131 V, with a scatter of 0.049 V. So E_corr = 0.224 − (−1)(−0.131) = +0.093 eV.

E_defect − E_perfect = −1672.5164 − (−1653.2323) = −19.284 eV.

With the second sampling of k the same atoms gave this.

```
   1 F= -.16724740E+04 E0= -.16724740E+04  d E =-.407059E-21
```

There the difference is −1672.4740 − (−1653.1845) = −19.290 eV. The error bar is √(0.005² + 0.049² + 0.001²), which is rounded to 0.05 eV.

Against the pure elements, with E_F = 0, E_f = −19.284 + (0.093) − (−24.341) + (−1)(2.133) = 3.02 ± 0.05 eV. It becomes 3.02 − (−0.39) = 3.40 eV when fixed by the rival phases. The first start shown for this charge has a formation energy lower by 0.088 eV, and that one counts.

##### Its transition levels

Its lowest states cross where E_F = (1.65 − (0.55))/1 = 1.11 eV, from +1 to 0 and E_F = (2.93 − (1.65))/1 = 1.28 eV, from 0 to −1.

### Self-trapping

A carrier can trap itself in the perfect crystal, if the ions' relaxation pays for its confinement. To test that, it's added to the perfect supercell and started on one ion of the kind that makes up its band's edge, which needn't be the best site.

#### An added hole

VASP printed this energy after each step of the relaxation, in eV, and then these last iterations.

```
   1 F= -.16558253E+04 E0= -.16558251E+04  d E =-.402582E-03  mag=     1.0017
   1 F= -.16559718E+04 E0= -.16559718E+04  d E =-.165597E+04  mag=     0.9962
   2 F= -.16559806E+04 E0= -.16559805E+04  d E =-.165598E+04  mag=     0.9972
   3 F= -.16559829E+04 E0= -.16559829E+04  d E =-.165598E+04  mag=     0.9993
   4 F= -.16559838E+04 E0= -.16559837E+04  d E =-.165598E+04  mag=     1.0003
   5 F= -.16559718E+04 E0= -.16559718E+04  d E =-.165597E+04  mag=     1.0009
   6 F= -.16559846E+04 E0= -.16559845E+04  d E =-.165598E+04  mag=     1.0000
   1 F= -.16559852E+04 E0= -.16559851E+04  d E =-.138544E-03  mag=     1.0000

       N       E                     dE             d eps       ncg     rms          rms(c)
...
DAV:   4    -0.165598533417E+04    0.23630E-01   -0.17746E-01  2235   0.383E+00    0.669E-01
DAV:   5    -0.165598678375E+04   -0.14496E-02   -0.69173E-02  2325   0.217E+00    0.605E-01
DAV:   6    -0.165598607027E+04    0.71347E-03   -0.40750E-02  2295   0.149E+00    0.429E-01
DAV:   7    -0.165598528853E+04    0.78174E-03   -0.12852E-02  2250   0.977E-01    0.227E-01
DAV:   8    -0.165598521320E+04    0.75331E-04   -0.28477E-03  1575   0.415E-01    0.157E-01
DAV:   9    -0.165598515338E+04    0.59820E-04   -0.85801E-04  1245   0.291E-01
   1 F= -.16559852E+04 E0= -.16559851E+04  d E =-.138544E-03  mag=     1.0000

  free  energy   TOTEN  =     -1655.98515338 eV
  energy  without entropy=    -1655.98501484  energy(sigma->0) =    -1655.98508411
```

It started from the perfect crystal's positions, with the bonds round one or two ions bent to hold the extra charge, slightly shaken. In 8 steps F fell by 0.16 eV, E0 ended at −1655.9851 eV, and the largest force ended at 0.017 eV/Å. The cell's moment is 1.00 μB. The relaxation and the second sampling of k took 13 min of wall time on 60 CPU cores.

Its atoms are Na 1 to 2, Cu 3 to 14, Zn 15 to 26, Ag 27 to 36 and I 37 to 84. None ended more than 0.03 Å from its place in the perfect crystal.

VASP's levels round the last filled one were these, in eV.

```
 spin component 1
 k-point     1 :       0.2300   -0.2300    0.2500
  band No.  band energies     occupation
    363       2.4826      1.00000
    364       2.4931      1.00000
    365       2.5116      1.00000
    366       2.5645      1.00000
    367       2.5936      1.00000
    368       2.6095      1.00000
    369       5.3842      0.00000
    370       5.6721      0.00000
    371       5.7299      0.00000
    372       5.7471      0.00000
    373       5.7545      0.00000
    374       5.7904      0.00000
 spin component 2
 k-point     1 :       0.2300   -0.2300    0.2500
  band No.  band energies     occupation
    362       2.5084      1.00000
    363       2.5170      1.00000
    364       2.5675      1.00000
    365       2.5817      1.00000
    366       2.6072      1.00000
    367       2.6306      0.99850
    368       2.7145      0.00150
    369       5.3876      0.00000
    370       5.6762      0.00000
    371       5.7338      0.00000
    372       5.7510      0.00000
    373       5.7585      0.00000
```

The mean potential at the atoms differs from the perfect cell's so that +0.032 eV is added to each, and the perfect cell's highest filled level, 2.796 eV, is taken away. The shares are from VASP's projections on the atoms.

| Spin | Band | Level (eV) | Filling | Atoms spanned | Largest shares |
|---|---|---|---|---|---|
| up | 368 | −0.15 | 1.00 | 28 | Cu8 7%, Cu14 7%, Cu12 6% |
| up | 369 | 2.62 | 0.00 | 66.7 | Zn20 4%, Zn26 4% |
| down | 367 | −0.13 | 1.00 | 27.2 | Cu14 7%, Cu8 6%, Cu12 6% |
| down | 368 | −0.05 | 0.00 | 25.4 | Cu4 6%, Cu10 6%, Cu12 6% |

The orbital that holds the hole, or part of it, spans 25.4 atoms and lies near the valence band's edge, so the hole has gone to the band. It didn't trap itself from this one start, though another start might find a trapped state.

#### An added electron

VASP printed this energy after each step of the relaxation, in eV, and then these last iterations.

```
   1 F= -.16477889E+04 E0= -.16477834E+04  d E =-.109938E-01  mag=     0.1789
   1 F= -.16478448E+04 E0= -.16478394E+04  d E =-.164784E+04  mag=     0.2417
   2 F= -.16478597E+04 E0= -.16478546E+04  d E =-.164786E+04  mag=     0.3310
   3 F= -.16478667E+04 E0= -.16478617E+04  d E =-.164787E+04  mag=     0.3704
   4 F= -.16478682E+04 E0= -.16478634E+04  d E =-.164787E+04  mag=     0.4134
   5 F= -.16478651E+04 E0= -.16478607E+04  d E =-.164787E+04  mag=     0.5214
   6 F= -.16478690E+04 E0= -.16478645E+04  d E =-.164787E+04  mag=     0.4910
   7 F= -.16478692E+04 E0= -.16478648E+04  d E =-.164787E+04  mag=     0.5151
   8 F= -.16478704E+04 E0= -.16478661E+04  d E =-.164787E+04  mag=     0.5328
   1 F= -.16478697E+04 E0= -.16478656E+04  d E =-.835688E-02  mag=     0.5610

       N       E                     dE             d eps       ncg     rms          rms(c)
...
DAV:   3    -0.164787101928E+04    0.16067E-01   -0.80413E-02  2130   0.117E+00    0.792E-01
DAV:   4    -0.164786896373E+04    0.20555E-02   -0.49946E-02  2460   0.129E+00    0.338E-01
DAV:   5    -0.164787008551E+04   -0.11218E-02   -0.20301E-02  2310   0.808E-01    0.439E-01
DAV:   6    -0.164786997096E+04    0.11455E-03   -0.23456E-03  1920   0.314E-01    0.285E-01
DAV:   7    -0.164786978067E+04    0.19029E-03   -0.94296E-04  1500   0.258E-01    0.103E-01
DAV:   8    -0.164786974438E+04    0.36290E-04   -0.12586E-03  1635   0.178E-01
   1 F= -.16478697E+04 E0= -.16478656E+04  d E =-.835688E-02  mag=     0.5610

  free  energy   TOTEN  =     -1647.86974438 eV
  energy  without entropy=    -1647.86138749  energy(sigma->0) =    -1647.86556594
```

It started from the perfect crystal's positions, with the bonds round one or two ions bent to hold the extra charge, slightly shaken. In 10 steps F fell by 0.08 eV, E0 ended at −1647.8656 eV, and the largest force ended at 0.039 eV/Å. The cell's moment is 0.56 μB. The relaxation and the second sampling of k took 11 min of wall time on 60 CPU cores.

Its atoms are Na 1 to 2, Cu 3 to 14, Zn 15 to 26, Ag 27 to 36 and I 37 to 84. None ended more than 0.05 Å from its place in the perfect crystal.

VASP's levels round the last filled one were these, in eV.

```
 spin component 1
 k-point     1 :       0.2300   -0.2300    0.2500
  band No.  band energies     occupation
    364       2.6569      1.00000
    365       2.6810      1.00000
    366       2.7030      1.00000
    367       2.7314      1.00000
    368       2.7951      1.00000
    369       5.3529      0.78082
    370       5.6406      0.00000
    371       5.6951      0.00000
    372       5.7147      0.00000
    373       5.7214      0.00000
    374       5.7576      0.00000
    375       5.8881      0.00000
 spin component 2
 k-point     1 :       0.2300   -0.2300    0.2500
  band No.  band energies     occupation
    363       2.6259      1.00000
    364       2.6589      1.00000
    365       2.6831      1.00000
    366       2.7057      1.00000
    367       2.7332      1.00000
    368       2.7971      1.00000
    369       5.3748      0.21918
    370       5.6679      0.00000
    371       5.7197      0.00000
    372       5.7349      0.00000
    373       5.7420      0.00000
    374       5.7746      0.00000
```

The mean potential at the atoms differs from the perfect cell's so that −0.011 eV is added to each, and the perfect cell's highest filled level, 2.796 eV, is taken away. The shares are from VASP's projections on the atoms.

| Spin | Band | Level (eV) | Filling | Atoms spanned | Largest shares |
|---|---|---|---|---|---|
| up | 369 | 2.55 | 0.78 | 66.8 | Zn26 4%, Zn20 4% |
| up | 370 | 2.83 | 0.00 | 22.4 | Zn26 12%, Zn20 12%, Zn23 5% |
| down | 368 | −0.01 | 1.00 | 22.7 | Cu10 8%, Cu4 7%, Cu9 7% |
| down | 369 | 2.57 | 0.22 | 67.9 | Zn20 3%, Zn26 3% |

The orbital that holds the electron, or part of it, spans 67.9 atoms and lies near the conduction band's edge, so the electron has gone to the band. It didn't trap itself from this one start, though another start might find a trapped state.

### All the formation energies

| Defect | Charge | fixed by the rival phases (eV) | Error bar (eV) |
|---|---|---|---|
| Na vacancy | −1 | 0.87 | 0.01 |
| Na interstitial | +1 | 0.07 | 0.02 |
| Na interstitial | 0 | 2.42 | 0.01 |
| Na interstitial | −1 | 4.86 | 0.08 |
| Na-on-Zn antisite | −1 | 1.71 | 0.02 |
| Na-on-Cu antisite | 0 | 0.32 | 0.01 |
| Na-on-Ag antisite | 0 | 0.33 | 0.01 |
| Zn vacancy | −2 | 3.46 | 0.04 |
| Zn interstitial | +2 | 0.11 | 0.04 |
| Zn interstitial | +1 | 1.55 | 0.03 |
| Zn interstitial | 0 | 2.86 | 0.01 |
| Zn-on-Na antisite | +1 | −0.53 | 0.02 |
| Zn-on-Na antisite | 0 | 1.86 | 0.02 |
| Zn-on-Na antisite | −1 | 3.87 | 0.04 |
| Zn-on-Cu antisite | +1 | −0.34 | 0.02 |
| Zn-on-Cu antisite | 0 | 2.22 | 0.02 |
| Zn-on-Cu antisite | −1 | 4.34 | 0.05 |
| Zn-on-Ag antisite | +1 | −0.30 | 0.02 |
| Zn-on-Ag antisite | 0 | 2.25 | 0.01 |
| Zn-on-Ag antisite | −1 | 4.19 | 0.04 |
| Cu vacancy | −1 | 1.14 | 0.02 |
| Cu interstitial | +1 | −0.28 | 0.01 |
| Cu-on-Na antisite | 0 | −0.22 | 0.01 |
| Cu-on-Zn antisite | −1 | 1.29 | 0.01 |
| Cu-on-Ag antisite | 0 | 0.02 | 0.01 |
| Ag vacancy | −1 | 1.19 | 0.02 |
| Ag interstitial | +1 | −0.26 | 0.02 |
| Ag-on-Na antisite | 0 | −0.34 | 0.01 |
| Ag-on-Zn antisite | −1 | 1.29 | 0.02 |
| Ag-on-Cu antisite | 0 | −0.06 | 0.01 |
| I vacancy | +1 | 0.57 | 0.02 |
| I vacancy | 0 | 2.35 | 0.01 |
| I vacancy | −1 | 3.63 | 0.03 |
| I interstitial | +1 | 0.93 | 0.05 |
| I interstitial | 0 | 2.04 | 0.02 |
| I interstitial | −1 | 3.31 | 0.06 |

These are for a Fermi level at the valence band's top, and each grows by its charge times the Fermi level.

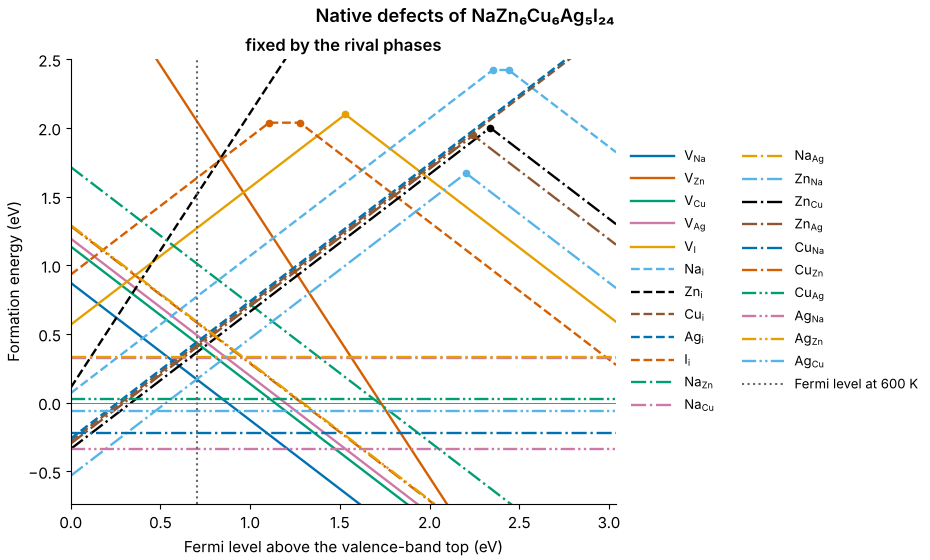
Each defect's formation energy against the Fermi level, in the lowest of the charge states that gave an energy, at the chemical potentials that the rival phases calculated here fix. A line's slope is the charge, and a dot is a transition level. Vacancies (V) are solid, interstitials (i) dashed and antisites dash-dotted. The dotted line is the Fermi level at which the undoped crystal is neutral at 600 K. Lines above 2.5 eV or below −0.7 eV are cut off.

| Defect | Transition levels (eV above the valence band's top) |
|---|---|
| Na vacancy | −1 throughout, of the charges tried |
| Na interstitial | (+1/0) at 2.35 ± 0.02; (0/−1) at 2.44 ± 0.08 (at 0 the electron is on a host Zn 3.8 Å away) (at −1 an electron is on a host Zn 3.8 Å away) |
| Na-on-Zn antisite | −1 throughout, of the charges tried |
| Na-on-Cu antisite | 0 throughout, of the charges tried |
| Na-on-Ag antisite | 0 throughout, of the charges tried |
| Zn vacancy | −2 throughout, of the charges tried |
| Zn interstitial | (+2/0) at 1.37 ± 0.02 |
| Zn-on-Na antisite | (+1/−1) at 2.20 ± 0.02 |
| Zn-on-Cu antisite | (+1/−1) at 2.34 ± 0.02 |
| Zn-on-Ag antisite | (+1/−1) at 2.24 ± 0.02 |
| Cu vacancy | −1 throughout, of the charges tried |
| Cu interstitial | +1 throughout, of the charges tried |
| Cu-on-Na antisite | 0 throughout, of the charges tried |
| Cu-on-Zn antisite | −1 throughout, of the charges tried |
| Cu-on-Ag antisite | 0 throughout, of the charges tried |
| Ag vacancy | −1 throughout, of the charges tried |
| Ag interstitial | +1 throughout, of the charges tried |
| Ag-on-Na antisite | 0 throughout, of the charges tried |
| Ag-on-Zn antisite | −1 throughout, of the charges tried |
| Ag-on-Cu antisite | 0 throughout, of the charges tried |
| I vacancy | (+1/−1) at 1.53 ± 0.02 |
| I interstitial | (+1/0) at 1.11 ± 0.04; (0/−1) at 1.28 ± 0.06 |

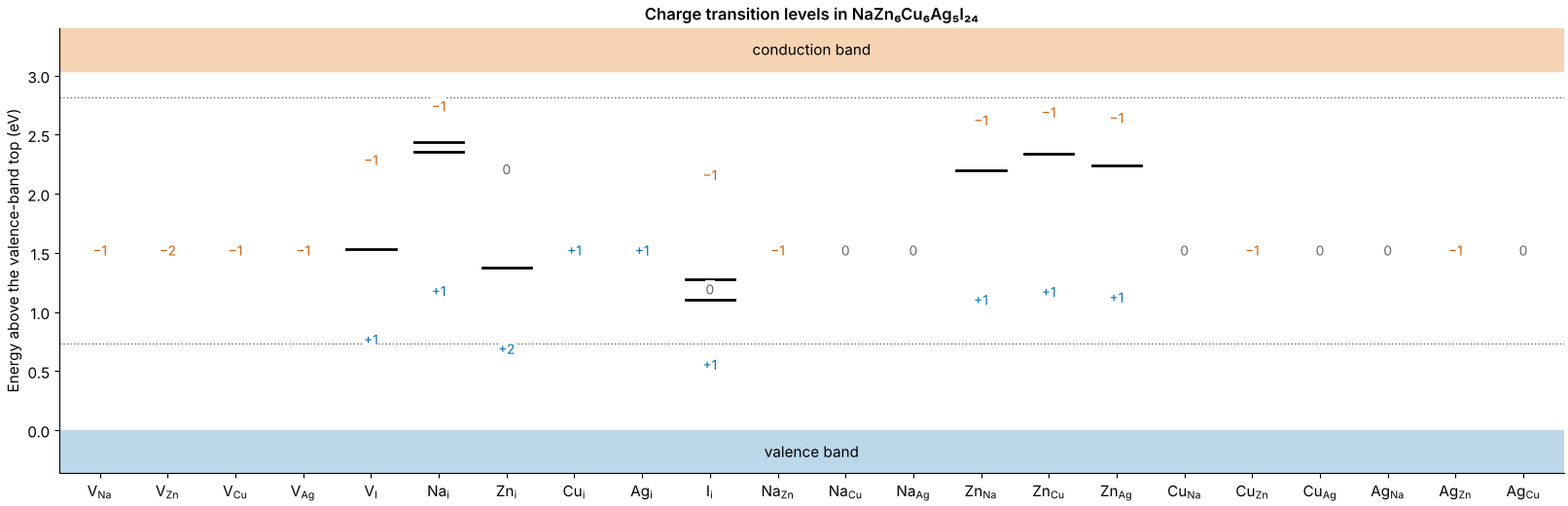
Each defect's transition levels in the gap, as black bars, with the charge that it takes for a Fermi level between them. Only some charges were tried, so a level can be missing, most of all for a dear defect. A defect without a bar keeps one of those charges across the gap, and a range too narrow for a label has none. The band edges are HSE06's, and the dotted lines are those of r²SCAN+rVV10.

### Disorder that keeps the composition

A set of defects that changes neither the composition nor the charge has an energy that depends on no chemical potential or band edge. Its members are far apart, and take the cheapest of their calculated charges that cancel, one for each kind. Where a charge gave no energy, that can force unlikely ones, and the sum is only an upper bound. In its error bar their changes with k add with their signs. A set whose energy is negative means that this ordering isn't the lowest, so the equilibrium below is only formal.

| Set | Defects | Their E_f against the pure elements (eV) | Sum (eV) | For each defect (eV) |
|---|---|---|---|---|
| Cu–Ag exchange | Cu-on-Ag antisite at 0, Ag-on-Cu antisite at 0 | (0.14) + (−0.18) | −0.04 ± 0.01 | −0.02 |
| Na–Ag exchange | Na-on-Ag antisite at 0, Ag-on-Na antisite at 0 | (−2.12) + (2.11) | 0.00 ± 0.01 | 0.00 |
| Na–Cu exchange | Na-on-Cu antisite at 0, Cu-on-Na antisite at 0 | (−2.24) + (2.34) | 0.10 ± 0.01 | 0.05 |
| Cu Frenkel pair | Cu vacancy at −1, Cu interstitial at +1 | (1.12) + (−0.26) | 0.86 ± 0.02 | 0.43 |
| Ag Frenkel pair | Ag vacancy at −1, Ag interstitial at +1 | (1.30) + (−0.36) | 0.93 ± 0.03 | 0.47 |
| Na Frenkel pair | Na vacancy at −1, Na interstitial at +1 | (3.42) + (−2.48) | 0.94 ± 0.03 | 0.47 |
| Zn–Cu exchange | Zn-on-Cu antisite at +1, Cu-on-Zn antisite at −1 | (−1.54) + (2.49) | 0.95 ± 0.02 | 0.47 |
| Zn–Ag exchange | Zn-on-Ag antisite at +1, Ag-on-Zn antisite at −1 | (−1.38) + (2.38) | 0.99 ± 0.03 | 0.50 |
| Na–Zn exchange | Na-on-Zn antisite at −1, Zn-on-Na antisite at +1 | (0.35) + (0.83) | 1.18 ± 0.03 | 0.59 |
| Schottky set | 5 × Ag vacancy at −1, 6 × Cu vacancy at −1, 24 × I vacancy at +1, Na vacancy at −1, 6 × Zn vacancy at −2 | 5 × (1.30) + 6 × (1.12) + 24 × (0.95) + (3.42) + 6 × (4.64), with 42 atoms returned to the crystal at −0.460 each | 48.00 ± 0.58 | 1.14 |
| Zn Frenkel pair | Zn vacancy at −2, Zn interstitial at +2 | (4.64) + (−1.08) | 3.56 ± 0.06 | 1.78 |
| I Frenkel pair | I vacancy at +1, I interstitial at −1 | (0.95) + (2.93) | 3.88 ± 0.07 | 1.94 |

### A larger supercell

The error bars leave out the supercell's size, so the leading defects were relaxed again in 168 atoms, a cell with edges of 18.33, 18.88 and 20.72 Å. Only the directions in which it grew are tested. Each started from the smaller cell's displacements, with the k-point (0.188, −0.147, −0.167).

The perfect supercell's runs took 22 min of wall time on 60 CPU cores. VASP's last iterations for it, and its energy in eV, were these.

```
       N       E                     dE             d eps       ncg     rms          rms(c)
DAV:   1    -0.330647335453E+04   -0.33065E+04   -0.60764E+00  1740   0.368E+00    0.378E+00
DAV:   2    -0.330643043630E+04    0.42918E-01   -0.42124E-01  1890   0.145E+00    0.112E+00
DAV:   3    -0.330640676509E+04    0.23671E-01   -0.74726E-02  1965   0.682E-01    0.794E-01
DAV:   4    -0.330640206177E+04    0.47033E-02   -0.65710E-02  2085   0.691E-01    0.309E-01
DAV:   5    -0.330640445430E+04   -0.23925E-02   -0.27167E-02  1965   0.300E-01    0.493E-01
DAV:   6    -0.330640420385E+04    0.25045E-03   -0.21615E-03  1290   0.142E-01
   1 F= -.33064042E+04 E0= -.33064042E+04  d E =-.239311E-36

  free  energy   TOTEN  =     -3306.40420385 eV
  energy  without entropy=    -3306.40420385  energy(sigma->0) =    -3306.40420385
```

It printed this electrostatic potential at each atom, as an electron's energy in eV. Its atoms are Na 1 to 4, Cu 5 to 28, Zn 29 to 52, Ag 53 to 72 and I 73 to 168.

```
       1 -51.0690       2 -51.0751       3 -51.0688       4 -51.0733       5 -72.1766
       6 -72.1830       7 -72.1754       8 -72.1828       9 -72.1927      10 -72.1690
      11 -72.1824      12 -72.1789      13 -72.1764      14 -72.1806      15 -72.1935
      16 -72.1731      17 -72.1766      18 -72.1839      19 -72.1744      20 -72.1825
      21 -72.1929      22 -72.1677      23 -72.1833      24 -72.1788      25 -72.1755
      26 -72.1810      27 -72.1937      28 -72.1727      29 -41.9069      30 -41.9007
      31 -41.9087      32 -41.9034      33 -41.9077      34 -41.9371      35 -41.9024
      36 -41.8985      37 -41.9157      38 -41.9099      39 -41.9128      40 -41.9321
      41 -41.9074      42 -41.8994      43 -41.9096      44 -41.9036      45 -41.9077
      46 -41.9360      47 -41.9041      48 -41.8980      49 -41.9167      50 -41.9080
      51 -41.9122      52 -41.9321      53 -79.9149      54 -79.9383      55 -79.9259
      56 -79.9059      57 -79.9159      58 -79.9178      59 -79.9355      60 -79.9206
      61 -79.9041      62 -79.9192      63 -79.9150      64 -79.9385      65 -79.9262
      66 -79.9060      67 -79.9157      68 -79.9183      69 -79.9353      70 -79.9212
      71 -79.9045      72 -79.9195      73 -98.0031      74 -97.8680      75 -97.9813
      76 -97.9051      77 -97.9511      78 -97.9792      79 -97.6861      80 -97.9798
      81 -97.9932      82 -97.7042      83 -97.9254      84 -97.9755      85 -97.7027
      86 -97.9945      87 -97.9060      88 -97.7389      89 -97.9453      90 -97.9106
      91 -97.9998      92 -97.8855      93 -97.8454      94 -97.9827      95 -97.9389
      96 -97.8893      97 -97.9816      98 -97.8679      99 -97.9764     100 -97.9175
     101 -97.9389     102 -97.9570     103 -97.6989     104 -97.9777     105 -97.9815
     106 -97.7156     107 -97.9236     108 -97.9594     109 -97.6909     110 -97.9907
     111 -97.8811     112 -97.7482     113 -97.9397     114 -97.8952     115 -98.0023
     116 -97.8848     117 -97.8554     118 -97.9675     119 -97.9607     120 -97.8939
     121 -98.0037     122 -97.8682     123 -97.9811     124 -97.9044     125 -97.9508
     126 -97.9784     127 -97.6864     128 -97.9776     129 -97.9921     130 -97.7055
     131 -97.9236     132 -97.9761     133 -97.7026     134 -97.9945     135 -97.9064
     136 -97.7386     137 -97.9450     138 -97.9086     139 -97.9983     140 -97.8866
     141 -97.8435     142 -97.9819     143 -97.9368     144 -97.8871     145 -97.9829
     146 -97.8678     147 -97.9761     148 -97.9176     149 -97.9388     150 -97.9553
     151 -97.6980     152 -97.9775     153 -97.9812     154 -97.7173     155 -97.9249
     156 -97.9606     157 -97.6938     158 -97.9931     159 -97.8806     160 -97.7485
     161 -97.9415     162 -97.8951     163 -98.0031     164 -97.8855     165 -97.8542
     166 -97.9706     167 -97.9605     168 -97.8942
```

#### The Cu-on-Na antisite at 0

VASP's energies, step by step, were these.

```
   1 F= -.33112108E+04 E0= -.33112108E+04  d E =-.465630E-29
   1 F= -.33112917E+04 E0= -.33112917E+04  d E =-.331129E+04
   2 F= -.33113095E+04 E0= -.33113095E+04  d E =-.331131E+04
   3 F= -.33113169E+04 E0= -.33113169E+04  d E =-.331132E+04
   4 F= -.33113207E+04 E0= -.33113207E+04  d E =-.331132E+04
   1 F= -.33113206E+04 E0= -.33113206E+04  d E =-.443393E-17

  free  energy   TOTEN  =     -3311.32064060 eV
  energy  without entropy=    -3311.32064060  energy(sigma->0) =    -3311.32064060
```

The difference from the perfect cell is −3311.3206 − (−3306.4042) = −4.916 eV. So the formation energy changes by (−4.916) − (−4.920) = 0.00 eV. The relaxation took 136 min of wall time on 60 CPU cores.

#### The Ag-on-Na antisite at 0

VASP's energies, step by step, were these.

```
   1 F= -.33220135E+04 E0= -.33220135E+04  d E =-.375387E-11
   1 F= -.33220467E+04 E0= -.33220467E+04  d E =-.332205E+04
   2 F= -.33220552E+04 E0= -.33220552E+04  d E =-.332206E+04
   3 F= -.33220593E+04 E0= -.33220593E+04  d E =-.332206E+04
   4 F= -.33220559E+04 E0= -.33220559E+04  d E =-.332206E+04
   5 F= -.33220617E+04 E0= -.33220617E+04  d E =-.332206E+04
   6 F= -.33220617E+04 E0= -.33220617E+04  d E =-.332206E+04
   1 F= -.33220634E+04 E0= -.33220634E+04  d E =-.139298E-19

  free  energy   TOTEN  =     -3322.06339240 eV
  energy  without entropy=    -3322.06339240  energy(sigma->0) =    -3322.06339240
```

The difference from the perfect cell is −3322.0634 − (−3306.4042) = −15.659 eV. So the formation energy changes by (−15.659) − (−15.659) = 0.00 eV. The relaxation took 35 min of wall time on 60 CPU cores.

The tables and diagrams keep the smaller cell's energies, so that all the defects are treated alike.

### Equilibrium

A charge state's concentration is its sites per cm³ times exp(−E_f/kT), held below the number of sites, which a defect's charges share, and the Fermi level is where all charges cancel. Different defects don't compete for a site. Only the chosen site and its equivalents are counted. The entropy of vibrations and of spins is left out, as are clusters of defects. Free carriers follow Boltzmann's statistics in one parabolic valley, whose mass comes from the curvatures along x, y and z at the band's very edge. Those are taken from the calculation that relaxed the crystal. In a band this undercounts the states, and so the carriers, if there are several valleys, other bands near the edge, or a heavy direction between the axes. For holes the inverse masses along x, y and z are 1.165, 1.302 and 0.157, so the mass is (1² × 0.86 × 0.77 × 6.37)^(1/3) = 1.61, where the first factor is the edge's degeneracy. For electrons the inverse masses along x, y and z are 3.990, 3.864 and 4.042, so the mass is (1² × 0.25 × 0.26 × 0.25)^(1/3) = 0.25, where the first factor is the edge's degeneracy. A band then offers 2(2πmkT/h²)^(3/2) states, which at 600 K is 1.5×10²⁰ cm⁻³ for holes and 9.0×10¹⁸ cm⁻³ for electrons. The temperatures are chosen to show the trend, and aren't a recipe for growth. The crystal may not survive the higher ones.

#### fixed by the rival phases

|  | 450 K | 600 K | 750 K | 900 K | E_f at 600 K (eV) |
|---|---|---|---|---|---|
| Fermi level (eV) | 0.70 | 0.70 | 0.71 | 0.71 |  |
| Ag-on-Na antisite at 0 (cm⁻³) | 7.3×10²⁰ | 7.3×10²⁰ | 7.2×10²⁰ | 7.2×10²⁰ | −0.34 |
| Cu-on-Na antisite at 0 (cm⁻³) | 7.2×10²⁰ | 7.2×10²⁰ | 7.0×10²⁰ | 6.9×10²⁰ | −0.22 |
| Ag-on-Cu antisite at 0 (cm⁻³) | 6.1×10²⁰ | 5.6×10²⁰ | 5.3×10²⁰ | 5.0×10²⁰ | −0.06 |
| Cu-on-Ag antisite at 0 (cm⁻³) | 2.5×10²⁰ | 2.8×10²⁰ | 3.0×10²⁰ | 3.1×10²⁰ | 0.02 |
| Na vacancy at −1 (cm⁻³) | 9.1×10¹⁸ | 2.7×10¹⁹ | 5.1×10¹⁹ | 7.8×10¹⁹ | 0.17 |
| Zn-on-Na antisite at +1 (cm⁻³) | 9.0×10¹⁸ | 2.6×10¹⁹ | 4.7×10¹⁹ | 6.9×10¹⁹ | 0.17 |
| Na-on-Cu antisite at 0 (cm⁻³) | 1.7×10¹⁷ | 1.4×10¹⁸ | 4.8×10¹⁸ | 1.1×10¹⁹ | 0.32 |
| Na-on-Ag antisite at 0 (cm⁻³) | 1.4×10¹⁷ | 1.2×10¹⁸ | 4.3×10¹⁸ | 1.0×10¹⁹ | 0.33 |
| Zn-on-Cu antisite at +1 (cm⁻³) | 5.9×10¹⁶ | 6.1×10¹⁷ | 2.4×10¹⁸ | 6.0×10¹⁸ | 0.37 |
| Zn-on-Ag antisite at +1 (cm⁻³) | 2.2×10¹⁶ | 2.9×10¹⁷ | 1.3×10¹⁸ | 3.7×10¹⁸ | 0.40 |
| Cu interstitial at +1 (cm⁻³) | 1.3×10¹⁶ | 2.0×10¹⁷ | 1.0×10¹⁸ | 2.9×10¹⁸ | 0.42 |
| Cu vacancy at −1 (cm⁻³) | 1.0×10¹⁶ | 1.7×10¹⁷ | 9.2×10¹⁷ | 2.9×10¹⁸ | 0.43 |
| Ag interstitial at +1 (cm⁻³) | 8.4×10¹⁵ | 1.4×10¹⁷ | 7.6×10¹⁷ | 2.3×10¹⁸ | 0.44 |
| Ag vacancy at −1 (cm⁻³) | 2.3×10¹⁵ | 5.5×10¹⁶ | 3.8×10¹⁷ | 1.4×10¹⁸ | 0.49 |
| Free holes (cm⁻³) | 1.3×10¹² | 1.8×10¹⁴ | 3.7×10¹⁵ | 2.9×10¹⁶ |  |
| Free electrons (cm⁻³) | under 1 | under 1 | 2.6×10³ | 1.4×10⁶ |  |
| Fermi level after cooling to 300 K (eV) | 0.45 | 0.32 | 0.25 | 0.19 |  |
| Free holes after cooling (cm⁻³) | 1.3×10¹² | 1.8×10¹⁴ | 3.7×10¹⁵ | 2.9×10¹⁶ |  |
| Free electrons after cooling (cm⁻³) | under 1 | under 1 | under 1 | under 1 |  |

The neutrality was solved again 300 times, with each formation energy drawn independently from its error bar. The middle 68% of those put the Fermi level at 600 K at 0.69 to 0.71 eV and the Ag-on-Na antisite at 0 at 7.2×10²⁰ to 7.3×10²⁰ cm⁻³, and after cooling gave 1.5×10¹⁴ to 2.2×10¹⁴ free holes and under 1 free electrons per cm³.

When fixed by the rival phases, the Ag-on-Na antisite at 0 fills 100% of the sites equivalent to its own at 600 K, which is beyond the dilute limit, so the figures only show that such disorder is easy.

In cooling, each kind of defect keeps the number that it had when hot, and only its charge changes.

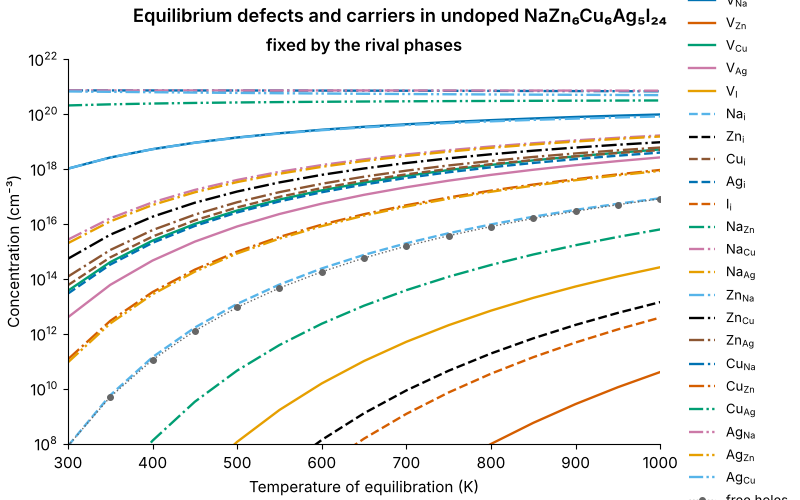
The concentrations of defects, summed over their charge states, and of carriers, if the crystal reaches equilibrium at each temperature. The formation energies and chemical potentials are those at 0 K. Two defects that compensate each other have nearly the same curve, so one can hide the other. What stays below the axis is left out.

#### With the masses of the whole bands

The calculation of the carriers' transport fitted the whole of its own r²SCAN bands, and gave density-of-states masses at 300 K of 2.79 for holes and 0.26 for electrons. Such masses change with the temperature, but held at those values they make 2(2πmkT/h²)^(3/2) at 600 K 3.3×10²⁰ and 9.4×10¹⁸ cm⁻³. Solving the neutrality again with them shows how much the masses matter.

| Condition | Fermi level at 600 K (eV) | Free holes (cm⁻³) | Free electrons (cm⁻³) | Holes after cooling (cm⁻³) | Electrons after cooling (cm⁻³) |
|---|---|---|---|---|---|
| fixed by the rival phases | 0.70 | 4.1×10¹⁴ | under 1 | 4.1×10¹⁴ | under 1 |

Everything else here keeps the masses at the edges.

### Limits on doping

Doping moves the Fermi level towards a band, which makes the defects of opposite sign cheaper, and it stops where one of them costs nothing. Each limit is taken at the point of the chemical potentials' region that favours it most, which a linear programme finds, and which can lie between corners. For p-type doping that is Δμ = −2.55 eV for Na, −1.19 eV for Zn, 0.02 eV for Cu, −0.10 eV for Ag and −0.39 eV for I. For n-type doping that is Δμ = −2.55 eV for Na, −1.19 eV for Zn, 0.02 eV for Cu, −0.10 eV for Ag and −0.39 eV for I. Even under the best conditions for p-type doping, the Zn-on-Na antisite at +1 costs nothing once the Fermi level falls to 0.53 eV, which is 0.53 eV short of the valence band. Even under the best conditions for n-type doping, the Na vacancy at −1 costs nothing once the Fermi level rises to 0.87 eV, which is 2.17 eV short of the conduction band. This says nothing of whether a suitable dopant exists.

### Limits

The supercell has 84 atoms. In 168 atoms the energy changed by 0.00 eV for the Cu-on-Na antisite at 0 and 0.00 eV for the Ag-on-Na antisite at 0. Each kind was calculated on one site, from one start for each charge, except for the few that were started again, where the lowest corrected formation energy counts. Clusters and impurities are left out, so the commonest defect is only that among defects of single atoms. The error bars cover the k-points, the charge correction and the unfinished relaxation, and leave out the cell's size, the functional and any lower minimum that no start found. The two functionals put the valence and conduction edges 0.73 and 0.22 eV apart. A level's distance from an edge depends on the functional by at least that much, and by more for any that gives a wider gap than HSE06. A level outside the semilocal gap is in the gap only by that shift, and may really be shallow. Charges beyond those listed weren't tried. Semilocal DFT tends to bind holes too weakly. Only one of the polymorph's orderings was used, and it stands for orderings with 48% of the weight at 300 K.

## Dopants and hydrogen in polymorph F2 of NaZn₆Cu₆Ag₅I₂₄

### The set-up

A dopant is useful if it takes a site as an ion of another charge, and leaves its spare electron or hole in a band. For each of the crystal's ions, the ion of one charge more or less that is nearest to it in tabulated radius, from a list of common dopants, was tried where one was near enough. Hydrogen, which gets into most crystals, was put between the sites.

The supercell of 84 atoms, the settings of VASP's r²SCAN+rVV10, the formation energy and the crystal's chemical potentials are those of the native point defects. There the perfect cell's energy was −1653.2323 eV, and HSE06's band edges gave E_v = 2.133 eV and a gap of 3.04 eV.

### The dopants' chemical potentials

Each dopant is as rich as it can be without forming its pure element, or one of a few of its binaries with the crystal's elements. Unlike the crystal's own competing phases, these keep their calculated energies. Its other compounds weren't calculated, and any that form first would raise its formation energy, so these values favour dissolving it. The transition levels don't depend on that. A substitute was tried ionised and neutral, and with one more carrier if the neutral one kept its first, since two carriers together can be cheaper than one.

VASP's last line for each pure dopant is this, with the cell that it's for.

```
Sc2     1 F= -.22179520E+02 E0= -.22170399E+02  d E =-.182421E-01
Te3     1 F= -.75736764E+02 E0= -.75736744E+02  d E =-.405979E-04
Ca1     1 F= -.67532864E+01 E0= -.67508473E+01  d E =-.487821E-02
Li1     1 F= -.23163638E+01 E0= -.23147652E+01  d E =-.319722E-02
Sr1     1 F= -.14836119E+02 E0= -.14831799E+02  d E =-.864043E-02
Mg2     1 F= -.80571146E+01 E0= -.80553713E+01  d E =-.348669E-02
H2      1 F= -.67942095E+01 E0= -.67942095E+01  d E =-.125739E-33
```

So for each atom they have −11.0852 eV for Sc, −25.2456 eV for Te, −6.7508 eV for Ca, −2.3148 eV for Li, −14.8318 eV for Sr, −4.0277 eV for Mg and −3.3971 eV for H.

For the binaries it printed these.

```
Sc2I6       1 F= -.17975524E+03 E0= -.17975524E+03  d E =-.109450E-29
Na2Te1      1 F= -.35148442E+02 E0= -.35148442E+02  d E =-.130995E-33
Zn1Te1      1 F= -.34864504E+02 E0= -.34864504E+02  d E =-.105268E-19
Cu4Te2      1 F= -.92988693E+02 E0= -.92984572E+02  d E =-.824353E-02
Cu2Te2      1 F= -.71846964E+02 E0= -.71841414E+02  d E =-.110993E-01
Ag8Te4      1 F= -.27029762E+03 E0= -.27029688E+03  d E =-.147240E-02
Ag1Te3      1 F= -.96816312E+02 E0= -.96807852E+02  d E =-.169207E-01
Ca1I2       1 F= -.60969498E+02 E0= -.60969498E+02  d E =-.132309E-45
Li1I1       1 F= -.29395627E+02 E0= -.29395627E+02  d E =-.539234E-35
Sr4I8       1 F= -.27737356E+03 E0= -.27737356E+03  d E =-.811588E-11
Mg1I2       1 F= -.56366053E+02 E0= -.56366053E+02  d E =-.182608E-26
Na1H1       1 F= -.73038129E+01 E0= -.73038129E+01  d E =-.294112E-77
H8I8        1 F= -.22190326E+03 E0= -.22190326E+03  d E =-.967302E-16
```

A binary D_m X_n with a formation energy ΔH from the pure elements allows at most Δμ(D) = (ΔH − n Δμ(X))/m.

| Binary | ΔH (eV for its formula) | Most Δμ of the dopant, fixed by the rival phases (eV) |
|---|---|---|
| ScI₃ | −5.77 | −4.61 |
| Na₂Te | −3.35 | 1.74 |
| ZnTe | −1.06 | 0.13 |
| Cu₂Te | −0.17 | −0.21 |
| CuTe | −0.14 | −0.15 |
| Ag₂Te | −0.24 | −0.03 |
| AgTe₃ | −0.03 | 0.03 |
| CaI₂ | −5.54 | −4.77 |
| LiI | −2.74 | −2.35 |
| SrI₂ | −5.83 | −5.06 |
| MgI₂ | −3.66 | −2.89 |
| NaH | −0.63 | 1.92 |
| HI | 0.00 | 0.39 |

The lowest limit counts, and the pure element's is 0.

| Dopant | Δμ, fixed by the rival phases (eV) |
|---|---|
| Sc | −4.61, by ScI₃ |
| Te | −0.21, by Cu₂Te |
| Ca | −4.77, by CaI₂ |
| Li | −2.35, by LiI |
| Sr | −5.06, by SrI₂ |
| Mg | −2.89, by MgI₂ |
| H | 0.00, by H |

### Choosing each dopant's site

Each was first relaxed on every distinct site, neutral, in the potential PET-MAD, which returned these energies in eV. A star marks a relaxation that hadn't ended. An element's distinct sites are numbered, and so are the voids between the atoms, the widest first.

| Dopant | Sites |
|---|---|
| Sc-on-Zn substitute | Zn1 −228.551; Zn2 −228.552; Zn3 −228.545; Zn4 −228.538; Zn5 −228.528; Zn6 −228.556 |
| Te-on-I substitute | I1 −224.291; I2 −224.167; I3 −224.250; I4 −224.205; I5 −224.239; I6 −224.287; I7 −223.833; I8 −224.263; I9 −224.270; I10 −223.856; I11 −224.218; I12 −224.265; I13 −223.850; I14 −224.293; I15 −224.192; I16 −223.919; I17 −224.222; I18 −224.203; I19 −224.290; I20 −224.168; I21 −224.157; I22 −224.278; I23 −224.226; I24 −224.189 |
| Ca-on-Na substitute | Na1 −224.820 |
| Li-on-Zn substitute | Zn1 −225.087; Zn2 −225.108; Zn3 −225.110; Zn4 −225.086; Zn5 −225.086; Zn6 −225.160 |
| Sr-on-Ag substitute | Ag1 −224.701; Ag2 −224.868; Ag3 −224.914; Ag4 −224.764; Ag5 −224.768 |
| Mg-on-Cu substitute | Cu1 −222.422; Cu2 −222.424; Cu3 −222.422; Cu4 −222.422; Cu5 −222.412; Cu6 −222.444 |
| H interstitial | void 1 −225.772; void 2 −225.607; void 3 −225.693; void 4 −225.365; void 5 −225.174*; void 6 −225.850; void 7 −225.991; void 8 −225.321 |

Together these 56 relaxations took 2 min of wall time on 60 CPU cores.

### The dopants, one by one

Each cell's orbitals, correction and error bar are found as for the native defects.

#### The Sc-on-Zn substitute, on site Zn6

##### Charge +1

VASP printed this energy after each step of the relaxation, in eV, and then these last iterations.

```
   1 F= -.16607545E+04 E0= -.16607545E+04  d E =-.152278E-47
   1 F= -.16609414E+04 E0= -.16609414E+04  d E =-.166094E+04
   2 F= -.16610853E+04 E0= -.16610853E+04  d E =-.166109E+04
   3 F= -.16611064E+04 E0= -.16611064E+04  d E =-.166111E+04
   4 F= -.16611134E+04 E0= -.16611134E+04  d E =-.166111E+04
   5 F= -.16611182E+04 E0= -.16611182E+04  d E =-.166112E+04
   6 F= -.16611193E+04 E0= -.16611193E+04  d E =-.166112E+04
   7 F= -.16611206E+04 E0= -.16611206E+04  d E =-.166112E+04
   8 F= -.16611192E+04 E0= -.16611192E+04  d E =-.166112E+04
   9 F= -.16611217E+04 E0= -.16611217E+04  d E =-.166112E+04
   1 F= -.16611212E+04 E0= -.16611212E+04  d E =-.407399E-24

       N       E                     dE             d eps       ncg     rms          rms(c)
...
DAV:   2    -0.166117729431E+04    0.15001E+00   -0.86635E-01  1035   0.346E+00    0.169E+00
DAV:   3    -0.166112465748E+04    0.52637E-01   -0.14646E-01  1080   0.160E+00    0.973E-01
DAV:   4    -0.166112132991E+04    0.33276E-02   -0.86536E-02  1260   0.147E+00    0.471E-01
DAV:   5    -0.166112132954E+04    0.36543E-06   -0.27359E-02  1290   0.104E+00    0.421E-01
DAV:   6    -0.166112133621E+04   -0.66669E-05   -0.40823E-03  1080   0.375E-01    0.326E-01
DAV:   7    -0.166112117803E+04    0.15818E-03   -0.60211E-04   600   0.170E-01
   1 F= -.16611212E+04 E0= -.16611212E+04  d E =-.407399E-24

  free  energy   TOTEN  =     -1661.12117803 eV
  energy  without entropy=    -1661.12117803  energy(sigma->0) =    -1661.12117803
```

At this charge every ion could keep its nominal one. It started from the perfect crystal's positions, slightly shaken. In 11 steps F fell by 0.37 eV, E0 ended at −1661.1212 eV, and the largest force ended at 0.044 eV/Å. Its electrons are even in number, and this run had no unpaired spins. The relaxation and the second sampling of k took 5 min of wall time on 60 CPU cores.

Its atoms are Na 1 to 2, Sc 3, Cu 4 to 15, Zn 16 to 26, Ag 27 to 36 and I 37 to 84. These are the relaxed atoms nearest to the defect, and any others that moved far.

| Atom | From the defect (Å) | Offset x, y, z (Å) | Moved (Å) |
|---|---|---|---|
| Sc3 (the defect's) | 0.00 | 0.00 0.00 0.00 | 0.05 |
| I41 | 2.74 | −0.10 2.64 −0.73 | 0.13 |
| I47 | 2.74 | −2.58 −0.77 0.51 | 0.13 |
| I72 | 2.75 | 0.90 −1.56 −2.08 | 0.12 |
| I66 | 2.75 | 1.63 −0.21 2.20 | 0.18 |
| Ag33 | 4.40 | 1.54 −3.11 2.71 | 0.19 |
| Cu6 | 4.41 | 3.33 −0.74 −2.79 | 0.11 |
| Cu8 | 4.43 | −1.72 2.92 −2.85 | 0.14 |
| Cu10 | 4.47 | 0.81 −4.16 −1.45 | 0.14 |
| Ag29 | 4.50 | −3.39 0.83 2.84 | 0.17 |
| Ag32 | 4.50 | 2.57 3.37 −1.54 | 0.16 |
| Cu5 | 4.53 | −4.24 −0.33 −1.54 | 0.14 |
| Cu9 | 4.56 | 0.74 1.14 4.35 | 0.20 |
| I59 | 4.91 | −0.76 1.34 −4.67 | 0.03 |

VASP's levels round the last filled one were these, in eV.

```
 k-point     1 :       0.2300   -0.2300    0.2500
  band No.  band energies     occupation
    362       2.6758      2.00000
    363       2.6986      2.00000
    364       2.7128      2.00000
    365       2.7571      2.00000
    366       2.7772      2.00000
    367       2.8295      2.00000
    368       4.4043      0.00000
    369       4.4584      0.00000
    370       4.7672      0.00000
    371       4.7795      0.00000
    372       4.8220      0.00000
    373       5.4767      0.00000
```

The mean potential at the atoms differs from the perfect cell's so that −0.040 eV is added to each, and the perfect cell's highest filled level, 2.796 eV, is taken away. The shares are from VASP's projections on the atoms.

| Band | Level (eV) | Filling | Atoms spanned | Largest shares |
|---|---|---|---|---|
| 367 | −0.01 | 1.00 | 17.9 | Cu7 11%, Cu11 10%, Cu4 10% |
| 368 | 1.57 | 0.00 | 1.3 | Sc3 87% |
| 369 | 1.62 | 0.00 | 1.3 | Sc3 87% |
| 370 | 1.93 | 0.00 | 1.4 | Sc3 85%, I72 3%, I66 3% |
| 371 | 1.94 | 0.00 | 1.4 | Sc3 84%, I41 3%, I72 3% |
| 372 | 1.99 | 0.00 | 1.4 | Sc3 83%, I47 3% |

VASP's potentials at the atoms were these, in eV.

```
       1 -50.9673       2 -50.9280       3 -53.5127       4 -72.0726       5 -72.3131
       6 -72.3241       7 -72.0894       8 -72.3266       9 -72.2849      10 -72.3167
      11 -72.0807      12 -72.0755      13 -72.1395      14 -72.0880      15 -72.0521
      16 -41.8211      17 -41.8312      18 -41.8274      19 -41.8318      20 -41.8343
      21 -41.8407      22 -41.8253      23 -41.8347      24 -41.8293      25 -41.8238
      26 -41.7819      27 -79.7808      28 -79.8135      29 -80.0008      30 -79.8087
      31 -79.8384      32 -80.0022      33 -80.0141      34 -79.8007      35 -79.8342
      36 -79.8224      37 -97.8862      38 -97.8550      39 -97.8844      40 -97.8198
      41 -98.2471      42 -97.8344      43 -97.5774      44 -97.9875      45 -97.9376
      46 -97.6179      47 -98.2042      48 -97.8436      49 -97.5914      50 -97.9510
      51 -97.7991      52 -97.7475      53 -97.8334      54 -97.8032      55 -97.9594
      56 -97.8042      57 -97.8183      58 -97.8755      59 -97.9211      60 -97.8860
      61 -98.0132      62 -97.7803      63 -97.9716      64 -97.8744      65 -97.8085
      66 -98.2192      67 -97.6819      68 -97.8875      69 -97.9518      70 -97.6471
      71 -97.7997      72 -98.2790      73 -97.6289      74 -97.9530      75 -97.8736
      76 -97.6688      77 -97.9313      78 -97.9070      79 -97.9079      80 -97.8534
      81 -97.7697      82 -97.9711      83 -97.8463      84 -97.8068
```

The point-charge model gives +0.224 eV for the images. Beyond 6.83 Å the 43 far atoms' potentials differ from the model's by −0.019 V, with a scatter of 0.013 V. So E_corr = 0.224 − (+1)(−0.019) = +0.243 eV.

E_defect − E_perfect = −1661.1212 − (−1653.2323) = −7.889 eV.

With the second sampling of k the same atoms gave this.

```
   1 F= -.16610742E+04 E0= -.16610742E+04  d E =-.236021E-25
```

There the difference is −1661.0742 − (−1653.1845) = −7.890 eV. The error bar is √(0.001² + 0.013² + 0.002²), which is rounded to 0.02 eV.

Against the pure elements, with E_F = 0, E_f = −7.889 + (0.243) + (−8.558) − (−11.085) + (+1)(2.133) = −2.99 ± 0.02 eV. It becomes −2.99 + (−1.19) − (−4.61) = 0.44 eV when fixed by the rival phases.

##### Charge 0

VASP printed this energy after each step of the relaxation, in eV, and then these last iterations.

```
   1 F= -.16565046E+04 E0= -.16565046E+04  d E =-.131985E-21  mag=     0.9999
   1 F= -.16565750E+04 E0= -.16565750E+04  d E =-.165657E+04  mag=     1.0011
   2 F= -.16566167E+04 E0= -.16566167E+04  d E =-.165662E+04  mag=     1.0007
   3 F= -.16566220E+04 E0= -.16566220E+04  d E =-.165662E+04  mag=     1.0009
   4 F= -.16566240E+04 E0= -.16566240E+04  d E =-.165662E+04  mag=     0.9981
   1 F= -.16566254E+04 E0= -.16566254E+04  d E =-.136264E-18  mag=     1.0000

       N       E                     dE             d eps       ncg     rms          rms(c)
...
DAV:   4    -0.165662508580E+04    0.42758E-02   -0.56335E-02  2325   0.108E+00    0.334E-01
DAV:   5    -0.165662599827E+04   -0.91247E-03   -0.23196E-02  2550   0.973E-01    0.457E-01
DAV:   6    -0.165662587900E+04    0.11927E-03   -0.28619E-03  2130   0.286E-01    0.320E-01
DAV:   7    -0.165662565747E+04    0.22153E-03   -0.41528E-04  1140   0.178E-01    0.201E-01
DAV:   8    -0.165662545108E+04    0.20639E-03   -0.27906E-03  2040   0.194E-01    0.213E-01
DAV:   9    -0.165662540994E+04    0.41141E-04   -0.48022E-04  1080   0.871E-02
   1 F= -.16566254E+04 E0= -.16566254E+04  d E =-.136264E-18  mag=     1.0000

  free  energy   TOTEN  =     -1656.62540994 eV
  energy  without entropy=    -1656.62540994  energy(sigma->0) =    -1656.62540994
```

It has 1 electron more than the nominal charges would give. It started from PET-MAD's structure, with the bonds round one or two ions bent to hold the extra charge, slightly shaken. In 6 steps F fell by 0.12 eV, E0 ended at −1656.6254 eV, and the largest force ended at 0.023 eV/Å. The cell's moment is 1.00 μB. The relaxation and the second sampling of k took 15 min of wall time on 60 CPU cores.

Its atoms are Na 1 to 2, Sc 3, Cu 4 to 15, Zn 16 to 26, Ag 27 to 36 and I 37 to 84. These are the relaxed atoms nearest to the defect, and any others that moved far or hold much spin, with the moments that VASP found in their spheres.

| Atom | From the defect (Å) | Offset x, y, z (Å) | Moved (Å) | Moment (μB) |
|---|---|---|---|---|
| Sc3 (the defect's) | 0.00 | 0.00 0.00 0.00 | 0.06 | 0.75 |
| I47 | 2.82 | −2.64 −0.83 0.54 | 0.18 | −0.01 |
| I72 | 2.83 | 0.92 −1.61 −2.14 | 0.19 | −0.01 |
| I41 | 2.84 | −0.16 2.75 −0.67 | 0.21 | −0.01 |
| I66 | 2.84 | 1.77 −0.22 2.22 | 0.26 | −0.01 |
| Ag33 | 4.32 | 1.55 −3.01 2.68 | 0.08 | 0.00 |
| Cu8 | 4.36 | −1.69 2.90 −2.78 | 0.07 | 0.00 |
| Ag32 | 4.38 | 2.46 3.29 −1.51 | 0.04 | 0.00 |
| Cu6 | 4.40 | 3.30 −0.77 −2.80 | 0.08 | 0.00 |
| Ag29 | 4.43 | −3.36 0.77 2.78 | 0.10 | 0.01 |
| Cu9 | 4.44 | 0.74 1.06 4.25 | 0.08 | 0.00 |
| Cu10 | 4.46 | 0.83 −4.13 −1.47 | 0.10 | 0.00 |
| Cu5 | 4.47 | −4.19 −0.36 −1.50 | 0.07 | 0.00 |
| I59 | 4.89 | −0.75 1.34 −4.65 | 0.03 | 0.00 |

VASP's levels round the last filled one were these, in eV.

```
 spin component 1
 k-point     1 :       0.2300   -0.2300    0.2500
  band No.  band energies     occupation
    363       2.6904      1.00000
    364       2.7196      1.00000
    365       2.7308      1.00000
    366       2.7614      1.00000
    367       2.8211      1.00000
    368       4.7960      1.00000
    369       5.3898      0.00000
    370       5.4795      0.00000
    371       5.7107      0.00000
    372       5.7408      0.00000
    373       5.7901      0.00000
    374       5.7951      0.00000
 spin component 2
 k-point     1 :       0.2300   -0.2300    0.2500
  band No.  band energies     occupation
    362       2.6670      1.00000
    363       2.6930      1.00000
    364       2.7214      1.00000
    365       2.7323      1.00000
    366       2.7623      1.00000
    367       2.8260      1.00000
    368       5.4457      0.00000
    369       5.7455      0.00000
    370       5.7817      0.00000
    371       5.7962      0.00000
    372       5.8195      0.00000
    373       5.8806      0.00000
```

The mean potential at the atoms differs from the perfect cell's so that −0.040 eV is added to each, and the perfect cell's highest filled level, 2.796 eV, is taken away. The shares are from VASP's projections on the atoms.

| Spin | Band | Level (eV) | Filling | Atoms spanned | Largest shares |
|---|---|---|---|---|---|
| up | 368 | 1.96 | 1.00 | 1.3 | Sc3 89% |
| up | 369 | 2.55 | 0.00 | 2.9 | Sc3 58% |
| down | 367 | −0.01 | 1.00 | 21.9 | Cu5 8%, Cu4 7%, Cu11 7% |
| down | 368 | 2.61 | 0.00 | 65.9 | Zn26 4%, Zn20 3%, Zn23 3% |

E_defect − E_perfect = −1656.6254 − (−1653.2323) = −3.393 eV.

With the second sampling of k the same atoms gave this.

```
   1 F= -.16565808E+04 E0= -.16565808E+04  d E =-.332504E-26  mag=     1.0000
```

There the difference is −1656.5808 − (−1653.1845) = −3.396 eV. The error bar is √(0.003² + 0.002²), which is rounded to 0.01 eV.

Against the pure elements, with E_F = 0, E_f = −3.393 + (−8.558) − (−11.085) = −0.87 ± 0.01 eV. It becomes −0.87 + (−1.19) − (−4.61) = 2.56 eV when fixed by the rival phases.

##### Charge −1, with two parallel spins

VASP printed this energy after each step of the relaxation, in eV, and then these last iterations.

```
   1 F= -.16512211E+04 E0= -.16512211E+04  d E =-.406193E-06  mag=     2.0000
   1 F= -.16512281E+04 E0= -.16512281E+04  d E =-.165123E+04  mag=     2.0000
   1 F= -.16512308E+04 E0= -.16512308E+04  d E =-.898159E-07  mag=     2.0000

       N       E                     dE             d eps       ncg     rms          rms(c)
...
DAV:   7    -0.165122901915E+04   -0.62561E-02   -0.27526E-02  2360   0.516E-01    0.754E-01
DAV:   8    -0.165123017857E+04   -0.11594E-02   -0.71754E-03  2448   0.324E-01    0.562E-01
DAV:   9    -0.165123038494E+04   -0.20637E-03   -0.98600E-04  1152   0.154E-01    0.475E-01
DAV:  10    -0.165123037648E+04    0.84585E-05   -0.44099E-03  1824   0.158E-01    0.224E-01
DAV:  11    -0.165123067191E+04   -0.29543E-03   -0.32726E-03  1912   0.150E-01    0.106E-01
DAV:  12    -0.165123077709E+04   -0.10517E-03   -0.79638E-04  1168   0.734E-02
   1 F= -.16512308E+04 E0= -.16512308E+04  d E =-.898159E-07  mag=     2.0000

  free  energy   TOTEN  =     -1651.23077709 eV
  energy  without entropy=    -1651.23077700  energy(sigma->0) =    -1651.23077704
```

It has 2 electrons more than the nominal charges would give. It started from the neutral state's atoms. In 3 steps F fell by 0.01 eV, E0 ended at −1651.2308 eV, and the largest force ended at 0.030 eV/Å. The cell's moment was held at 2.00 μB. The relaxation and the second sampling of k took 23 min of wall time on 16 CPU cores.

Its atoms are Na 1 to 2, Sc 3, Cu 4 to 15, Zn 16 to 26, Ag 27 to 36 and I 37 to 84. These are the relaxed atoms nearest to the defect, and any others that moved far or hold much spin, with the moments that VASP found in their spheres.

| Atom | From the defect (Å) | Offset x, y, z (Å) | Moved (Å) | Moment (μB) |
|---|---|---|---|---|
| Sc3 (the defect's) | 0.00 | 0.00 0.00 0.00 | 0.07 | 0.83 |
| I47 | 2.83 | −2.65 −0.82 0.52 | 0.18 | −0.01 |
| I72 | 2.84 | 0.92 −1.61 −2.15 | 0.19 | −0.01 |
| I41 | 2.85 | −0.18 2.76 −0.69 | 0.22 | 0.00 |
| I66 | 2.85 | 1.79 −0.21 2.21 | 0.28 | 0.00 |
| Ag33 | 4.30 | 1.54 −3.01 2.66 | 0.07 | 0.01 |
| Ag32 | 4.37 | 2.44 3.28 −1.53 | 0.03 | 0.00 |
| Cu8 | 4.37 | −1.69 2.90 −2.80 | 0.07 | 0.01 |
| Cu6 | 4.41 | 3.30 −0.79 −2.82 | 0.08 | 0.01 |
| Ag29 | 4.41 | −3.36 0.76 2.76 | 0.09 | 0.02 |
| Cu9 | 4.43 | 0.73 1.05 4.24 | 0.08 | 0.00 |
| Cu10 | 4.47 | 0.83 −4.13 −1.49 | 0.10 | 0.01 |
| Cu5 | 4.48 | −4.20 −0.36 −1.52 | 0.07 | 0.01 |
| I59 | 4.90 | −0.76 1.32 −4.66 | 0.04 | 0.01 |

VASP's levels round the last filled one were these, in eV.

```
 spin component 1
 k-point     1 :       0.2300   -0.2300    0.2500
  band No.  band energies     occupation
    364       2.7239      1.00000
    365       2.7309      1.00000
    366       2.7637      1.00000
    367       2.8209      1.00000
    368       4.9672      1.00000
    369       5.3817      1.00000
    370       5.5188      0.00000
    371       5.6842      0.00000
    372       5.7289      0.00000
    373       5.7469      0.00000
    374       5.7656      0.00000
    375       5.8343      0.00000
 spin component 2
 k-point     1 :       0.2300   -0.2300    0.2500
  band No.  band energies     occupation
    362       2.6742      1.00000
    363       2.6978      1.00000
    364       2.7293      1.00000
    365       2.7370      1.00000
    366       2.7675      1.00000
    367       2.8291      1.00000
    368       5.4381      0.00000
    369       5.7280      0.00000
    370       5.7681      0.00000
    371       5.7811      0.00000
    372       5.7996      0.00000
    373       5.8772      0.00000
```

The mean potential at the atoms differs from the perfect cell's so that −0.047 eV is added to each, and the perfect cell's highest filled level, 2.796 eV, is taken away. The shares are from VASP's projections on the atoms.

| Spin | Band | Level (eV) | Filling | Atoms spanned | Largest shares |
|---|---|---|---|---|---|
| up | 368 | 2.12 | 1.00 | 1.3 | Sc3 88% |
| up | 369 | 2.54 | 1.00 | 26.2 | Sc3 17%, Zn26 4% |
| up | 370 | 2.68 | 0.00 | 1.8 | Sc3 75% |
| down | 367 | −0.01 | 1.00 | 21.9 | Cu5 9%, Cu4 7%, Cu11 7% |
| down | 368 | 2.59 | 0.00 | 64.9 | Zn26 4%, Zn20 3%, Zn23 3% |

VASP's potentials at the atoms were these, in eV.

```
       1 -51.0271       2 -51.0420       3 -50.8202       4 -72.1520       5 -72.1190
       6 -72.1242       7 -72.1771       8 -72.1372       9 -72.1636      10 -72.1200
      11 -72.1815      12 -72.1592      13 -72.1578      14 -72.1755      15 -72.1598
      16 -41.8360      17 -41.8587      18 -41.8540      19 -41.8610      20 -41.8538
      21 -41.8588      22 -41.8478      23 -41.8371      24 -41.8610      25 -41.8316
      26 -41.8261      27 -79.9048      28 -79.8979      29 -79.8323      30 -79.9007
      31 -79.8939      32 -79.9006      33 -79.8771      34 -79.8892      35 -79.8853
      36 -79.8945      37 -97.9582      38 -97.8056      39 -97.8996      40 -97.8752
      41 -97.6888      42 -97.9135      43 -97.6598      44 -97.9333      45 -97.9261
      46 -97.6881      47 -97.6345      48 -97.9083      49 -97.6724      50 -97.9424
      51 -97.8791      52 -97.7680      53 -97.9137      54 -97.8918      55 -97.9770
      56 -97.8163      57 -97.8097      58 -97.9560      59 -97.9169      60 -97.8868
      61 -97.9867      62 -97.8467      63 -97.9339      64 -97.8587      65 -97.8987
      66 -97.7197      67 -97.6858      68 -97.9644      69 -97.9635      70 -97.6781
      71 -97.8850      72 -97.6871      73 -97.6555      74 -97.9524      75 -97.8656
      76 -97.7555      77 -97.9153      78 -97.8832      79 -97.9576      80 -97.8205
      81 -97.8385      82 -97.9523      83 -97.9167      84 -97.8786
```

The point-charge model gives +0.224 eV for the images. Beyond 6.83 Å the 43 far atoms' potentials differ from the model's by −0.112 V, with a scatter of 0.032 V. So E_corr = 0.224 − (−1)(−0.112) = +0.112 eV.

E_defect − E_perfect = −1651.2308 − (−1653.2323) = 2.002 eV.

With the second sampling of k the same atoms gave this.

```
   1 F= -.16512178E+04 E0= -.16512178E+04  d E =-.830084E-07  mag=     2.0000
```

There the difference is −1651.2178 − (−1653.1845) = 1.967 eV. The error bar is √(0.035² + 0.032² + 0.001²), which is rounded to 0.05 eV.

Against the pure elements, with E_F = 0, E_f = 2.002 + (0.112) + (−8.558) − (−11.085) + (−1)(2.133) = 2.51 ± 0.05 eV. It becomes 2.51 + (−1.19) − (−4.61) = 5.93 eV when fixed by the rival phases.

##### Charge −1, another start

VASP printed this energy after each step of the relaxation, in eV, and then these last iterations.

```
   1 F= -.16507910E+04 E0= -.16507848E+04  d E =-.124032E-01
   1 F= -.16508053E+04 E0= -.16508008E+04  d E =-.165081E+04
   2 F= -.16507687E+04 E0= -.16507659E+04  d E =-.165077E+04
   3 F= -.16508058E+04 E0= -.16508019E+04  d E =-.165081E+04
   4 F= -.16508117E+04 E0= -.16508074E+04  d E =-.165081E+04
   5 F= -.16508016E+04 E0= -.16507971E+04  d E =-.165080E+04
   6 F= -.16508105E+04 E0= -.16508070E+04  d E =-.165081E+04
   7 F= -.16508154E+04 E0= -.16508120E+04  d E =-.165082E+04
   8 F= -.16507965E+04 E0= -.16507934E+04  d E =-.165080E+04
   9 F= -.16508141E+04 E0= -.16508108E+04  d E =-.165081E+04
  10 F= -.16500733E+04 E0= -.16500689E+04  d E =-.165007E+04
  11 F= -.16507966E+04 E0= -.16507932E+04  d E =-.165080E+04
  12 F= -.16508110E+04 E0= -.16508077E+04  d E =-.165081E+04
   1 F= -.16508123E+04 E0= -.16508089E+04  d E =-.688526E-02

       N       E                     dE             d eps       ncg     rms          rms(c)
DAV:   1    -0.165081231980E+04   -0.16508E+04   -0.64006E-04   448   0.969E-02    0.117E-01
DAV:   2    -0.165081231359E+04    0.62043E-05   -0.34142E-04   424   0.552E-02    0.505E-02
DAV:   3    -0.165081233589E+04   -0.22299E-04   -0.11578E-04   416   0.314E-02
   1 F= -.16508123E+04 E0= -.16508089E+04  d E =-.688526E-02

  free  energy   TOTEN  =     -1650.81233589 eV
  energy  without entropy=    -1650.80545063  energy(sigma->0) =    -1650.80889326
```

It has 2 electrons more than the nominal charges would give. It started from the neutral state's atoms. In 14 steps F fell by 0.02 eV, E0 ended at −1650.8089 eV, and the largest force ended at 0.087 eV/Å. Its electrons are even in number, and this run had no unpaired spins. The relaxation and the second sampling of k took 87 min of wall time on 16 CPU cores.

Its atoms are Na 1 to 2, Sc 3, Cu 4 to 15, Zn 16 to 26, Ag 27 to 36 and I 37 to 84. These are the relaxed atoms nearest to the defect, and any others that moved far.

| Atom | From the defect (Å) | Offset x, y, z (Å) | Moved (Å) |
|---|---|---|---|
| Sc3 (the defect's) | 0.00 | 0.00 0.00 0.00 | 0.04 |
| I47 | 2.80 | −2.63 −0.77 0.59 | 0.19 |
| I41 | 2.80 | −0.18 2.70 −0.73 | 0.17 |
| I66 | 2.81 | 1.72 −0.24 2.21 | 0.23 |
| I72 | 2.82 | 0.98 −1.56 −2.14 | 0.19 |
| Ag33 | 4.37 | 1.57 −3.06 2.71 | 0.15 |
| Ag32 | 4.38 | 2.45 3.30 −1.53 | 0.02 |
| Cu8 | 4.43 | −1.72 2.93 −2.84 | 0.14 |
| Cu10 | 4.43 | 0.86 −4.09 −1.47 | 0.08 |
| Cu6 | 4.45 | 3.36 −0.75 −2.82 | 0.13 |
| Cu5 | 4.47 | −4.20 −0.33 −1.48 | 0.08 |
| Ag29 | 4.47 | −3.37 0.81 2.82 | 0.15 |
| Cu9 | 4.48 | 0.75 1.05 4.29 | 0.12 |
| I52 | 4.94 | 0.45 3.49 3.46 | 0.07 |

VASP's levels round the last filled one were these, in eV.

```
 k-point     1 :       0.2300   -0.2300    0.2500
  band No.  band energies     occupation
    363       2.6822      2.00000
    364       2.7112      2.00000
    365       2.7272      2.00000
    366       2.7580      2.00000
    367       2.8143      2.00000
    368       5.3771      1.87665
    369       5.4207      0.12335
    370       5.4933      0.00000
    371       5.6666      0.00000
    372       5.7160      0.00000
    373       5.7604      0.00000
    374       5.7692      0.00000
```

The mean potential at the atoms differs from the perfect cell's so that −0.051 eV is added to each, and the perfect cell's highest filled level, 2.796 eV, is taken away. The shares are from VASP's projections on the atoms.

| Band | Level (eV) | Filling | Atoms spanned | Largest shares |
|---|---|---|---|---|
| 368 | 2.53 | 0.94 | 5.3 | Sc3 43%, Ag29 3%, Ag33 3% |
| 369 | 2.57 | 0.06 | 1.4 | Sc3 83% |

VASP's potentials at the atoms were these, in eV.

```
       1 -51.0193       2 -51.0272       3 -51.6892       4 -72.1468       5 -72.1936
       6 -72.1259       7 -72.1666       8 -72.1406       9 -72.1814      10 -72.1780
      11 -72.1627      12 -72.1599      13 -72.1558      14 -72.1460      15 -72.1261
      16 -41.8383      17 -41.8296      18 -41.8364      19 -41.8459      20 -41.8375
      21 -41.8420      22 -41.8238      23 -41.7993      24 -41.8338      25 -41.8213
      26 -41.7668      27 -79.8815      28 -79.8826      29 -79.8053      30 -79.8910
      31 -79.8870      32 -79.9315      33 -79.8339      34 -79.8710      35 -79.8793
      36 -79.8805      37 -97.9513      38 -97.7939      39 -97.9162      40 -97.8630
      41 -97.8278      42 -97.8970      43 -97.6600      44 -97.9418      45 -97.9597
      46 -97.6793      47 -97.7547      48 -97.9065      49 -97.6726      50 -97.9416
      51 -97.8575      52 -97.7647      53 -97.9000      54 -97.8766      55 -97.9879
      56 -97.8156      57 -97.7944      58 -97.9435      59 -97.9006      60 -97.8499
      61 -97.9938      62 -97.8192      63 -97.9183      64 -97.8641      65 -97.8661
      66 -97.8210      67 -97.6916      68 -97.9350      69 -97.9421      70 -97.6643
      71 -97.8575      72 -97.8218      73 -97.6461      74 -97.9468      75 -97.8438
      76 -97.7301      77 -97.8882      78 -97.8714      79 -97.9368      80 -97.8187
      81 -97.7935      82 -97.9734      83 -97.9162      84 -97.8609
```

The point-charge model gives +0.224 eV for the images. Beyond 6.83 Å the 43 far atoms' potentials differ from the model's by −0.129 V, with a scatter of 0.038 V. So E_corr = 0.224 − (−1)(−0.129) = +0.095 eV.

E_defect − E_perfect = −1650.8089 − (−1653.2323) = 2.423 eV.

With the second sampling of k the same atoms gave this.

```
   1 F= -.16508437E+04 E0= -.16508431E+04  d E =-.131757E-02
```

There the difference is −1650.8431 − (−1653.1845) = 2.341 eV. The error bar is √(0.082² + 0.038² + 0.009²), which is rounded to 0.09 eV.

Against the pure elements, with E_F = 0, E_f = 2.423 + (0.095) + (−8.558) − (−11.085) + (−1)(2.133) = 2.91 ± 0.09 eV. It becomes 2.91 + (−1.19) − (−4.61) = 6.34 eV when fixed by the rival phases. The first start shown for this charge has a formation energy lower by 0.405 eV, and that one counts.

##### Its transition levels

Its lowest states cross where E_F = (−0.87 − (−2.99))/1 = 2.12 eV, from +1 to 0.

#### The Te-on-I substitute, on site I14

##### Charge +1, with two parallel spins

VASP printed this energy after each step of the relaxation, in eV, and then these last iterations.

```
   1 F= -.16559638E+04 E0= -.16559637E+04  d E =-.755733E-04  mag=     2.0000
   1 F= -.16559714E+04 E0= -.16559714E+04  d E =-.165597E+04  mag=     2.0000
   2 F= -.16559729E+04 E0= -.16559729E+04  d E =-.165597E+04  mag=     2.0000
   3 F= -.16559710E+04 E0= -.16559710E+04  d E =-.165597E+04  mag=     2.0000
   4 F= -.16559730E+04 E0= -.16559730E+04  d E =-.165597E+04  mag=     2.0000
   5 F= -.16559717E+04 E0= -.16559717E+04  d E =-.165597E+04  mag=     2.0000
   6 F= -.16559739E+04 E0= -.16559739E+04  d E =-.165597E+04  mag=     2.0000
   7 F= -.16559736E+04 E0= -.16559736E+04  d E =-.165597E+04  mag=     2.0000
   8 F= -.16559744E+04 E0= -.16559744E+04  d E =-.165597E+04  mag=     2.0000
   9 F= -.16559719E+04 E0= -.16559719E+04  d E =-.165597E+04  mag=     2.0000
  10 F= -.16559754E+04 E0= -.16559754E+04  d E =-.165598E+04  mag=     2.0000
   1 F= -.16559755E+04 E0= -.16559755E+04  d E =-.264289E-04  mag=     2.0000

       N       E                     dE             d eps       ncg     rms          rms(c)
...
DAV:   4    -0.165597951690E+04    0.33159E-01   -0.29175E-01  2144   0.465E+00    0.892E-01
DAV:   5    -0.165597778144E+04    0.17355E-02   -0.90377E-02  2424   0.258E+00    0.571E-01
DAV:   6    -0.165597609671E+04    0.16847E-02   -0.32477E-02  2448   0.137E+00    0.388E-01
DAV:   7    -0.165597589983E+04    0.19688E-03   -0.18945E-02  2280   0.117E+00    0.300E-01
DAV:   8    -0.165597560340E+04    0.29642E-03   -0.49241E-03  1776   0.581E-01    0.201E-01
DAV:   9    -0.165597551079E+04    0.92609E-04   -0.16158E-03  1232   0.382E-01
   1 F= -.16559755E+04 E0= -.16559755E+04  d E =-.264289E-04  mag=     2.0000

  free  energy   TOTEN  =     -1655.97551079 eV
  energy  without entropy=    -1655.97548436  energy(sigma->0) =    -1655.97549758
```

It started from the neutral state's atoms. In 12 steps F fell by 0.01 eV, E0 ended at −1655.9755 eV, and the largest force ended at 0.029 eV/Å. The cell's moment was held at 2.00 μB. The relaxation and the second sampling of k took 53 min of wall time on 16 CPU cores.

Its atoms are Na 1 to 2, Cu 3 to 14, Zn 15 to 26, Ag 27 to 36, Te 37 and I 38 to 84. These are the relaxed atoms nearest to the defect, and any others that moved far or hold much spin, with the moments that VASP found in their spheres.

| Atom | From the defect (Å) | Offset x, y, z (Å) | Moved (Å) | Moment (μB) |
|---|---|---|---|---|
| Te37 (the defect's) | 0.00 | 0.00 0.00 0.00 | 0.10 | 0.33 |
| Cu7 | 2.49 | 0.02 −2.42 0.55 | 0.10 | 0.17 |
| Cu3 | 2.51 | −0.74 1.54 1.84 | 0.04 | 0.18 |
| Zn17 | 2.58 | −1.60 0.42 −1.98 | 0.12 | 0.00 |
| I38 | 4.13 | −3.18 0.87 2.49 | 0.06 | 0.07 |
| I40 | 4.13 | 0.91 1.12 3.87 | 0.05 | 0.01 |
| I45 | 4.17 | −2.41 −3.22 1.11 | 0.04 | 0.05 |
| I42 | 4.21 | 1.52 −2.86 2.69 | 0.03 | 0.01 |
| I51 | 4.22 | 2.38 3.23 −1.32 | 0.04 | 0.01 |
| I53 | 4.22 | 3.23 −0.64 −2.64 | 0.06 | 0.02 |
| I50 | 4.24 | −1.73 3.00 −2.44 | 0.04 | 0.00 |
| I64 | 4.28 | 4.08 0.63 1.12 | 0.02 | 0.01 |
| I59 | 4.35 | 0.90 −4.05 −1.32 | 0.03 | 0.02 |
| I55 | 4.41 | −4.14 −0.33 −1.46 | 0.04 | 0.03 |

VASP's levels round the last filled one were these, in eV.

```
 spin component 1
 k-point     1 :       0.2300   -0.2300    0.2500
  band No.  band energies     occupation
    363       2.4836      1.00000
    364       2.4895      1.00000
    365       2.5153      1.00000
    366       2.5654      1.00000
    367       2.5939      1.00000
    368       2.6250      1.00000
    369       5.3931      0.00000
    370       5.6801      0.00000
    371       5.7125      0.00000
    372       5.7415      0.00000
    373       5.7619      0.00000
    374       5.8012      0.00000
 spin component 2
 k-point     1 :       0.2300   -0.2300    0.2500
  band No.  band energies     occupation
    361       2.5187      1.00000
    362       2.5311      1.00000
    363       2.5541      1.00000
    364       2.5904      1.00000
    365       2.6094      1.00000
    366       2.6281      0.99975
    367       2.7266      0.00025
    368       3.0829      0.00000
    369       5.4029      0.00000
    370       5.6868      0.00000
    371       5.7222      0.00000
    372       5.7485      0.00000
```

The mean potential at the atoms differs from the perfect cell's so that +0.045 eV is added to each, and the perfect cell's highest filled level, 2.796 eV, is taken away. The shares are from VASP's projections on the atoms.

| Spin | Band | Level (eV) | Filling | Atoms spanned | Largest shares |
|---|---|---|---|---|---|
| up | 368 | −0.13 | 1.00 | 27.7 | Cu9 7%, Cu5 6%, Cu12 6% |
| up | 369 | 2.64 | 0.00 | 65.2 | Zn26 4%, Zn15 3%, Zn23 3% |
| down | 366 | −0.12 | 1.00 | 22.6 | Cu5 10%, Cu10 9%, Cu9 9% |
| down | 367 | −0.02 | 0.00 | 27 | Cu3 8%, Cu7 6%, Cu10 6% |
| down | 368 | 0.33 | 0.00 | 5.8 | Te37 33%, Cu3 17%, Cu7 17% |

The orbital that holds the hole, or part of it, spans 27 atoms and lies near the valence band's edge, so the hole has gone to the band. From this start the defect doesn't localise that carrier, so this isn't counted as a charge state of its own. The carrier is taken as free, which leaves out any weaker binding.

##### Charge +1, another start

VASP printed this energy after each step of the relaxation, in eV, and then these last iterations.

```
   1 F= -.16558933E+04 E0= -.16558924E+04  d E =-.190259E-02
   1 F= -.16559017E+04 E0= -.16559011E+04  d E =-.165590E+04
   2 F= -.16559030E+04 E0= -.16559025E+04  d E =-.165590E+04
   1 F= -.16559034E+04 E0= -.16559031E+04  d E =-.684897E-03

       N       E                     dE             d eps       ncg     rms          rms(c)
...
DAV:   4    -0.165589740092E+04    0.62661E-01   -0.12729E+00  1040   0.431E+00    0.963E-01
DAV:   5    -0.165590665109E+04   -0.92502E-02   -0.78307E-02  1120   0.263E+00    0.603E-01
DAV:   6    -0.165590513895E+04    0.15121E-02   -0.39651E-02  1216   0.191E+00    0.481E-01
DAV:   7    -0.165590336899E+04    0.17700E-02   -0.18037E-02  1080   0.120E+00    0.195E-01
DAV:   8    -0.165590356161E+04   -0.19261E-03   -0.31773E-03   840   0.493E-01    0.159E-01
DAV:   9    -0.165590343386E+04    0.12775E-03   -0.11210E-03   600   0.374E-01
   1 F= -.16559034E+04 E0= -.16559031E+04  d E =-.684897E-03

  free  energy   TOTEN  =     -1655.90343386 eV
  energy  without entropy=    -1655.90274896  energy(sigma->0) =    -1655.90309141
```

It started from the neutral state's atoms. In 4 steps F fell by 0.01 eV, E0 ended at −1655.9031 eV, and the largest force ended at 0.023 eV/Å. Its electrons are even in number, and this run had no unpaired spins. The relaxation and the second sampling of k took 23 min of wall time on 16 CPU cores.

Its atoms are Na 1 to 2, Cu 3 to 14, Zn 15 to 26, Ag 27 to 36, Te 37 and I 38 to 84. These are the relaxed atoms nearest to the defect, and any others that moved far.

| Atom | From the defect (Å) | Offset x, y, z (Å) | Moved (Å) |
|---|---|---|---|
| Te37 (the defect's) | 0.00 | 0.00 0.00 0.00 | 0.07 |
| Cu3 | 2.47 | −0.75 1.54 1.78 | 0.13 |
| Cu7 | 2.48 | 0.02 −2.42 0.56 | 0.12 |
| Zn17 | 2.58 | −1.64 0.42 −1.95 | 0.10 |
| I45 | 4.13 | −2.40 −3.17 1.14 | 0.08 |
| I38 | 4.16 | −3.18 0.92 2.51 | 0.09 |
| I40 | 4.16 | 0.88 1.17 3.90 | 0.05 |
| I53 | 4.17 | 3.20 −0.61 −2.60 | 0.07 |
| I51 | 4.21 | 2.34 3.25 −1.28 | 0.05 |
| I42 | 4.21 | 1.49 −2.83 2.73 | 0.03 |
| I50 | 4.24 | −1.77 3.00 −2.42 | 0.05 |
| I64 | 4.27 | 4.05 0.66 1.16 | 0.02 |
| I59 | 4.36 | 0.89 −4.06 −1.30 | 0.08 |
| I55 | 4.42 | −4.17 −0.32 −1.42 | 0.03 |

VASP's levels round the last filled one were these, in eV.

```
 k-point     1 :       0.2300   -0.2300    0.2500
  band No.  band energies     occupation
    362       2.5081      2.00000
    363       2.5173      2.00000
    364       2.5343      2.00000
    365       2.5945      2.00000
    366       2.6132      2.00000
    367       2.6627      1.99180
    368       2.7375      0.00820
    369       5.3959      0.00000
    370       5.6799      0.00000
    371       5.7056      0.00000
    372       5.7452      0.00000
    373       5.7652      0.00000
```

The mean potential at the atoms differs from the perfect cell's so that +0.046 eV is added to each, and the perfect cell's highest filled level, 2.796 eV, is taken away. The shares are from VASP's projections on the atoms.

| Band | Level (eV) | Filling | Atoms spanned | Largest shares |
|---|---|---|---|---|
| 367 | −0.09 | 1.00 | 23.7 | Cu10 11%, Cu13 7%, Cu5 7% |
| 368 | −0.01 | 0.00 | 13.5 | Te37 18%, Cu3 12%, Cu7 12% |

The orbital that holds the hole, or part of it, spans 13.5 atoms and lies near the valence band's edge, so the hole has gone to the band. From this start the defect doesn't localise that carrier, so this isn't counted as a charge state of its own. The carrier is taken as free, which leaves out any weaker binding.

##### Charge 0

VASP printed this energy after each step of the relaxation, in eV, and then these last iterations.

```
   1 F= -.16529746E+04 E0= -.16529746E+04  d E =-.648245E-20  mag=     1.0000
   1 F= -.16531674E+04 E0= -.16531674E+04  d E =-.165317E+04  mag=     1.0000
   2 F= -.16532045E+04 E0= -.16532045E+04  d E =-.165320E+04  mag=     1.0000
   3 F= -.16532147E+04 E0= -.16532147E+04  d E =-.165321E+04  mag=     1.0000
   4 F= -.16532178E+04 E0= -.16532178E+04  d E =-.165322E+04  mag=     1.0000
   5 F= -.16532039E+04 E0= -.16532039E+04  d E =-.165320E+04  mag=     1.0000
   6 F= -.16532184E+04 E0= -.16532184E+04  d E =-.165322E+04  mag=     1.0000
   7 F= -.16532151E+04 E0= -.16532151E+04  d E =-.165322E+04  mag=     1.0000
   8 F= -.16532207E+04 E0= -.16532207E+04  d E =-.165322E+04  mag=     1.0000
   9 F= -.16532151E+04 E0= -.16532151E+04  d E =-.165322E+04  mag=     1.0000
  10 F= -.16532218E+04 E0= -.16532218E+04  d E =-.165322E+04  mag=     1.0000
  11 F= -.16532223E+04 E0= -.16532223E+04  d E =-.165322E+04  mag=     1.0000
  12 F= -.16532223E+04 E0= -.16532223E+04  d E =-.165322E+04  mag=     1.0000
   1 F= -.16532228E+04 E0= -.16532228E+04  d E =-.249270E-37  mag=     1.0000

       N       E                     dE             d eps       ncg     rms          rms(c)
...
DAV:   2    -0.165323211857E+04    0.17806E-01   -0.14839E-01  2130   0.165E+00    0.682E-01
DAV:   3    -0.165322452418E+04    0.75944E-02   -0.29291E-02  2220   0.879E-01    0.479E-01
DAV:   4    -0.165322394417E+04    0.58001E-03   -0.23245E-02  2370   0.151E+00    0.374E-01
DAV:   5    -0.165322267916E+04    0.12650E-02   -0.12949E-02  2325   0.116E+00    0.164E-01
DAV:   6    -0.165322282721E+04   -0.14805E-03   -0.34183E-03  2175   0.321E-01    0.191E-01
DAV:   7    -0.165322275642E+04    0.70790E-04   -0.42782E-04  1110   0.199E-01
   1 F= -.16532228E+04 E0= -.16532228E+04  d E =-.249270E-37  mag=     1.0000

  free  energy   TOTEN  =     -1653.22275642 eV
  energy  without entropy=    -1653.22275642  energy(sigma->0) =    -1653.22275642
```

It has 1 hole more than the nominal charges would give. It started from PET-MAD's structure, with the bonds round one or two ions bent to hold the extra charge, slightly shaken. In 14 steps F fell by 0.25 eV, E0 ended at −1653.2228 eV, and the largest force ended at 0.023 eV/Å. The cell's moment is 1.00 μB. The relaxation and the second sampling of k took 37 min of wall time on 60 CPU cores.

Its atoms are Na 1 to 2, Cu 3 to 14, Zn 15 to 26, Ag 27 to 36, Te 37 and I 38 to 84. These are the relaxed atoms nearest to the defect, and any others that moved far or hold much spin, with the moments that VASP found in their spheres.

| Atom | From the defect (Å) | Offset x, y, z (Å) | Moved (Å) | Moment (μB) |
|---|---|---|---|---|
| Te37 (the defect's) | 0.00 | 0.00 0.00 0.00 | 0.07 | 0.27 |
| Cu3 | 2.48 | −0.75 1.54 1.80 | 0.10 | 0.14 |
| Cu7 | 2.48 | 0.02 −2.42 0.54 | 0.13 | 0.13 |
| Zn17 | 2.57 | −1.64 0.38 −1.94 | 0.10 | 0.00 |
| I40 | 4.16 | 0.89 1.15 3.90 | 0.05 | 0.00 |
| I45 | 4.16 | −2.41 −3.19 1.14 | 0.05 | 0.03 |
| I38 | 4.17 | −3.19 0.89 2.53 | 0.05 | 0.04 |
| I53 | 4.19 | 3.22 −0.63 −2.61 | 0.06 | 0.01 |
| I42 | 4.21 | 1.50 −2.85 2.72 | 0.03 | 0.00 |
| I51 | 4.21 | 2.36 3.25 −1.28 | 0.04 | 0.01 |
| I50 | 4.24 | −1.76 2.99 −2.44 | 0.06 | 0.00 |
| I64 | 4.28 | 4.07 0.64 1.15 | 0.01 | 0.01 |
| I59 | 4.37 | 0.90 −4.08 −1.30 | 0.08 | 0.00 |
| I55 | 4.42 | −4.17 −0.34 −1.42 | 0.03 | 0.01 |

VASP's levels round the last filled one were these, in eV.

```
 spin component 1
 k-point     1 :       0.2300   -0.2300    0.2500
  band No.  band energies     occupation
    363       2.6039      1.00000
    364       2.6314      1.00000
    365       2.6469      1.00000
    366       2.6822      1.00000
    367       2.7142      1.00000
    368       2.7735      1.00000
    369       5.3937      0.00000
    370       5.6869      0.00000
    371       5.7221      0.00000
    372       5.7438      0.00000
    373       5.7626      0.00000
    374       5.8013      0.00000
 spin component 2
 k-point     1 :       0.2300   -0.2300    0.2500
  band No.  band energies     occupation
    362       2.6098      1.00000
    363       2.6301      1.00000
    364       2.6587      1.00000
    365       2.6898      1.00000
    366       2.7106      1.00000
    367       2.7824      1.00000
    368       3.2118      0.00000
    369       5.4001      0.00000
    370       5.6895      0.00000
    371       5.7264      0.00000
    372       5.7475      0.00000
    373       5.7655      0.00000
```

The mean potential at the atoms differs from the perfect cell's so that +0.018 eV is added to each, and the perfect cell's highest filled level, 2.796 eV, is taken away. The shares are from VASP's projections on the atoms.

| Spin | Band | Level (eV) | Filling | Atoms spanned | Largest shares |
|---|---|---|---|---|---|
| up | 368 | 0.00 | 1.00 | 22.6 | Cu10 9%, Cu13 8%, Cu9 8% |
| up | 369 | 2.62 | 0.00 | 66.5 | Zn26 4%, Zn15 3%, Zn23 3% |
| down | 367 | 0.00 | 1.00 | 24.1 | Cu3 8%, Cu10 8%, Cu6 7% |
| down | 368 | 0.43 | 0.00 | 5.6 | Te37 31%, Cu3 20%, Cu7 19% |

E_defect − E_perfect = −1653.2228 − (−1653.2323) = 0.010 eV.

With the second sampling of k the same atoms gave this.

```
   1 F= -.16531856E+04 E0= -.16531856E+04  d E =-.848619E-22  mag=     1.0000
```

There the difference is −1653.1856 − (−1653.1845) = −0.001 eV. The error bar is √(0.011² + 0.001²), which is rounded to 0.01 eV.

Against the pure elements, with E_F = 0, E_f = 0.010 + (−24.341) − (−25.246) = 0.91 ± 0.01 eV. It becomes 0.91 + (−0.39) − (−0.21) = 0.73 eV when fixed by the rival phases.

##### Charge −1

VASP printed this energy after each step of the relaxation, in eV, and then these last iterations.

```
   1 F= -.16495399E+04 E0= -.16495399E+04  d E =-.787658E-31
   1 F= -.16498644E+04 E0= -.16498644E+04  d E =-.164986E+04
   2 F= -.16499047E+04 E0= -.16499047E+04  d E =-.164990E+04
   3 F= -.16499207E+04 E0= -.16499207E+04  d E =-.164992E+04
   4 F= -.16499279E+04 E0= -.16499279E+04  d E =-.164993E+04
   5 F= -.16499311E+04 E0= -.16499311E+04  d E =-.164993E+04
   6 F= -.16499310E+04 E0= -.16499310E+04  d E =-.164993E+04
   7 F= -.16499319E+04 E0= -.16499319E+04  d E =-.164993E+04
   8 F= -.16499291E+04 E0= -.16499291E+04  d E =-.164993E+04
   9 F= -.16499324E+04 E0= -.16499324E+04  d E =-.164993E+04
  10 F= -.16499325E+04 E0= -.16499325E+04  d E =-.164993E+04
  11 F= -.16499329E+04 E0= -.16499329E+04  d E =-.164993E+04
  12 F= -.16499310E+04 E0= -.16499310E+04  d E =-.164993E+04
   1 F= -.16499333E+04 E0= -.16499333E+04  d E =-.571940E-31

       N       E                     dE             d eps       ncg     rms          rms(c)
...
DAV:   2    -0.164994809196E+04    0.40291E-01   -0.35823E-01  1035   0.315E+00    0.110E+00
DAV:   3    -0.164993424072E+04    0.13851E-01   -0.64216E-02  1065   0.133E+00    0.714E-01
DAV:   4    -0.164993267219E+04    0.15685E-02   -0.43836E-02  1155   0.106E+00    0.294E-01
DAV:   5    -0.164993351711E+04   -0.84492E-03   -0.16879E-02  1215   0.784E-01    0.373E-01
DAV:   6    -0.164993345950E+04    0.57611E-04   -0.19273E-03   885   0.222E-01    0.257E-01
DAV:   7    -0.164993334779E+04    0.11171E-03   -0.34794E-04   480   0.164E-01
   1 F= -.16499333E+04 E0= -.16499333E+04  d E =-.571940E-31

  free  energy   TOTEN  =     -1649.93334779 eV
  energy  without entropy=    -1649.93334779  energy(sigma->0) =    -1649.93334779
```

At this charge every ion could keep its nominal one. It started from the perfect crystal's positions, slightly shaken. In 14 steps F fell by 0.39 eV, E0 ended at −1649.9334 eV, and the largest force ended at 0.029 eV/Å. Its electrons are even in number, and this run had no unpaired spins. The relaxation and the second sampling of k took 65 min of wall time on 60 CPU cores.

Its atoms are Na 1 to 2, Cu 3 to 14, Zn 15 to 26, Ag 27 to 36, Te 37 and I 38 to 84. These are the relaxed atoms nearest to the defect, and any others that moved far.

| Atom | From the defect (Å) | Offset x, y, z (Å) | Moved (Å) |
|---|---|---|---|
| Te37 (the defect's) | 0.00 | 0.00 0.00 0.00 | 0.23 |
| Cu3 | 2.48 | −1.02 1.29 1.86 | 0.21 |
| Cu7 | 2.49 | −0.28 −2.38 0.66 | 0.23 |
| Zn17 | 2.50 | −1.79 0.30 −1.73 | 0.25 |
| I51 | 4.02 | 2.16 3.17 −1.20 | 0.01 |
| I53 | 4.05 | 3.04 −0.73 −2.57 | 0.02 |
| I64 | 4.09 | 3.85 0.55 1.25 | 0.02 |
| I40 | 4.17 | 0.64 1.03 3.99 | 0.04 |
| I42 | 4.23 | 1.22 −2.93 2.80 | 0.06 |
| I50 | 4.27 | −2.04 2.91 −2.37 | 0.11 |
| I59 | 4.34 | 0.63 −4.13 −1.19 | 0.03 |
| I49 | 4.37 | −1.03 3.98 1.47 | 0.06 |
| I56 | 4.43 | −1.36 −0.89 −4.13 | 0.09 |
| I45 | 4.43 | −2.68 −3.30 1.25 | 0.02 |

VASP's levels round the last filled one were these, in eV.

```
 k-point     1 :       0.2300   -0.2300    0.2500
  band No.  band energies     occupation
    363       2.6906      2.00000
    364       2.7132      2.00000
    365       2.7230      2.00000
    366       3.0211      2.00000
    367       3.2569      2.00000
    368       3.3904      2.00000
    369       5.3795      0.00000
    370       5.6565      0.00000
    371       5.7081      0.00000
    372       5.7217      0.00000
    373       5.7555      0.00000
    374       5.7934      0.00000
```

The mean potential at the atoms differs from the perfect cell's so that +0.007 eV is added to each, and the perfect cell's highest filled level, 2.796 eV, is taken away. The shares are from VASP's projections on the atoms.

| Band | Level (eV) | Filling | Atoms spanned | Largest shares |
|---|---|---|---|---|
| 366 | 0.23 | 1.00 | 5.2 | Cu3 30%, Cu7 30%, Te37 8% |
| 367 | 0.47 | 1.00 | 4.4 | Cu3 34%, Cu7 30%, Te37 14% |
| 368 | 0.60 | 1.00 | 5.1 | Cu3 29%, Cu7 24%, Te37 24% |
| 369 | 2.59 | 0.00 | 66 | Zn23 3%, Zn26 3%, Zn16 3% |

VASP's potentials at the atoms were these, in eV.

```
       1 -51.0499       2 -51.1558       3 -71.7194       4 -72.2056       5 -72.2721
       6 -72.1458       7 -71.7620       8 -72.1696       9 -72.2915      10 -72.2512
      11 -72.1693      12 -72.2620      13 -72.2917      14 -72.2309      15 -41.8978
      16 -41.9950      17 -41.2077      18 -41.9172      19 -41.9906      20 -41.9555
      21 -41.9871      22 -41.9327      23 -42.0300      24 -41.9839      25 -41.9200
      26 -41.9463      27 -79.9958      28 -79.9672      29 -80.0135      30 -79.8692
      31 -79.8676      32 -79.9404      33 -80.0041      34 -79.8948      35 -80.0011
      36 -80.0127      37 -94.4529      38 -97.9127      39 -97.9153      40 -97.8445
      41 -97.9766      42 -97.8600      43 -98.0123      44 -97.7344      45 -97.9047
      46 -97.9947      47 -97.7424      48 -97.9678      49 -97.8368      50 -97.3980
      51 -97.8882      52 -97.8358      53 -97.9316      54 -97.9608      55 -97.7475
      56 -97.6561      57 -97.8659      58 -98.0318      59 -97.8561      60 -97.9317
      61 -98.0960      62 -97.8948      63 -98.0512      64 -97.9200      65 -98.0253
      66 -98.0069      67 -97.7355      68 -98.0542      69 -98.0671      70 -97.7735
      71 -97.9301      72 -98.0567      73 -97.8066      74 -98.1032      75 -97.9948
      76 -97.8062      77 -98.0071      78 -97.9517      79 -98.0816      80 -97.9811
      81 -97.9457      82 -98.0364      83 -98.0196      84 -97.9335
```

The point-charge model gives +0.224 eV for the images. Beyond 6.83 Å the 46 far atoms' potentials differ from the model's by −0.008 V, with a scatter of 0.018 V. So E_corr = 0.224 − (−1)(−0.008) = +0.217 eV.

E_defect − E_perfect = −1649.9334 − (−1653.2323) = 3.299 eV.

With the second sampling of k the same atoms gave this.

```
   1 F= -.16498817E+04 E0= -.16498817E+04  d E =-.304980E-18
```

There the difference is −1649.8817 − (−1653.1845) = 3.303 eV. The error bar is √(0.004² + 0.018² + 0.001²), which is rounded to 0.02 eV.

Against the pure elements, with E_F = 0, E_f = 3.299 + (0.217) + (−24.341) − (−25.246) + (−1)(2.133) = 2.29 ± 0.02 eV. It becomes 2.29 + (−0.39) − (−0.21) = 2.11 eV when fixed by the rival phases.

##### Its transition levels

Its lowest states cross where E_F = (2.29 − (0.91))/1 = 1.37 eV, from 0 to −1.

#### The Ca-on-Na substitute, on site Na1

##### Charge +1

VASP printed this energy after each step of the relaxation, in eV, and then these last iterations.

```
   1 F= -.16610367E+04 E0= -.16610367E+04  d E =-.206706E-11
   1 F= -.16611291E+04 E0= -.16611291E+04  d E =-.166113E+04
   2 F= -.16611658E+04 E0= -.16611658E+04  d E =-.166117E+04
   3 F= -.16611738E+04 E0= -.16611738E+04  d E =-.166117E+04
   4 F= -.16611776E+04 E0= -.16611776E+04  d E =-.166118E+04
   5 F= -.16611761E+04 E0= -.16611761E+04  d E =-.166118E+04
   6 F= -.16611795E+04 E0= -.16611795E+04  d E =-.166118E+04
   1 F= -.16611796E+04 E0= -.16611796E+04  d E =-.545847E-18

       N       E                     dE             d eps       ncg     rms          rms(c)
...
DAV:   4    -0.166117593194E+04    0.92626E-02   -0.11130E-01  1065   0.107E+00    0.395E-01
DAV:   5    -0.166118040430E+04   -0.44724E-02   -0.49985E-02  1065   0.573E-01    0.689E-01
DAV:   6    -0.166118006581E+04    0.33849E-03   -0.37697E-03   945   0.232E-01    0.496E-01
DAV:   7    -0.166117975699E+04    0.30882E-03   -0.59619E-04   600   0.205E-01    0.348E-01
DAV:   8    -0.166117970060E+04    0.56391E-04   -0.44683E-03  1035   0.178E-01    0.232E-01
DAV:   9    -0.166117964922E+04    0.51380E-04   -0.59529E-04   585   0.139E-01
   1 F= -.16611796E+04 E0= -.16611796E+04  d E =-.545847E-18

  free  energy   TOTEN  =     -1661.17964922 eV
  energy  without entropy=    -1661.17964922  energy(sigma->0) =    -1661.17964922
```

At this charge every ion could keep its nominal one. It started from the perfect crystal's positions, slightly shaken. In 8 steps F fell by 0.14 eV, E0 ended at −1661.1797 eV, and the largest force ended at 0.023 eV/Å. Its electrons are even in number, and this run had no unpaired spins. The relaxation and the second sampling of k took 8 min of wall time on 60 CPU cores.

Its atoms are Na 1, Ca 2, Cu 3 to 14, Zn 15 to 26, Ag 27 to 36 and I 37 to 84. These are the relaxed atoms nearest to the defect, and any others that moved far.

| Atom | From the defect (Å) | Offset x, y, z (Å) | Moved (Å) |
|---|---|---|---|
| Ca2 (the defect's) | 0.00 | 0.00 0.00 0.00 | 0.05 |
| I67 | 2.99 | 1.15 −1.57 −2.28 | 0.08 |
| I52 | 3.00 | −2.78 −0.78 0.84 | 0.07 |
| I70 | 3.01 | 0.15 2.84 −0.97 | 0.04 |
| I49 | 3.01 | 1.67 −0.37 2.47 | 0.05 |
| Ag36 | 4.38 | −0.71 4.07 1.47 | 0.09 |
| Cu8 | 4.39 | −2.43 −3.34 1.46 | 0.05 |
| Ag30 | 4.44 | 4.20 0.47 1.36 | 0.11 |
| Ag32 | 4.51 | −0.82 −1.06 −4.30 | 0.12 |
| Zn17 | 4.52 | 1.66 −3.02 2.92 | 0.11 |
| Zn16 | 4.55 | −3.35 0.75 2.99 | 0.15 |
| Zn25 | 4.61 | −1.62 3.12 −2.98 | 0.09 |
| Zn21 | 4.68 | 3.54 −0.60 −3.00 | 0.11 |
| I66 | 4.80 | −1.55 −4.49 −0.69 | 0.01 |

VASP's levels round the last filled one were these, in eV.

```
 k-point     1 :       0.2300   -0.2300    0.2500
  band No.  band energies     occupation
    364       2.6924      2.00000
    365       2.7185      2.00000
    366       2.7487      2.00000
    367       2.7815      2.00000
    368       2.8003      2.00000
    369       2.8658      2.00000
    370       5.3715      0.00000
    371       5.5889      0.00000
    372       5.6288      0.00000
    373       5.7414      0.00000
    374       5.7608      0.00000
    375       5.8278      0.00000
```

The mean potential at the atoms differs from the perfect cell's so that −0.047 eV is added to each, and the perfect cell's highest filled level, 2.796 eV, is taken away. The shares are from VASP's projections on the atoms.

| Band | Level (eV) | Filling | Atoms spanned | Largest shares |
|---|---|---|---|---|
| 369 | 0.02 | 1.00 | 21.9 | Cu4 8%, Cu10 7%, Cu9 7% |
| 370 | 2.53 | 0.00 | 44.4 | Ca2 7%, Zn17 6%, Zn25 5% |

VASP's potentials at the atoms were these, in eV.

```
       1 -50.8924       2 -51.3848       3 -72.1244       4 -72.0946       5 -72.1071
       6 -72.1207       7 -72.1183       8 -72.2509       9 -72.0840      10 -72.1129
      11 -72.0996      12 -72.1161      13 -72.1069      14 -72.0367      15 -41.7768
      16 -41.9691      17 -41.9842      18 -41.7828      19 -41.7746      20 -41.8673
      21 -41.9628      22 -41.7860      23 -41.7906      24 -41.8381      25 -41.9757
      26 -41.8074      27 -79.7664      28 -79.8590      29 -79.8341      30 -79.9603
      31 -79.7893      32 -79.9697      33 -79.8447      34 -79.8305      35 -79.7926
      36 -79.9812      37 -97.8973      38 -97.7632      39 -97.9767      40 -97.7715
      41 -97.9201      42 -97.8496      43 -97.5408      44 -97.8730      45 -97.9748
      46 -97.5563      47 -97.8591      48 -97.8914      49 -98.0251      50 -98.0078
      51 -97.8656      52 -98.0839      53 -97.8224      54 -97.8129      55 -98.0014
      56 -97.8622      57 -97.7381      58 -97.9874      59 -97.8201      60 -97.8860
      61 -97.9968      62 -97.8457      63 -97.8573      64 -97.9142      65 -97.8328
      66 -97.9427      67 -98.0012      68 -97.9625      69 -97.8850      70 -98.0694
      71 -97.7962      72 -97.8862      73 -97.5582      74 -97.8747      75 -97.8810
      76 -97.6347      77 -97.9029      78 -97.8508      79 -97.8862      80 -97.8235
      81 -97.8855      82 -97.8677      83 -97.9290      84 -97.7743
```

The point-charge model gives +0.224 eV for the images. Beyond 6.83 Å the 44 far atoms' potentials differ from the model's by −0.029 V, with a scatter of 0.016 V. So E_corr = 0.224 − (+1)(−0.029) = +0.253 eV.

E_defect − E_perfect = −1661.1797 − (−1653.2323) = −7.947 eV.

With the second sampling of k the same atoms gave this.

```
   1 F= -.16611321E+04 E0= -.16611321E+04  d E =-.447811E-30
```

There the difference is −1661.1321 − (−1653.1845) = −7.948 eV. The error bar is √(0.000² + 0.016² + 0.001²), which is rounded to 0.02 eV.

Against the pure elements, with E_F = 0, E_f = −7.947 + (0.253) + (−3.274) − (−6.751) + (+1)(2.133) = −2.08 ± 0.02 eV. It becomes −2.08 + (−2.55) − (−4.77) = 0.13 eV when fixed by the rival phases.

##### Charge 0

VASP printed this energy after each step of the relaxation, in eV, and then these last iterations.

```
   1 F= -.16556512E+04 E0= -.16556493E+04  d E =-.365627E-02  mag=     0.8810
   1 F= -.16556891E+04 E0= -.16556886E+04  d E =-.165569E+04  mag=     0.9611
   2 F= -.16558204E+04 E0= -.16558198E+04  d E =-.165582E+04  mag=     0.9582
   3 F= -.16558279E+04 E0= -.16558274E+04  d E =-.165583E+04  mag=     0.9657
   4 F= -.16558303E+04 E0= -.16558298E+04  d E =-.165583E+04  mag=     0.9735
   5 F= -.16558309E+04 E0= -.16558305E+04  d E =-.165583E+04  mag=     0.9869
   6 F= -.16558322E+04 E0= -.16558319E+04  d E =-.165583E+04  mag=     0.9817
   7 F= -.16558321E+04 E0= -.16558317E+04  d E =-.165583E+04  mag=     0.9755
   8 F= -.16558323E+04 E0= -.16558319E+04  d E =-.165583E+04  mag=     0.9781
   9 F= -.16558319E+04 E0= -.16558316E+04  d E =-.165583E+04  mag=     0.9873
  10 F= -.16558333E+04 E0= -.16558329E+04  d E =-.165583E+04  mag=     0.9846
   1 F= -.16558333E+04 E0= -.16558330E+04  d E =-.678061E-03  mag=     0.9805

       N       E                     dE             d eps       ncg     rms          rms(c)
...
DAV:   4    -0.165583288598E+04    0.51077E-02   -0.64666E-02  2280   0.102E+00    0.444E-01
DAV:   5    -0.165583376718E+04   -0.88119E-03   -0.25592E-02  2550   0.104E+00    0.474E-01
DAV:   6    -0.165583358502E+04    0.18216E-03   -0.43730E-03  2265   0.475E-01    0.311E-01
DAV:   7    -0.165583339351E+04    0.19151E-03   -0.81156E-04  1365   0.257E-01    0.149E-01
DAV:   8    -0.165583337846E+04    0.15047E-04   -0.24199E-03  2025   0.166E-01    0.209E-01
DAV:   9    -0.165583334207E+04    0.36392E-04   -0.38598E-04   960   0.794E-02
   1 F= -.16558333E+04 E0= -.16558330E+04  d E =-.678061E-03  mag=     0.9805

  free  energy   TOTEN  =     -1655.83334207 eV
  energy  without entropy=    -1655.83266401  energy(sigma->0) =    -1655.83300304
```

It started from PET-MAD's structure, with the bonds round one or two ions bent to hold the extra charge, slightly shaken. In 12 steps F fell by 0.18 eV, E0 ended at −1655.8330 eV, and the largest force ended at 0.017 eV/Å. The cell's moment is 0.98 μB. The relaxation and the second sampling of k took 21 min of wall time on 60 CPU cores.

Its atoms are Na 1, Ca 2, Cu 3 to 14, Zn 15 to 26, Ag 27 to 36 and I 37 to 84. These are the relaxed atoms nearest to the defect, and any others that moved far or hold much spin, with the moments that VASP found in their spheres.

| Atom | From the defect (Å) | Offset x, y, z (Å) | Moved (Å) | Moment (μB) |
|---|---|---|---|---|
| Ca2 (the defect's) | 0.00 | 0.00 0.00 0.00 | 0.05 | 0.03 |
| I49 | 2.98 | 1.66 −0.35 2.46 | 0.03 | 0.01 |
| I70 | 3.00 | 0.16 2.83 −0.98 | 0.02 | 0.01 |
| I67 | 3.00 | 1.14 −1.57 −2.28 | 0.08 | 0.00 |
| I52 | 3.00 | −2.78 −0.78 0.82 | 0.06 | 0.00 |
| Ag36 | 4.35 | −0.69 4.04 1.45 | 0.08 | 0.00 |
| Ag30 | 4.40 | 4.16 0.48 1.35 | 0.09 | 0.00 |
| Cu8 | 4.41 | −2.47 −3.35 1.46 | 0.06 | 0.00 |
| Ag32 | 4.52 | −0.84 −1.06 −4.31 | 0.13 | 0.00 |
| Zn17 | 4.52 | 1.65 −3.02 2.92 | 0.11 | 0.06 |
| Zn16 | 4.52 | −3.33 0.76 2.97 | 0.14 | 0.02 |
| Zn25 | 4.61 | −1.59 3.11 −3.01 | 0.10 | 0.04 |
| Zn21 | 4.68 | 3.54 −0.61 −3.01 | 0.10 | 0.02 |
| I66 | 4.79 | −1.55 −4.48 −0.69 | 0.01 | 0.01 |

VASP's levels round the last filled one were these, in eV.

```
 spin component 1
 k-point     1 :       0.2300   -0.2300    0.2500
  band No.  band energies     occupation
    365       2.7187      1.00000
    366       2.7425      1.00000
    367       2.7680      1.00000
    368       2.7976      1.00000
    369       2.8597      1.00000
    370       5.3196      0.99114
    371       5.5330      0.00000
    372       5.5960      0.00000
    373       5.6955      0.00000
    374       5.7032      0.00000
    375       5.7886      0.00000
    376       5.8972      0.00000
 spin component 2
 k-point     1 :       0.2300   -0.2300    0.2500
  band No.  band energies     occupation
    364       2.6954      1.00000
    365       2.7223      1.00000
    366       2.7460      1.00000
    367       2.7719      1.00000
    368       2.8010      1.00000
    369       2.8632      1.00000
    370       5.3867      0.00886
    371       5.6252      0.00000
    372       5.6552      0.00000
    373       5.7339      0.00000
    374       5.7619      0.00000
    375       5.8130      0.00000
```

The mean potential at the atoms differs from the perfect cell's so that −0.055 eV is added to each, and the perfect cell's highest filled level, 2.796 eV, is taken away. The shares are from VASP's projections on the atoms.

| Spin | Band | Level (eV) | Filling | Atoms spanned | Largest shares |
|---|---|---|---|---|---|
| up | 370 | 2.47 | 0.99 | 37.3 | Zn17 10%, Ca2 6%, Zn25 6% |
| up | 371 | 2.68 | 0.00 | 19.1 | Zn17 17%, Zn25 7%, Ca2 7% |
| down | 369 | 0.01 | 1.00 | 20.8 | Cu4 9%, Cu3 8%, Cu7 8% |
| down | 370 | 2.54 | 0.01 | 56.3 | Zn17 5%, Zn25 4%, Zn21 4% |

The orbital that holds the electron, or part of it, spans 37.3 atoms and lies near the conduction band's edge, so the electron has gone to the band. From this start the defect doesn't localise that carrier, so this isn't counted as a charge state of its own. The carrier is taken as free, which leaves out any weaker binding.

##### Its transition levels

Only charge +1 counts as a state of its own, so no level is found.

#### The Li-on-Zn substitute, on site Zn6

##### Charge 0

VASP printed this energy after each step of the relaxation, in eV, and then these last iterations.

```
   1 F= -.16475170E+04 E0= -.16475167E+04  d E =-.611875E-03  mag=     0.9961
   1 F= -.16476946E+04 E0= -.16476944E+04  d E =-.164769E+04  mag=     0.9960
   2 F= -.16477070E+04 E0= -.16477069E+04  d E =-.164771E+04  mag=     0.9995
   3 F= -.16477120E+04 E0= -.16477119E+04  d E =-.164771E+04  mag=     0.9996
   4 F= -.16477147E+04 E0= -.16477145E+04  d E =-.164771E+04  mag=     1.0012
   5 F= -.16477150E+04 E0= -.16477148E+04  d E =-.164771E+04  mag=     1.0006
   6 F= -.16477142E+04 E0= -.16477140E+04  d E =-.164771E+04  mag=     0.9990
   7 F= -.16477167E+04 E0= -.16477166E+04  d E =-.164772E+04  mag=     1.0007
   8 F= -.16477171E+04 E0= -.16477170E+04  d E =-.164772E+04  mag=     1.0008
   1 F= -.16477174E+04 E0= -.16477173E+04  d E =-.248260E-03  mag=     1.0000

       N       E                     dE             d eps       ncg     rms          rms(c)
...
DAV:   4    -0.164772985703E+04    0.19113E-01   -0.17865E-01  2265   0.395E+00    0.152E+00
DAV:   5    -0.164771854578E+04    0.11311E-01   -0.46760E-02  2205   0.220E+00    0.668E-01
DAV:   6    -0.164771763721E+04    0.90857E-03   -0.36580E-02  2070   0.186E+00    0.412E-01
DAV:   7    -0.164771779991E+04   -0.16269E-03   -0.14798E-02  2205   0.106E+00    0.374E-01
DAV:   8    -0.164771737306E+04    0.42685E-03   -0.10204E-02  2070   0.789E-01    0.162E-01
DAV:   9    -0.164771739051E+04   -0.17457E-04   -0.15544E-03  1395   0.364E-01
   1 F= -.16477174E+04 E0= -.16477173E+04  d E =-.248260E-03  mag=     1.0000

  free  energy   TOTEN  =     -1647.71739051 eV
  energy  without entropy=    -1647.71714225  energy(sigma->0) =    -1647.71726638
```

It started from PET-MAD's structure, with the bonds round one or two ions bent to hold the extra charge, slightly shaken. In 10 steps F fell by 0.20 eV, E0 ended at −1647.7173 eV, and the largest force ended at 0.025 eV/Å. The cell's moment is 1.00 μB. The relaxation and the second sampling of k took 27 min of wall time on 60 CPU cores.

Its atoms are Li 1, Na 2 to 3, Cu 4 to 15, Zn 16 to 26, Ag 27 to 36 and I 37 to 84. These are the relaxed atoms nearest to the defect, and any others that moved far or hold much spin, with the moments that VASP found in their spheres.

| Atom | From the defect (Å) | Offset x, y, z (Å) | Moved (Å) | Moment (μB) |
|---|---|---|---|---|
| Li1 (the defect's) | 0.00 | 0.00 0.00 0.00 | 0.05 | 0.00 |
| I47 | 2.70 | −2.51 −0.87 0.48 | 0.10 | 0.01 |
| I41 | 2.71 | −0.14 2.62 −0.66 | 0.09 | 0.01 |
| I66 | 2.72 | 1.73 −0.13 2.09 | 0.12 | 0.01 |
| I72 | 2.72 | 0.91 −1.51 −2.08 | 0.06 | 0.02 |
| Ag33 | 4.17 | 1.60 −2.86 2.59 | 0.09 | 0.00 |
| Ag29 | 4.24 | −3.24 0.70 2.64 | 0.06 | 0.00 |
| Cu8 | 4.29 | −1.60 2.88 −2.74 | 0.02 | 0.07 |
| Ag32 | 4.34 | 2.37 3.28 −1.56 | 0.10 | 0.01 |
| Cu9 | 4.35 | 0.77 1.03 4.16 | 0.01 | 0.05 |
| Cu6 | 4.36 | 3.25 −0.75 −2.80 | 0.03 | 0.07 |
| Cu5 | 4.37 | −4.12 −0.29 −1.43 | 0.09 | 0.08 |
| Cu10 | 4.37 | 0.91 −4.00 −1.51 | 0.03 | 0.07 |
| I60 | 4.92 | −1.09 −3.53 3.25 | 0.02 | 0.00 |

VASP's levels round the last filled one were these, in eV.

```
 spin component 1
 k-point     1 :       0.2300   -0.2300    0.2500
  band No.  band energies     occupation
    358       2.5082      1.00000
    359       2.5216      1.00000
    360       2.5444      1.00000
    361       2.5998      1.00000
    362       2.6215      1.00000
    363       2.6375      1.00000
    364       5.3812      0.00000
    365       5.6450      0.00000
    366       5.7066      0.00000
    367       5.7168      0.00000
    368       5.7467      0.00000
    369       5.8351      0.00000
 spin component 2
 k-point     1 :       0.2300   -0.2300    0.2500
  band No.  band energies     occupation
    357       2.5436      1.00000
    358       2.5635      1.00000
    359       2.5817      1.00000
    360       2.6264      1.00000
    361       2.6586      0.99984
    362       2.6702      0.99732
    363       2.7487      0.00283
    364       5.3843      0.00000
    365       5.6482      0.00000
    366       5.7101      0.00000
    367       5.7202      0.00000
    368       5.7508      0.00000
```

The mean potential at the atoms differs from the perfect cell's so that +0.037 eV is added to each, and the perfect cell's highest filled level, 2.796 eV, is taken away. The shares are from VASP's projections on the atoms.

| Spin | Band | Level (eV) | Filling | Atoms spanned | Largest shares |
|---|---|---|---|---|---|
| up | 363 | −0.12 | 1.00 | 26.2 | Cu9 8%, Cu10 8%, Cu6 7% |
| up | 364 | 2.62 | 0.00 | 60.2 | Zn26 5%, Zn16 3%, Zn23 3% |
| down | 362 | −0.09 | 1.00 | 17.4 | Cu9 14%, Cu6 11%, Cu10 10% |
| down | 363 | −0.01 | 0.00 | 23 | Cu5 9%, Cu8 8%, Cu10 8% |

The orbital that holds the hole, or part of it, spans 23 atoms and lies near the valence band's edge, so the hole has gone to the band. From this start the defect doesn't localise that carrier, so this isn't counted as a charge state of its own. The carrier is taken as free, which leaves out any weaker binding.

##### Charge −1

VASP printed this energy after each step of the relaxation, in eV, and then these last iterations.

```
   1 F= -.16448016E+04 E0= -.16448016E+04  d E =-.107685E-27
   1 F= -.16448918E+04 E0= -.16448918E+04  d E =-.164489E+04
   2 F= -.16448726E+04 E0= -.16448726E+04  d E =-.164487E+04
   3 F= -.16449105E+04 E0= -.16449105E+04  d E =-.164491E+04
   4 F= -.16449141E+04 E0= -.16449141E+04  d E =-.164491E+04
   5 F= -.16449177E+04 E0= -.16449177E+04  d E =-.164492E+04
   6 F= -.16449200E+04 E0= -.16449200E+04  d E =-.164492E+04
   7 F= -.16449204E+04 E0= -.16449204E+04  d E =-.164492E+04
   8 F= -.16447787E+04 E0= -.16447787E+04  d E =-.164478E+04
   9 F= -.16449146E+04 E0= -.16449146E+04  d E =-.164491E+04
  10 F= -.16449209E+04 E0= -.16449209E+04  d E =-.164492E+04
  11 F= -.16446065E+04 E0= -.16446065E+04  d E =-.164461E+04
  12 F= -.16448990E+04 E0= -.16448990E+04  d E =-.164490E+04
   1 F= -.16449226E+04 E0= -.16449226E+04  d E =-.418883E-37

       N       E                     dE             d eps       ncg     rms          rms(c)
DAV:   1    -0.164492258396E+04   -0.16449E+04   -0.32338E-04   420   0.796E-02    0.284E-02
DAV:   2    -0.164492259679E+04   -0.12826E-04   -0.15423E-04   420   0.464E-02    0.357E-02
DAV:   3    -0.164492260482E+04   -0.80302E-05   -0.60244E-05   420   0.240E-02
   1 F= -.16449226E+04 E0= -.16449226E+04  d E =-.418883E-37

  free  energy   TOTEN  =     -1644.92260482 eV
  energy  without entropy=    -1644.92260482  energy(sigma->0) =    -1644.92260482
```

At this charge every ion could keep its nominal one. It started from the perfect crystal's positions, slightly shaken. In 14 steps F fell by 0.12 eV, E0 ended at −1644.9226 eV, and the largest force ended at 0.038 eV/Å. Its electrons are even in number, and this run had no unpaired spins. The relaxation and the second sampling of k took 38 min of wall time on 60 CPU cores.

Its atoms are Li 1, Na 2 to 3, Cu 4 to 15, Zn 16 to 26, Ag 27 to 36 and I 37 to 84. These are the relaxed atoms nearest to the defect, and any others that moved far.

| Atom | From the defect (Å) | Offset x, y, z (Å) | Moved (Å) |
|---|---|---|---|
| Li1 (the defect's) | 0.00 | 0.00 0.00 0.00 | 0.04 |
| I41 | 2.71 | −0.12 2.63 −0.64 | 0.09 |
| I47 | 2.71 | −2.50 −0.89 0.51 | 0.08 |
| I72 | 2.72 | 0.90 −1.53 −2.06 | 0.06 |
| I66 | 2.72 | 1.72 −0.14 2.11 | 0.12 |
| Ag33 | 4.19 | 1.59 −2.87 2.60 | 0.09 |
| Cu8 | 4.26 | −1.61 2.86 −2.71 | 0.02 |
| Ag29 | 4.26 | −3.25 0.68 2.67 | 0.06 |
| Ag32 | 4.34 | 2.40 3.27 −1.54 | 0.06 |
| Cu6 | 4.34 | 3.24 −0.77 −2.78 | 0.03 |
| Cu5 | 4.37 | −4.13 −0.35 −1.38 | 0.08 |
| Cu9 | 4.39 | 0.78 1.00 4.20 | 0.04 |
| Cu10 | 4.39 | 0.90 −4.03 −1.50 | 0.05 |
| I59 | 4.91 | −0.72 1.34 −4.66 | 0.01 |

VASP's levels round the last filled one were these, in eV.

```
 k-point     1 :       0.2300   -0.2300    0.2500
  band No.  band energies     occupation
    358       2.6772      2.00000
    359       2.7332      2.00000
    360       2.7549      2.00000
    361       2.7920      2.00000
    362       2.8019      2.00000
    363       2.8469      2.00000
    364       5.3751      0.00000
    365       5.6299      0.00000
    366       5.7114      0.00000
    367       5.7154      0.00000
    368       5.7500      0.00000
    369       5.8304      0.00000
```

The mean potential at the atoms differs from the perfect cell's so that +0.006 eV is added to each, and the perfect cell's highest filled level, 2.796 eV, is taken away. The shares are from VASP's projections on the atoms.

| Band | Level (eV) | Filling | Atoms spanned | Largest shares |
|---|---|---|---|---|
| 363 | 0.06 | 1.00 | 16.1 | Cu5 13%, Cu10 11%, Cu6 11% |
| 364 | 2.59 | 0.00 | 57.2 | Zn26 6%, Zn23 3%, Zn16 3% |

VASP's potentials at the atoms were these, in eV.

```
       1 -28.3276       2 -51.1084       3 -51.1643       4 -72.2637       5 -72.0325
       6 -72.0465       7 -72.2807       8 -72.0450       9 -72.0372      10 -72.0396
      11 -72.2873      12 -72.2718      13 -72.2139      14 -72.2909      15 -72.2784
      16 -41.9594      17 -41.9646      18 -41.9736      19 -41.9691      20 -41.9734
      21 -41.9578      22 -41.9684      23 -41.9783      24 -41.9686      25 -41.9522
      26 -42.0725      27 -80.0300      28 -80.0366      29 -79.8021      30 -79.9939
      31 -79.9765      32 -79.7925      33 -79.8297      34 -80.0318      35 -79.9705
      36 -79.9916      37 -98.0940      38 -97.8687      39 -98.0059      40 -97.9991
      41 -97.2447      42 -98.0903      43 -97.7734      44 -97.9558      45 -98.0132
      46 -97.7951      47 -97.2142      48 -98.0865      49 -97.7804      50 -98.0181
      51 -97.9855      52 -97.7769      53 -98.0316      54 -97.9988      55 -98.0250
      56 -97.9237      57 -97.8842      58 -98.0802      59 -97.9636      60 -97.9211
      61 -98.0068      62 -97.9504      63 -97.9748      64 -97.8917      65 -98.0702
      66 -97.2842      67 -97.6957      68 -98.0553      69 -98.0193      70 -97.7350
      71 -98.0494      72 -97.2504      73 -97.7414      74 -98.0198      75 -97.9194
      76 -97.8541      77 -97.9312      78 -97.9104      79 -98.0602      80 -97.9304
      81 -97.9355      82 -97.9842      83 -98.0292      84 -97.9858
```

The point-charge model gives +0.224 eV for the images. Beyond 6.83 Å the 43 far atoms' potentials differ from the model's by +0.006 V, with a scatter of 0.013 V. So E_corr = 0.224 − (−1)(0.006) = +0.230 eV.

E_defect − E_perfect = −1644.9226 − (−1653.2323) = 8.310 eV.

With the second sampling of k the same atoms gave this.

```
   1 F= -.16448760E+04 E0= -.16448760E+04  d E =-.100692E-27
```

There the difference is −1644.8760 − (−1653.1845) = 8.308 eV. The error bar is √(0.001² + 0.013² + 0.006²), which is rounded to 0.02 eV.

Against the pure elements, with E_F = 0, E_f = 8.310 + (0.230) + (−8.558) − (−2.315) + (−1)(2.133) = 0.16 ± 0.02 eV. It becomes 0.16 + (−1.19) − (−2.35) = 1.33 eV when fixed by the rival phases.

##### Its transition levels

Only charge −1 counts as a state of its own, so no level is found.

#### The Sr-on-Ag substitute, on site Ag3

##### Charge +1

VASP printed this energy after each step of the relaxation, in eV, and then these last iterations.

```
   1 F= -.16524281E+04 E0= -.16524281E+04  d E =-.881980E-14
   1 F= -.16536445E+04 E0= -.16536445E+04  d E =-.165364E+04
   2 F= -.16537601E+04 E0= -.16537601E+04  d E =-.165376E+04
   3 F= -.16537795E+04 E0= -.16537795E+04  d E =-.165378E+04
   4 F= -.16537878E+04 E0= -.16537878E+04  d E =-.165379E+04
   5 F= -.16537906E+04 E0= -.16537906E+04  d E =-.165379E+04
   6 F= -.16537939E+04 E0= -.16537939E+04  d E =-.165379E+04
   7 F= -.16537945E+04 E0= -.16537945E+04  d E =-.165379E+04
   8 F= -.16537964E+04 E0= -.16537964E+04  d E =-.165380E+04
   9 F= -.16537958E+04 E0= -.16537958E+04  d E =-.165380E+04
  10 F= -.16537976E+04 E0= -.16537976E+04  d E =-.165380E+04
   1 F= -.16537978E+04 E0= -.16537978E+04  d E =-.440400E-22

       N       E                     dE             d eps       ncg     rms          rms(c)
...
DAV:   2    -0.165382099808E+04    0.53432E-01   -0.40464E-01  1005   0.223E+00    0.118E+00
DAV:   3    -0.165379903331E+04    0.21965E-01   -0.79085E-02  1005   0.824E-01    0.773E-01
DAV:   4    -0.165379649013E+04    0.25432E-02   -0.50519E-02  1080   0.749E-01    0.274E-01
DAV:   5    -0.165379803723E+04   -0.15471E-02   -0.17660E-02  1110   0.462E-01    0.428E-01
DAV:   6    -0.165379794595E+04    0.91289E-04   -0.17277E-03   855   0.199E-01    0.298E-01
DAV:   7    -0.165379780310E+04    0.14284E-03   -0.42164E-04   525   0.194E-01
   1 F= -.16537978E+04 E0= -.16537978E+04  d E =-.440400E-22

  free  energy   TOTEN  =     -1653.79780310 eV
  energy  without entropy=    -1653.79780310  energy(sigma->0) =    -1653.79780310
```

At this charge every ion could keep its nominal one. It started from the perfect crystal's positions, slightly shaken. In 12 steps F fell by 1.37 eV, E0 ended at −1653.7978 eV, and the largest force ended at 0.022 eV/Å. Its electrons are even in number, and this run had no unpaired spins. The relaxation and the second sampling of k took 10 min of wall time on 60 CPU cores.

Its atoms are Na 1 to 2, Cu 3 to 14, Zn 15 to 26, Sr 27, Ag 28 to 36 and I 37 to 84. These are the relaxed atoms nearest to the defect, and any others that moved far.

| Atom | From the defect (Å) | Offset x, y, z (Å) | Moved (Å) |
|---|---|---|---|
| Sr27 (the defect's) | 0.00 | 0.00 0.00 0.00 | 0.03 |
| I38 | 3.15 | 0.14 2.98 −1.01 | 0.32 |
| I47 | 3.15 | 0.98 −1.71 −2.46 | 0.30 |
| I80 | 3.15 | −2.93 −0.79 0.85 | 0.35 |
| I77 | 3.15 | 1.82 −0.49 2.52 | 0.33 |
| Cu8 | 4.36 | 4.10 0.31 1.45 | 0.07 |
| Ag35 | 4.39 | −0.86 4.06 1.45 | 0.12 |
| Cu4 | 4.51 | −0.85 −1.10 −4.29 | 0.11 |
| Zn20 | 4.54 | 3.44 −0.74 −2.88 | 0.20 |
| Ag36 | 4.55 | −2.41 −3.57 1.47 | 0.23 |
| Zn15 | 4.58 | −1.57 3.02 −3.06 | 0.17 |
| Zn24 | 4.60 | 1.72 −3.13 2.90 | 0.22 |
| Zn23 | 4.65 | −3.45 0.65 3.04 | 0.19 |
| I52 | 4.68 | 3.70 2.77 0.75 | 0.03 |

VASP's levels round the last filled one were these, in eV.

```
 k-point     1 :       0.2300   -0.2300    0.2500
  band No.  band energies     occupation
    362       2.6914      2.00000
    363       2.6994      2.00000
    364       2.7284      2.00000
    365       2.7675      2.00000
    366       2.7877      2.00000
    367       2.8479      2.00000
    368       5.4248      0.00000
    369       5.6500      0.00000
    370       5.6901      0.00000
    371       5.7672      0.00000
    372       5.8100      0.00000
    373       5.8427      0.00000
```

The mean potential at the atoms differs from the perfect cell's so that −0.040 eV is added to each, and the perfect cell's highest filled level, 2.796 eV, is taken away. The shares are from VASP's projections on the atoms.

| Band | Level (eV) | Filling | Atoms spanned | Largest shares |
|---|---|---|---|---|
| 367 | 0.01 | 1.00 | 20.2 | Cu10 11%, Cu13 7%, Cu5 7% |
| 368 | 2.59 | 0.00 | 53.1 | Zn20 7%, Zn23 4%, Zn15 4% |

VASP's potentials at the atoms were these, in eV.

```
       1 -51.0187       2 -50.9848       3 -72.1084       4 -72.2488       5 -72.1338
       6 -72.1267       7 -72.1386       8 -72.2752       9 -72.1413      10 -72.0793
      11 -72.1376      12 -72.1247      13 -72.1499      14 -72.0749      15 -41.9601
      16 -41.8729      17 -41.8016      18 -41.7904      19 -41.7927      20 -41.9926
      21 -41.7858      22 -41.7877      23 -41.9737      24 -41.9747      25 -41.8571
      26 -41.8122      27 -43.3915      28 -79.8773      29 -79.8569      30 -79.8177
      31 -79.7772      32 -79.8334      33 -79.8701      34 -79.7818      35 -80.0117
      36 -80.0167      37 -97.9710      38 -97.9714      39 -97.9032      40 -97.8242
      41 -97.9603      42 -97.8475      43 -97.7264      44 -97.9910      45 -97.9929
      46 -97.5840      47 -98.0090      48 -97.8857      49 -97.6080      50 -97.9011
      51 -97.7969      52 -97.8431      53 -97.8192      54 -97.9211      55 -97.9310
      56 -97.7622      57 -97.7524      58 -97.9206      59 -97.8440      60 -97.9063
      61 -97.9304      62 -97.7554      63 -97.9024      64 -97.8481      65 -97.8761
      66 -97.9846      67 -97.5845      68 -97.8692      69 -97.8984      70 -97.7527
      71 -97.8039      72 -97.9568      73 -97.7314      74 -98.0140      75 -97.9439
      76 -97.6687      77 -98.0467      78 -97.8136      79 -97.9684      80 -97.9524
      81 -97.8341      82 -97.8990      83 -97.9820      84 -97.8391
```

The point-charge model gives +0.224 eV for the images. Beyond 6.83 Å the 44 far atoms' potentials differ from the model's by −0.007 V, with a scatter of 0.019 V. So E_corr = 0.224 − (+1)(−0.007) = +0.231 eV.

E_defect − E_perfect = −1653.7978 − (−1653.2323) = −0.565 eV.

With the second sampling of k the same atoms gave this.

```
   1 F= -.16537573E+04 E0= -.16537573E+04  d E =-.235003E-22
```

There the difference is −1653.7573 − (−1653.1845) = −0.573 eV. The error bar is √(0.007² + 0.019² + 0.001²), which is rounded to 0.02 eV.

Against the pure elements, with E_F = 0, E_f = −0.565 + (0.231) + (−21.045) − (−14.832) + (+1)(2.133) = −4.41 ± 0.02 eV. It becomes −4.41 + (−0.10) − (−5.06) = 0.54 eV when fixed by the rival phases.

##### Charge 0

VASP printed this energy after each step of the relaxation, in eV, and then these last iterations.

```
   1 F= -.16481680E+04 E0= -.16481630E+04  d E =-.998198E-02  mag=     0.3695
   1 F= -.16481581E+04 E0= -.16481575E+04  d E =-.164816E+04  mag=     0.9640
   2 F= -.16483742E+04 E0= -.16483733E+04  d E =-.164837E+04  mag=     0.9409
   3 F= -.16483892E+04 E0= -.16483885E+04  d E =-.164839E+04  mag=     0.9538
   4 F= -.16483964E+04 E0= -.16483959E+04  d E =-.164840E+04  mag=     0.9695
   5 F= -.16483968E+04 E0= -.16483967E+04  d E =-.164840E+04  mag=     0.9947
   6 F= -.16484058E+04 E0= -.16484057E+04  d E =-.164841E+04  mag=     0.9958
   7 F= -.16484091E+04 E0= -.16484090E+04  d E =-.164841E+04  mag=     0.9997
   8 F= -.16484180E+04 E0= -.16484180E+04  d E =-.164842E+04  mag=     1.0007
   9 F= -.16484422E+04 E0= -.16484422E+04  d E =-.164844E+04  mag=     1.0010
  10 F= -.16483253E+04 E0= -.16483253E+04  d E =-.164833E+04  mag=     0.9985
  11 F= -.16484661E+04 E0= -.16484661E+04  d E =-.164847E+04  mag=     0.9996
  12 F= -.16484829E+04 E0= -.16484829E+04  d E =-.164848E+04  mag=     0.9999
  13 F= -.16484970E+04 E0= -.16484970E+04  d E =-.164850E+04  mag=     1.0008
  14 F= -.16485033E+04 E0= -.16485033E+04  d E =-.164850E+04  mag=     0.9999
  15 F= -.16485111E+04 E0= -.16485111E+04  d E =-.164851E+04  mag=     1.0001
  16 F= -.16485163E+04 E0= -.16485163E+04  d E =-.164852E+04  mag=     0.9998
  17 F= -.16485269E+04 E0= -.16485269E+04  d E =-.164853E+04  mag=     0.9999
  18 F= -.16485325E+04 E0= -.16485325E+04  d E =-.164853E+04  mag=     1.0000
  19 F= -.16485520E+04 E0= -.16485520E+04  d E =-.164855E+04  mag=     0.9999
  20 F= -.16485699E+04 E0= -.16485699E+04  d E =-.164857E+04  mag=     0.9998
  21 F= -.16485832E+04 E0= -.16485832E+04  d E =-.164858E+04  mag=     1.0000
  22 F= -.16486006E+04 E0= -.16486006E+04  d E =-.164860E+04  mag=     0.9998
  23 F= -.16486140E+04 E0= -.16486140E+04  d E =-.164861E+04  mag=     0.9994
  24 F= -.16486758E+04 E0= -.16486758E+04  d E =-.164868E+04  mag=     1.0000
  25 F= -.16487004E+04 E0= -.16487004E+04  d E =-.164870E+04  mag=     1.0002
  26 F= -.16488256E+04 E0= -.16488256E+04  d E =-.164883E+04  mag=     1.0001
  27 F= -.16489385E+04 E0= -.16489385E+04  d E =-.164894E+04  mag=     1.0002
  28 F= -.16490262E+04 E0= -.16490262E+04  d E =-.164903E+04  mag=     0.9999
  29 F= -.16490632E+04 E0= -.16490632E+04  d E =-.164906E+04  mag=     0.9999
  30 F= -.16491382E+04 E0= -.16491382E+04  d E =-.164914E+04  mag=     1.0000
  31 F= -.16491622E+04 E0= -.16491622E+04  d E =-.164916E+04  mag=     1.0000
  32 F= -.16491930E+04 E0= -.16491930E+04  d E =-.164919E+04  mag=     1.0001
  33 F= -.16492040E+04 E0= -.16492040E+04  d E =-.164920E+04  mag=     1.0001
  34 F= -.16492140E+04 E0= -.16492140E+04  d E =-.164921E+04  mag=     1.0000
  35 F= -.16492209E+04 E0= -.16492209E+04  d E =-.164922E+04  mag=     1.0000
  36 F= -.16492269E+04 E0= -.16492269E+04  d E =-.164923E+04  mag=     1.0000
  37 F= -.16492332E+04 E0= -.16492332E+04  d E =-.164923E+04  mag=     1.0000
  38 F= -.16492357E+04 E0= -.16492357E+04  d E =-.164924E+04  mag=     1.0000
  39 F= -.16492413E+04 E0= -.16492413E+04  d E =-.164924E+04  mag=     1.0000
  40 F= -.16492242E+04 E0= -.16492242E+04  d E =-.164922E+04  mag=     1.0000
  41 F= -.16492464E+04 E0= -.16492464E+04  d E =-.164925E+04  mag=     1.0000
  42 F= -.16492485E+04 E0= -.16492485E+04  d E =-.164925E+04  mag=     1.0000
   1 F= -.16492499E+04 E0= -.16492499E+04  d E =-.965016E-29  mag=     1.0000

       N       E                     dE             d eps       ncg     rms          rms(c)
...
DAV:   4    -0.164924987175E+04    0.39948E-02   -0.45405E-02  2100   0.674E-01    0.301E-01
DAV:   5    -0.164925054207E+04   -0.67032E-03   -0.16953E-02  2595   0.620E-01    0.427E-01
DAV:   6    -0.164925039903E+04    0.14303E-03   -0.19605E-03  1890   0.278E-01    0.274E-01
DAV:   7    -0.164925018613E+04    0.21290E-03   -0.36397E-04  1035   0.187E-01    0.161E-01
DAV:   8    -0.164924988951E+04    0.29662E-03   -0.19273E-03  1830   0.196E-01    0.195E-01
DAV:   9    -0.164924985236E+04    0.37152E-04   -0.55887E-04  1080   0.900E-02
   1 F= -.16492499E+04 E0= -.16492499E+04  d E =-.965016E-29  mag=     1.0000

  free  energy   TOTEN  =     -1649.24985236 eV
  energy  without entropy=    -1649.24985236  energy(sigma->0) =    -1649.24985236
```

It has 1 electron more than the nominal charges would give. It started from PET-MAD's structure, with the bonds round one or two ions bent to hold the extra charge, slightly shaken. In 44 steps F fell by 1.08 eV, E0 ended at −1649.2498 eV, and the largest force ended at 0.023 eV/Å. The cell's moment is 1.00 μB. The relaxation and the second sampling of k took 93 min of wall time on 60 CPU cores.

Its atoms are Na 1 to 2, Cu 3 to 14, Zn 15 to 26, Sr 27, Ag 28 to 36 and I 37 to 84. These are the relaxed atoms nearest to the defect, and any others that moved far or hold much spin, with the moments that VASP found in their spheres.

| Atom | From the defect (Å) | Offset x, y, z (Å) | Moved (Å) | Moment (μB) |
|---|---|---|---|---|
| Sr27 (the defect's) | 0.00 | 0.00 0.00 0.00 | 1.81 | 0.00 |
| I47 | 3.05 | −0.97 −2.30 −1.76 | 0.39 | 0.00 |
| I38 | 3.19 | −1.82 2.61 −0.20 | 0.44 | 0.00 |
| I77 | 3.25 | 0.01 −0.87 3.13 | 0.25 | 0.00 |
| I41 | 3.34 | 1.31 1.47 −2.70 | 0.21 | 0.06 |
| Cu8 | 3.35 | 2.40 −0.09 2.34 | 0.25 | 0.01 |
| I66 | 3.38 | 3.13 −1.27 0.09 | 0.19 | 0.03 |
| I52 | 3.46 | 1.94 2.39 1.57 | 0.19 | 0.00 |
| I80 | 4.25 | −3.95 −0.87 1.31 | 0.41 | 0.00 |
| Zn20 | 4.36 | 3.39 −0.59 −2.68 | 1.96 | 0.23 |
| Cu4 | 4.67 | −2.58 −1.54 −3.57 | 0.10 | 0.00 |
| Zn15 | 4.84 | −3.34 2.58 −2.37 | 0.17 | 0.00 |
| I60 | 4.86 | 0.46 −4.69 1.19 | 0.06 | 0.00 |
| Zn24 | 4.92 | −0.06 −3.50 3.45 | 0.14 | 0.00 |
| Ag35 | 5.14 | −2.64 3.78 2.29 | 0.36 | 0.00 |
| Cu5 | 6.76 | 4.69 −1.69 −4.57 | 0.40 | 0.08 |

These pairs are much closer than any of their kind in the perfect crystal: Cu–Zn at 2.54 Å and Zn–Ag at 2.71 Å.

VASP's levels round the last filled one were these, in eV.

```
 spin component 1
 k-point     1 :       0.2300   -0.2300    0.2500
  band No.  band energies     occupation
    363       2.7014      1.00000
    364       2.7125      1.00000
    365       2.7971      1.00000
    366       2.8254      1.00000
    367       2.8797      1.00000
    368       3.9037      1.00000
    369       5.4400      0.00000
    370       5.6514      0.00000
    371       5.7082      0.00000
    372       5.7482      0.00000
    373       5.7914      0.00000
    374       5.8415      0.00000
 spin component 2
 k-point     1 :       0.2300   -0.2300    0.2500
  band No.  band energies     occupation
    362       2.6794      1.00000
    363       2.7086      1.00000
    364       2.7221      1.00000
    365       2.8004      1.00000
    366       2.8287      1.00000
    367       2.8821      1.00000
    368       4.4392      0.00000
    369       5.4484      0.00000
    370       5.6563      0.00000
    371       5.7153      0.00000
    372       5.7543      0.00000
    373       5.7946      0.00000
```

The mean potential at the atoms differs from the perfect cell's so that −0.024 eV is added to each, and the perfect cell's highest filled level, 2.796 eV, is taken away. The shares are from VASP's projections on the atoms.

| Spin | Band | Level (eV) | Filling | Atoms spanned | Largest shares |
|---|---|---|---|---|---|
| up | 368 | 1.08 | 1.00 | 7.4 | Zn20 29%, Cu5 13%, Ag32 9% |
| up | 369 | 2.62 | 0.00 | 46.9 | Zn16 7%, Zn15 6%, Zn26 4% |
| down | 367 | 0.06 | 1.00 | 5.6 | Cu4 39%, Cu11 13%, I47 6% |
| down | 368 | 1.62 | 0.00 | 6.8 | Zn20 32%, Cu5 12%, I72 9% |

E_defect − E_perfect = −1649.2498 − (−1653.2323) = 3.982 eV.

With the second sampling of k the same atoms gave this.

```
   1 F= -.16492082E+04 E0= -.16492082E+04  d E =-.569362E-36  mag=     1.0000
```

There the difference is −1649.2082 − (−1653.1845) = 3.976 eV. The error bar is √(0.006² + 0.002²), which is rounded to 0.01 eV.

Against the pure elements, with E_F = 0, E_f = 3.982 + (−21.045) − (−14.832) = −2.23 ± 0.01 eV. It becomes −2.23 + (−0.10) − (−5.06) = 2.73 eV when fixed by the rival phases.

##### Charge −1

VASP printed this energy after each step of the relaxation, in eV, and then these last iterations.

```
   1 F= -.16446638E+04 E0= -.16446638E+04  d E =-.578927E-15
   1 F= -.16449027E+04 E0= -.16449027E+04  d E =-.164490E+04
   2 F= -.16449616E+04 E0= -.16449616E+04  d E =-.164496E+04
   3 F= -.16449746E+04 E0= -.16449746E+04  d E =-.164497E+04
   4 F= -.16449847E+04 E0= -.16449847E+04  d E =-.164498E+04
   5 F= -.16449890E+04 E0= -.16449890E+04  d E =-.164499E+04
   6 F= -.16449987E+04 E0= -.16449987E+04  d E =-.164500E+04
   7 F= -.16450049E+04 E0= -.16450049E+04  d E =-.164500E+04
   8 F= -.16450085E+04 E0= -.16450085E+04  d E =-.164501E+04
   9 F= -.16450106E+04 E0= -.16450106E+04  d E =-.164501E+04
  10 F= -.16450118E+04 E0= -.16450118E+04  d E =-.164501E+04
  11 F= -.16450124E+04 E0= -.16450124E+04  d E =-.164501E+04
  12 F= -.16450122E+04 E0= -.16450122E+04  d E =-.164501E+04
  13 F= -.16450129E+04 E0= -.16450129E+04  d E =-.164501E+04
  14 F= -.16450129E+04 E0= -.16450129E+04  d E =-.164501E+04
  15 F= -.16450136E+04 E0= -.16450136E+04  d E =-.164501E+04
   1 F= -.16450131E+04 E0= -.16450131E+04  d E =-.296311E-14

       N       E                     dE             d eps       ncg     rms          rms(c)
...
DAV:   4    -0.164501066521E+04    0.11024E-01   -0.20411E-01  1048   0.144E+00    0.710E-01
DAV:   5    -0.164501340224E+04   -0.27370E-02   -0.58064E-02  1232   0.987E-01    0.650E-01
DAV:   6    -0.164501364671E+04   -0.24448E-03   -0.10872E-02  1096   0.509E-01    0.463E-01
DAV:   7    -0.164501331501E+04    0.33170E-03   -0.17008E-03   792   0.328E-01    0.312E-01
DAV:   8    -0.164501314924E+04    0.16577E-03   -0.36742E-03   976   0.281E-01    0.236E-01
DAV:   9    -0.164501307012E+04    0.79123E-04   -0.69087E-04   544   0.219E-01
   1 F= -.16450131E+04 E0= -.16450131E+04  d E =-.296311E-14

  free  energy   TOTEN  =     -1645.01307012 eV
  energy  without entropy=    -1645.01307012  energy(sigma->0) =    -1645.01307012
```

It has 2 electrons more than the nominal charges would give. It started from the neutral state's atoms. In 17 steps F fell by 0.35 eV, E0 ended at −1645.0131 eV, and the largest force ended at 0.037 eV/Å. Its electrons are even in number, and this run had no unpaired spins. The relaxation and the second sampling of k took 37 min of wall time on 16 CPU cores.

Its atoms are Na 1 to 2, Cu 3 to 14, Zn 15 to 26, Sr 27, Ag 28 to 36 and I 37 to 84. These are the relaxed atoms nearest to the defect, and any others that moved far.

| Atom | From the defect (Å) | Offset x, y, z (Å) | Moved (Å) |
|---|---|---|---|
| Sr27 (the defect's) | 0.00 | 0.00 0.00 0.00 | 2.09 |
| I47 | 3.06 | −1.31 −2.32 −1.51 | 0.38 |
| I41 | 3.20 | 0.89 1.76 −2.52 | 0.56 |
| I38 | 3.23 | −2.15 2.42 0.06 | 0.45 |
| I66 | 3.29 | 2.96 −1.39 0.38 | 0.31 |
| I77 | 3.32 | −0.32 −0.95 3.17 | 0.18 |
| Cu8 | 3.33 | 2.11 −0.27 2.56 | 0.35 |
| I52 | 3.39 | 1.76 2.29 1.78 | 0.25 |
| Zn20 | 4.22 | 3.35 −0.54 −2.51 | 2.17 |
| I80 | 4.68 | −4.36 −0.96 1.42 | 0.25 |
| Cu4 | 4.69 | −2.85 −1.56 −3.38 | 0.11 |
| Zn15 | 4.85 | −3.54 2.49 −2.17 | 0.11 |
| I60 | 4.97 | 0.22 −4.80 1.29 | 0.10 |
| Zn24 | 5.02 | −0.28 −3.57 3.52 | 0.14 |
| Ag32 | 5.31 | 3.75 1.85 −3.28 | 0.33 |
| Ag35 | 5.38 | −2.93 3.77 2.48 | 0.45 |
| Cu5 | 6.51 | 4.40 −1.71 −4.48 | 0.41 |

These pairs are much closer than any of their kind in the perfect crystal: Cu–Zn at 2.51 Å and Zn–Ag at 2.54 Å.

VASP's levels round the last filled one were these, in eV.

```
 k-point     1 :       0.2300   -0.2300    0.2500
  band No.  band energies     occupation
    363       2.7512      2.00000
    364       2.7595      2.00000
    365       2.8375      2.00000
    366       2.8565      2.00000
    367       2.8835      2.00000
    368       4.1252      2.00000
    369       5.4135      0.00000
    370       5.6142      0.00000
    371       5.6653      0.00000
    372       5.7157      0.00000
    373       5.7566      0.00000
    374       5.8346      0.00000
```

The mean potential at the atoms differs from the perfect cell's so that −0.040 eV is added to each, and the perfect cell's highest filled level, 2.796 eV, is taken away. The shares are from VASP's projections on the atoms.

| Band | Level (eV) | Filling | Atoms spanned | Largest shares |
|---|---|---|---|---|
| 368 | 1.29 | 1.00 | 7.3 | Zn20 28%, Cu5 15%, Ag32 13% |
| 369 | 2.58 | 0.00 | 45.9 | Zn16 6%, Zn15 6%, Zn26 5% |

VASP's potentials at the atoms were these, in eV.

```
       1 -51.1375       2 -51.0799       3 -72.2542       4 -71.9844       5 -72.0321
       6 -72.3318       7 -72.1310       8 -72.4789       9 -71.9663      10 -72.2827
      11 -72.2618      12 -72.1372      13 -72.2282      14 -72.2052      15 -42.0129
      16 -42.0959      17 -42.0073      18 -41.9016      19 -41.9796      20 -40.0958
      21 -41.8096      22 -41.9209      23 -41.8013      24 -42.0170      25 -41.8833
      26 -42.0294      27 -42.5832      28 -80.0374      29 -80.0084      30 -79.9933
      31 -79.9906      32 -79.6203      33 -79.9679      34 -80.0000      35 -79.9898
      36 -79.8712      37 -98.0984      38 -97.7238      39 -97.8715      40 -98.0211
      41 -97.2052      42 -98.0385      43 -97.7521      44 -98.0347      45 -97.9360
      46 -97.7884      47 -96.7776      48 -98.0660      49 -97.8152      50 -98.0422
      51 -97.9742      52 -98.1273      53 -97.9355      54 -98.0355      55 -98.1406
      56 -97.9621      57 -97.8931      58 -98.1052      59 -97.9986      60 -97.9990
      61 -97.8933      62 -97.9116      63 -97.9872      64 -97.8513      65 -97.9993
      66 -97.7615      67 -97.4729      68 -97.9787      69 -98.0049      70 -97.6225
      71 -98.0146      72 -97.0693      73 -97.6331      74 -97.8814      75 -97.9058
      76 -97.7972      77 -97.9337      78 -97.6886      79 -97.9499      80 -97.4802
      81 -97.9335      82 -97.8951      83 -97.9942      84 -97.9895
```

The point-charge model gives +0.224 eV for the images. Beyond 6.83 Å the 44 far atoms' potentials differ from the model's by −0.034 V, with a scatter of 0.071 V. So E_corr = 0.224 − (−1)(−0.034) = +0.191 eV.

E_defect − E_perfect = −1645.0131 − (−1653.2323) = 8.219 eV.

With the second sampling of k the same atoms gave this.

```
   1 F= -.16449788E+04 E0= -.16449788E+04  d E =-.194305E-46
```

There the difference is −1644.9788 − (−1653.1845) = 8.206 eV. The error bar is √(0.014² + 0.071² + 0.002²), which is rounded to 0.07 eV.

Against the pure elements, with E_F = 0, E_f = 8.219 + (0.191) + (−21.045) − (−14.832) + (−1)(2.133) = 0.06 ± 0.07 eV. It becomes 0.06 + (−0.10) − (−5.06) = 5.02 eV when fixed by the rival phases.

##### Its transition levels

Its lowest states cross where E_F = (−2.23 − (−4.41))/1 = 2.18 eV, from +1 to 0 and E_F = (0.06 − (−2.23))/1 = 2.29 eV, from 0 to −1.

#### The Mg-on-Cu substitute, on site Cu6

##### Charge +1

VASP printed this energy after each step of the relaxation, in eV, and then these last iterations.

```
   1 F= -.16516328E+04 E0= -.16516328E+04  d E =-.259713E-27
   1 F= -.16519897E+04 E0= -.16519897E+04  d E =-.165199E+04
   2 F= -.16520339E+04 E0= -.16520339E+04  d E =-.165203E+04
   3 F= -.16520458E+04 E0= -.16520458E+04  d E =-.165205E+04
   4 F= -.16520503E+04 E0= -.16520503E+04  d E =-.165205E+04
   5 F= -.16520519E+04 E0= -.16520519E+04  d E =-.165205E+04
   6 F= -.16520519E+04 E0= -.16520519E+04  d E =-.165205E+04
   7 F= -.16520534E+04 E0= -.16520534E+04  d E =-.165205E+04
   1 F= -.16520528E+04 E0= -.16520528E+04  d E =-.247948E-33

       N       E                     dE             d eps       ncg     rms          rms(c)
...
DAV:   4    -0.165204897985E+04    0.11257E-01   -0.12541E-01  1065   0.120E+00    0.451E-01
DAV:   5    -0.165205375088E+04   -0.47710E-02   -0.59554E-02  1035   0.756E-01    0.752E-01
DAV:   6    -0.165205338475E+04    0.36613E-03   -0.48978E-03   945   0.298E-01    0.569E-01
DAV:   7    -0.165205303741E+04    0.34733E-03   -0.80712E-04   615   0.219E-01    0.417E-01
DAV:   8    -0.165205277747E+04    0.25995E-03   -0.35683E-03   975   0.205E-01    0.161E-01
DAV:   9    -0.165205281322E+04   -0.35756E-04   -0.57460E-04   570   0.192E-01
   1 F= -.16520528E+04 E0= -.16520528E+04  d E =-.247948E-33

  free  energy   TOTEN  =     -1652.05281322 eV
  energy  without entropy=    -1652.05281322  energy(sigma->0) =    -1652.05281322
```

At this charge every ion could keep its nominal one. It started from the perfect crystal's positions, slightly shaken. In 9 steps F fell by 0.42 eV, E0 ended at −1652.0528 eV, and the largest force ended at 0.037 eV/Å. Its electrons are even in number, and this run had no unpaired spins. The relaxation and the second sampling of k took 8 min of wall time on 60 CPU cores.

Its atoms are Na 1 to 2, Mg 3, Cu 4 to 14, Zn 15 to 26, Ag 27 to 36 and I 37 to 84. These are the relaxed atoms nearest to the defect, and any others that moved far.

| Atom | From the defect (Å) | Offset x, y, z (Å) | Moved (Å) |
|---|---|---|---|
| Mg3 (the defect's) | 0.00 | 0.00 0.00 0.00 | 0.03 |
| I77 | 2.74 | −2.52 −0.73 0.80 | 0.15 |
| I52 | 2.74 | −0.26 2.64 −0.69 | 0.12 |
| I66 | 2.75 | 0.90 −1.28 −2.26 | 0.15 |
| I55 | 2.76 | 1.72 −0.37 2.12 | 0.15 |
| Cu7 | 4.36 | 0.88 1.26 4.08 | 0.10 |
| Zn24 | 4.37 | −2.43 −3.37 1.35 | 0.15 |
| Ag29 | 4.42 | −4.12 −0.21 −1.58 | 0.16 |
| Ag33 | 4.45 | 0.84 −4.11 −1.48 | 0.19 |
| Zn16 | 4.45 | −0.88 4.09 1.51 | 0.16 |
| Zn17 | 4.47 | 4.23 0.39 1.39 | 0.15 |
| Na1 | 4.52 | 2.56 3.42 −1.49 | 0.14 |
| Zn20 | 4.53 | −0.84 −0.98 −4.34 | 0.15 |
| I40 | 4.88 | −1.57 0.59 4.58 | 0.02 |

VASP's levels round the last filled one were these, in eV.

```
 k-point     1 :       0.2300   -0.2300    0.2500
  band No.  band energies     occupation
    358       2.6585      2.00000
    359       2.6690      2.00000
    360       2.7162      2.00000
    361       2.7585      2.00000
    362       2.7727      2.00000
    363       2.8361      2.00000
    364       5.3724      0.00000
    365       5.6256      0.00000
    366       5.6739      0.00000
    367       5.7190      0.00000
    368       5.7999      0.00000
    369       5.8172      0.00000
```

The mean potential at the atoms differs from the perfect cell's so that −0.018 eV is added to each, and the perfect cell's highest filled level, 2.796 eV, is taken away. The shares are from VASP's projections on the atoms.

| Band | Level (eV) | Filling | Atoms spanned | Largest shares |
|---|---|---|---|---|
| 363 | 0.02 | 1.00 | 20.1 | Cu12 10%, Cu5 9%, Cu9 7% |
| 364 | 2.56 | 0.00 | 54.2 | Zn20 7%, Zn17 4%, Zn16 3% |

VASP's potentials at the atoms were these, in eV.

```
       1 -51.1202       2 -50.9375       3 -42.8774       4 -72.1339       5 -72.1332
       6 -72.1441       7 -72.2670       8 -72.1675       9 -72.1310      10 -72.1317
      11 -72.1262      12 -72.0925      13 -72.1395      14 -72.0582      15 -41.8479
      16 -42.0312      17 -42.0216      18 -41.8001      19 -41.8461      20 -42.0260
      21 -41.8183      22 -41.8172      23 -41.8231      24 -42.0316      25 -41.8260
      26 -41.8277      27 -79.8586      28 -79.8594      29 -79.9966      30 -79.8827
      31 -79.8522      32 -79.8498      33 -79.9983      34 -79.8403      35 -79.8525
      36 -79.8919      37 -97.9683      38 -97.8741      39 -97.9170      40 -97.8927
      41 -97.9936      42 -97.8670      43 -97.6059      44 -97.9245      45 -97.9139
      46 -97.6303      47 -97.9575      48 -97.9171      49 -97.7397      50 -98.0221
      51 -97.8388      52 -98.1456      53 -97.8301      54 -97.9546      55 -98.2913
      56 -97.9166      57 -97.8288      58 -98.0550      59 -97.8615      60 -97.9748
      61 -97.9282      62 -97.7975      63 -97.9297      64 -97.8363      65 -97.8713
      66 -98.2136      67 -97.6284      68 -97.9115      69 -97.9115      70 -97.6659
      71 -97.8455      72 -97.9471      73 -97.6017      74 -97.9383      75 -97.9555
      76 -97.6637      77 -98.2496      78 -97.8255      79 -97.8957      80 -97.8310
      81 -97.8740      82 -97.8901      83 -98.0084      84 -97.8136
```

The point-charge model gives +0.224 eV for the images. Beyond 6.83 Å the 45 far atoms' potentials differ from the model's by +0.004 V, with a scatter of 0.013 V. So E_corr = 0.224 − (+1)(0.004) = +0.221 eV.

E_defect − E_perfect = −1652.0528 − (−1653.2323) = 1.180 eV.

With the second sampling of k the same atoms gave this.

```
   1 F= -.16520036E+04 E0= -.16520036E+04  d E =-.352336E-35
```

There the difference is −1652.0036 − (−1653.1845) = 1.181 eV. The error bar is √(0.001² + 0.013² + 0.001²), which is rounded to 0.01 eV.

Against the pure elements, with E_F = 0, E_f = 1.180 + (0.221) + (−10.538) − (−4.028) + (+1)(2.133) = −2.98 ± 0.01 eV. It becomes −2.98 + (0.02) − (−2.89) = −0.07 eV when fixed by the rival phases.

##### Charge 0

VASP printed this energy after each step of the relaxation, in eV, and then these last iterations.

```
   1 F= -.16465208E+04 E0= -.16465179E+04  d E =-.587933E-02  mag=     0.7498
   1 F= -.16466575E+04 E0= -.16466560E+04  d E =-.164666E+04  mag=     0.8901
   2 F= -.16466962E+04 E0= -.16466950E+04  d E =-.164670E+04  mag=     0.9173
   3 F= -.16467026E+04 E0= -.16467016E+04  d E =-.164670E+04  mag=     0.9386
   4 F= -.16466995E+04 E0= -.16466991E+04  d E =-.164670E+04  mag=     0.9758
   5 F= -.16467071E+04 E0= -.16467066E+04  d E =-.164671E+04  mag=     0.9683
   6 F= -.16467075E+04 E0= -.16467071E+04  d E =-.164671E+04  mag=     0.9735
   7 F= -.16467088E+04 E0= -.16467084E+04  d E =-.164671E+04  mag=     0.9792
   8 F= -.16467090E+04 E0= -.16467088E+04  d E =-.164671E+04  mag=     0.9869
   9 F= -.16467096E+04 E0= -.16467094E+04  d E =-.164671E+04  mag=     0.9891
  10 F= -.16467101E+04 E0= -.16467099E+04  d E =-.164671E+04  mag=     0.9920
   1 F= -.16467104E+04 E0= -.16467103E+04  d E =-.189996E-03  mag=     0.9956

       N       E                     dE             d eps       ncg     rms          rms(c)
...
DAV:   2    -0.164672360516E+04    0.61839E-01   -0.34477E-01  1800   0.189E+00    0.926E-01
DAV:   3    -0.164671065432E+04    0.12951E-01   -0.95056E-02  2025   0.851E-01    0.761E-01
DAV:   4    -0.164671065755E+04   -0.32301E-05   -0.23036E-02  2115   0.400E-01    0.389E-01
DAV:   5    -0.164671034785E+04    0.30970E-03   -0.61193E-03  2490   0.405E-01    0.170E-01
DAV:   6    -0.164671040111E+04   -0.53259E-04   -0.22225E-03  1995   0.216E-01    0.136E-01
DAV:   7    -0.164671038363E+04    0.17477E-04   -0.43447E-04  1140   0.138E-01
   1 F= -.16467104E+04 E0= -.16467103E+04  d E =-.189996E-03  mag=     0.9956

  free  energy   TOTEN  =     -1646.71038363 eV
  energy  without entropy=    -1646.71019364  energy(sigma->0) =    -1646.71028864
```

It has 1 electron more than the nominal charges would give. It started from PET-MAD's structure, with the bonds round one or two ions bent to hold the extra charge, slightly shaken. In 12 steps F fell by 0.19 eV, E0 ended at −1646.7103 eV, and the largest force ended at 0.033 eV/Å. The cell's moment is 1.00 μB. The relaxation and the second sampling of k took 16 min of wall time on 60 CPU cores.

Its atoms are Na 1 to 2, Mg 3, Cu 4 to 14, Zn 15 to 26, Ag 27 to 36 and I 37 to 84. These are the relaxed atoms nearest to the defect, and any others that moved far or hold much spin, with the moments that VASP found in their spheres.

| Atom | From the defect (Å) | Offset x, y, z (Å) | Moved (Å) | Moment (μB) |
|---|---|---|---|---|
| Mg3 (the defect's) | 0.00 | 0.00 0.00 0.00 | 0.08 | 0.01 |
| I66 | 2.73 | 0.93 −1.24 −2.25 | 0.13 | 0.02 |
| I77 | 2.75 | −2.55 −0.70 0.77 | 0.15 | 0.00 |
| I55 | 2.75 | 1.71 −0.33 2.13 | 0.20 | 0.01 |
| I52 | 2.75 | −0.29 2.64 −0.72 | 0.09 | 0.01 |
| Cu7 | 4.34 | 0.86 1.28 4.06 | 0.11 | 0.01 |
| Zn24 | 4.36 | −2.46 −3.35 1.31 | 0.15 | 0.01 |
| Ag33 | 4.39 | 0.82 −4.03 −1.52 | 0.14 | 0.01 |
| Ag29 | 4.45 | −4.15 −0.21 −1.60 | 0.14 | 0.01 |
| Zn16 | 4.46 | −0.91 4.11 1.47 | 0.15 | 0.02 |
| Zn17 | 4.46 | 4.23 0.46 1.34 | 0.19 | 0.03 |
| Na1 | 4.49 | 2.50 3.40 −1.52 | 0.10 | 0.00 |
| Zn20 | 4.56 | −0.86 −0.96 −4.38 | 0.15 | 0.11 |
| I40 | 4.86 | −1.59 0.62 4.55 | 0.02 | 0.00 |

VASP's levels round the last filled one were these, in eV.

```
 spin component 1
 k-point     1 :       0.2300   -0.2300    0.2500
  band No.  band energies     occupation
    359       2.6780      1.00000
    360       2.7184      1.00000
    361       2.7476      1.00000
    362       2.7686      1.00000
    363       2.8363      1.00000
    364       5.2959      0.99787
    365       5.5137      0.00000
    366       5.6240      0.00000
    367       5.6756      0.00000
    368       5.7422      0.00000
    369       5.7842      0.00000
    370       5.8563      0.00000
 spin component 2
 k-point     1 :       0.2300   -0.2300    0.2500
  band No.  band energies     occupation
    358       2.6536      1.00000
    359       2.6830      1.00000
    360       2.7227      1.00000
    361       2.7519      1.00000
    362       2.7719      1.00000
    363       2.8403      1.00000
    364       5.3768      0.00213
    365       5.6427      0.00000
    366       5.6781      0.00000
    367       5.7075      0.00000
    368       5.7855      0.00000
    369       5.8030      0.00000
```

The mean potential at the atoms differs from the perfect cell's so that −0.028 eV is added to each, and the perfect cell's highest filled level, 2.796 eV, is taken away. The shares are from VASP's projections on the atoms.

| Spin | Band | Level (eV) | Filling | Atoms spanned | Largest shares |
|---|---|---|---|---|---|
| up | 364 | 2.47 | 1.00 | 22.4 | Zn20 17%, I72 5%, I47 5% |
| up | 365 | 2.69 | 0.00 | 16.5 | Zn20 21%, I72 5%, I41 5% |
| down | 363 | 0.02 | 1.00 | 19.2 | Cu5 10%, Cu9 9%, Cu12 9% |
| down | 364 | 2.55 | 0.00 | 59.3 | Zn20 5%, Zn17 4%, Zn16 4% |

E_defect − E_perfect = −1646.7103 − (−1653.2323) = 6.522 eV.

With the second sampling of k the same atoms gave this.

```
   1 F= -.16466970E+04 E0= -.16466970E+04  d E =-.159258E-11  mag=     1.0000
```

There the difference is −1646.6970 − (−1653.1845) = 6.488 eV. The error bar is √(0.035² + 0.001²), which is rounded to 0.04 eV.

Against the pure elements, with E_F = 0, E_f = 6.522 + (−10.538) − (−4.028) = 0.01 ± 0.04 eV. It becomes 0.01 + (0.02) − (−2.89) = 2.92 eV when fixed by the rival phases.

##### Charge −1

VASP printed this energy after each step of the relaxation, in eV, and then these last iterations.

```
   1 F= -.16413486E+04 E0= -.16413486E+04  d E =-.310514E-16
   1 F= -.16413572E+04 E0= -.16413572E+04  d E =-.164136E+04
   2 F= -.16413591E+04 E0= -.16413591E+04  d E =-.164136E+04
   1 F= -.16413602E+04 E0= -.16413602E+04  d E =-.738844E-12

       N       E                     dE             d eps       ncg     rms          rms(c)
...
DAV:   2    -0.164138304086E+04    0.61305E-01   -0.45005E-01   904   0.224E+00    0.112E+00
DAV:   3    -0.164136367635E+04    0.19365E-01   -0.97291E-02   976   0.105E+00    0.715E-01
DAV:   4    -0.164136066129E+04    0.30151E-02   -0.42442E-02  1048   0.593E-01    0.439E-01
DAV:   5    -0.164136015759E+04    0.50370E-03   -0.11976E-02  1232   0.435E-01    0.199E-01
DAV:   6    -0.164136022066E+04   -0.63067E-04   -0.32766E-03  1048   0.284E-01    0.199E-01
DAV:   7    -0.164136019490E+04    0.25761E-04   -0.55357E-04   528   0.167E-01
   1 F= -.16413602E+04 E0= -.16413602E+04  d E =-.738844E-12

  free  energy   TOTEN  =     -1641.36019490 eV
  energy  without entropy=    -1641.36019490  energy(sigma->0) =    -1641.36019490
```

It started from the neutral state's atoms. In 4 steps F fell by 0.01 eV, E0 ended at −1641.3602 eV, and the largest force ended at 0.025 eV/Å. Its electrons are even in number, and this run had no unpaired spins. The relaxation and the second sampling of k took 17 min of wall time on 16 CPU cores.

Its atoms are Na 1 to 2, Mg 3, Cu 4 to 14, Zn 15 to 26, Ag 27 to 36 and I 37 to 84. These are the relaxed atoms nearest to the defect, and any others that moved far.

| Atom | From the defect (Å) | Offset x, y, z (Å) | Moved (Å) |
|---|---|---|---|
| Mg3 (the defect's) | 0.00 | 0.00 0.00 0.00 | 0.08 |
| I66 | 2.73 | 0.94 −1.24 −2.24 | 0.14 |
| I77 | 2.75 | −2.55 −0.68 0.76 | 0.15 |
| I55 | 2.75 | 1.70 −0.32 2.14 | 0.20 |
| I52 | 2.75 | −0.28 2.64 −0.74 | 0.09 |
| Zn24 | 4.35 | −2.47 −3.34 1.31 | 0.15 |
| Cu7 | 4.36 | 0.86 1.28 4.07 | 0.12 |
| Ag33 | 4.38 | 0.82 −4.02 −1.52 | 0.14 |
| Zn17 | 4.45 | 4.22 0.46 1.33 | 0.18 |
| Ag29 | 4.46 | −4.16 −0.20 −1.60 | 0.14 |
| Zn16 | 4.47 | −0.91 4.12 1.47 | 0.15 |
| Na1 | 4.49 | 2.50 3.41 −1.53 | 0.10 |
| Zn20 | 4.56 | −0.87 −0.95 −4.37 | 0.14 |
| I40 | 4.85 | −1.60 0.63 4.54 | 0.02 |

VASP's levels round the last filled one were these, in eV.

```
 k-point     1 :       0.2300   -0.2300    0.2500
  band No.  band energies     occupation
    359       2.6778      2.00000
    360       2.7176      2.00000
    361       2.7397      2.00000
    362       2.7655      2.00000
    363       2.8335      2.00000
    364       5.3156      2.00000
    365       5.5441      0.00000
    366       5.6159      0.00000
    367       5.6574      0.00000
    368       5.7298      0.00000
    369       5.7665      0.00000
    370       5.8403      0.00000
```

The mean potential at the atoms differs from the perfect cell's so that −0.039 eV is added to each, and the perfect cell's highest filled level, 2.796 eV, is taken away. The shares are from VASP's projections on the atoms.

| Band | Level (eV) | Filling | Atoms spanned | Largest shares |
|---|---|---|---|---|
| 364 | 2.48 | 1.00 | 39 | Zn20 11%, Zn17 5%, Zn16 3% |
| 365 | 2.71 | 0.00 | 14.9 | Zn20 22%, I72 6%, I41 5% |

The orbital that holds the electron, or part of it, spans 39 atoms and lies near the conduction band's edge, so the electron has gone to the band. From this start the defect doesn't localise that carrier, so this isn't counted as a charge state of its own. The carrier is taken as free, which leaves out any weaker binding.

##### Its transition levels

Its lowest states cross where E_F = (0.01 − (−2.98))/1 = 2.99 eV, from +1 to 0.

#### The H interstitial, from void 7

##### Charge +1, started as a proton on I

VASP printed this energy after each step of the relaxation, in eV, and then these last iterations.

```
   1 F= -.16579210E+04 E0= -.16579210E+04  d E =-.157758E-35
   1 F= -.16582740E+04 E0= -.16582740E+04  d E =-.165827E+04
   2 F= -.16584290E+04 E0= -.16584290E+04  d E =-.165843E+04
   3 F= -.16584013E+04 E0= -.16584013E+04  d E =-.165840E+04
   4 F= -.16584547E+04 E0= -.16584547E+04  d E =-.165845E+04
   5 F= -.16584924E+04 E0= -.16584924E+04  d E =-.165849E+04
   6 F= -.16584997E+04 E0= -.16584997E+04  d E =-.165850E+04
   7 F= -.16585025E+04 E0= -.16585025E+04  d E =-.165850E+04
   8 F= -.16585141E+04 E0= -.16585141E+04  d E =-.165851E+04
   9 F= -.16585206E+04 E0= -.16585206E+04  d E =-.165852E+04
  10 F= -.16585223E+04 E0= -.16585223E+04  d E =-.165852E+04
  11 F= -.16585257E+04 E0= -.16585257E+04  d E =-.165853E+04
  12 F= -.16585310E+04 E0= -.16585310E+04  d E =-.165853E+04
  13 F= -.16585340E+04 E0= -.16585340E+04  d E =-.165853E+04
  14 F= -.16585362E+04 E0= -.16585362E+04  d E =-.165854E+04
  15 F= -.16585301E+04 E0= -.16585301E+04  d E =-.165853E+04
  16 F= -.16585365E+04 E0= -.16585365E+04  d E =-.165854E+04
  17 F= -.16585357E+04 E0= -.16585357E+04  d E =-.165854E+04
  18 F= -.16585381E+04 E0= -.16585381E+04  d E =-.165854E+04
  19 F= -.16585349E+04 E0= -.16585349E+04  d E =-.165853E+04
  20 F= -.16585412E+04 E0= -.16585412E+04  d E =-.165854E+04
   1 F= -.16585415E+04 E0= -.16585415E+04  d E =-.164315E-12

       N       E                     dE             d eps       ncg     rms          rms(c)
DAV:   1    -0.165860668758E+04   -0.16586E+04   -0.55109E+00   976   0.518E+00    0.343E+00
DAV:   2    -0.165855798556E+04    0.48702E-01   -0.33815E-01  1112   0.376E+00    0.102E+00
DAV:   3    -0.165854241793E+04    0.15568E-01   -0.74603E-02  1024   0.108E+00    0.654E-01
DAV:   4    -0.165854086810E+04    0.15498E-02   -0.39231E-02  1208   0.118E+00    0.270E-01
DAV:   5    -0.165854148635E+04   -0.61825E-03   -0.14155E-02  1176   0.699E-01    0.329E-01
DAV:   6    -0.165854147213E+04    0.14221E-04   -0.15900E-03   784   0.239E-01
   1 F= -.16585415E+04 E0= -.16585415E+04  d E =-.164315E-12

  free  energy   TOTEN  =     -1658.54147213 eV
  energy  without entropy=    -1658.54147213  energy(sigma->0) =    -1658.54147213
```

At this charge every ion could keep its nominal one. It started from the perfect crystal's positions. In 22 steps F fell by 0.62 eV, E0 ended at −1658.5415 eV, and the largest force ended at 0.026 eV/Å. Its electrons are even in number, and this run had no unpaired spins. The relaxation and the second sampling of k took 42 min of wall time on 16 CPU cores.

Its atoms are H 1, Na 2 to 3, Cu 4 to 15, Zn 16 to 27, Ag 28 to 37 and I 38 to 85. These are the relaxed atoms nearest to the defect, and any others that moved far.

| Atom | From the defect (Å) | Offset x, y, z (Å) | Moved (Å) |
|---|---|---|---|
| H1 (the defect's) | 0.00 | 0.00 0.00 0.00 |  |
| I40 | 1.67 | −0.52 1.20 −1.04 | 0.19 |
| I53 | 2.65 | 0.57 −1.82 1.84 | 0.06 |
| Ag29 | 3.51 | −1.68 2.78 1.32 | 0.39 |
| Zn26 | 3.55 | 2.17 2.07 −1.90 | 0.42 |
| I39 | 3.61 | −3.01 −1.99 0.16 | 0.02 |
| I42 | 3.64 | 0.05 −2.83 −2.29 | 0.04 |
| Na2 | 3.81 | 3.41 −1.20 1.18 | 0.18 |
| I71 | 3.94 | 3.58 1.64 0.19 | 0.15 |
| I82 | 3.95 | 0.13 2.14 3.32 | 0.08 |
| Zn17 | 4.02 | 0.01 −0.39 4.01 | 0.06 |
| Ag33 | 4.66 | 2.62 −2.18 −3.18 | 0.07 |
| Cu4 | 4.71 | −2.69 1.51 −3.56 | 0.61 |
| I65 | 4.74 | 2.62 0.55 −3.91 | 0.06 |

VASP's levels round the last filled one were these, in eV.

```
 k-point     1 :       0.2300   -0.2300    0.2500
  band No.  band energies     occupation
    363       2.6567      2.00000
    364       2.6657      2.00000
    365       2.6866      2.00000
    366       2.7516      2.00000
    367       2.7691      2.00000
    368       2.8325      2.00000
    369       5.3437      0.00000
    370       5.3964      0.00000
    371       5.6317      0.00000
    372       5.6859      0.00000
    373       5.7668      0.00000
    374       5.7760      0.00000
```

The mean potential at the atoms differs from the perfect cell's so that −0.002 eV is added to each, and the perfect cell's highest filled level, 2.796 eV, is taken away. The shares are from VASP's projections on the atoms.

| Band | Level (eV) | Filling | Atoms spanned | Largest shares |
|---|---|---|---|---|
| 368 | 0.03 | 1.00 | 15.2 | Cu11 13%, Cu14 12%, Cu10 11% |
| 369 | 2.55 | 0.00 | 16.9 | Zn26 17%, I40 12%, H1 6% |

VASP's potentials at the atoms were these, in eV.

```
       1 -38.0850       2 -51.0872       3 -50.9426       4 -72.5060       5 -72.1793
       6 -72.1130       7 -72.1788       8 -72.2148       9 -72.1937      10 -72.0705
      11 -72.1170      12 -72.2265      13 -72.1531      14 -72.1077      15 -72.1200
      16 -41.8942      17 -41.9354      18 -41.9171      19 -41.8583      20 -41.7918
      21 -41.8874      22 -41.7941      23 -41.8028      24 -41.8242      25 -41.8384
      26 -42.2145      27 -41.9481      28 -79.8393      29 -80.1227      30 -79.8679
      31 -79.8238      32 -79.8251      33 -79.9136      34 -79.8310      35 -79.8432
      36 -79.8770      37 -79.9234      38 -98.1289      39 -97.8715      40 -99.1729
      41 -97.8267      42 -97.9613      43 -98.0125      44 -97.6590      45 -97.9784
      46 -98.1620      47 -97.6215      48 -97.8803      49 -98.1052      50 -97.6697
      51 -98.1324      52 -97.8283      53 -97.9669      54 -97.8689      55 -97.8664
      56 -97.9923      57 -97.8426      58 -97.7673      59 -97.9777      60 -97.9028
      61 -97.8180      62 -97.9044      63 -97.7657      64 -97.8647      65 -98.0907
      66 -97.8955      67 -97.9307      68 -97.6205      69 -97.8743      70 -97.8922
      71 -97.8809      72 -97.8981      73 -97.9016      74 -97.6262      75 -97.8929
      76 -97.8856      77 -97.6686      78 -97.8951      79 -97.8696      80 -97.9450
      81 -97.8496      82 -97.9091      83 -97.9126      84 -97.9103      85 -97.9486
```

The point-charge model gives +0.224 eV for the images. Beyond 6.83 Å the 47 far atoms' potentials differ from the model's by +0.009 V, with a scatter of 0.023 V. So E_corr = 0.224 − (+1)(0.009) = +0.215 eV.

E_defect − E_perfect = −1658.5415 − (−1653.2323) = −5.309 eV.

With the second sampling of k the same atoms gave this.

```
   1 F= -.16584927E+04 E0= -.16584927E+04  d E =-.170256E-26
```

There the difference is −1658.4927 − (−1653.1845) = −5.308 eV. The error bar is √(0.001² + 0.023² + 0.001²), which is rounded to 0.03 eV.

Against the pure elements, with E_F = 0, E_f = −5.309 + (0.215) − (−3.397) + (+1)(2.133) = 0.44 ± 0.03 eV. It becomes 0.44 − (0.00) = 0.44 eV when fixed by the rival phases.

##### Charge +1, another start

VASP printed this energy after each step of the relaxation, in eV, and then these last iterations.

```
   1 F= -.16582103E+04 E0= -.16582103E+04  d E =-.565001E-05
   1 F= -.16583206E+04 E0= -.16583206E+04  d E =-.165832E+04
   2 F= -.16583594E+04 E0= -.16583594E+04  d E =-.165836E+04
   3 F= -.16583806E+04 E0= -.16583806E+04  d E =-.165838E+04
   4 F= -.16583930E+04 E0= -.16583930E+04  d E =-.165839E+04
   5 F= -.16584057E+04 E0= -.16584057E+04  d E =-.165841E+04
   6 F= -.16583783E+04 E0= -.16583783E+04  d E =-.165838E+04
   7 F= -.16584185E+04 E0= -.16584185E+04  d E =-.165842E+04
   8 F= -.16584243E+04 E0= -.16584243E+04  d E =-.165842E+04
   9 F= -.16584462E+04 E0= -.16584462E+04  d E =-.165845E+04
  10 F= -.16584563E+04 E0= -.16584563E+04  d E =-.165846E+04
  11 F= -.16584624E+04 E0= -.16584624E+04  d E =-.165846E+04
  12 F= -.16584681E+04 E0= -.16584681E+04  d E =-.165847E+04
  13 F= -.16584697E+04 E0= -.16584697E+04  d E =-.165847E+04
  14 F= -.16584729E+04 E0= -.16584729E+04  d E =-.165847E+04
  15 F= -.16584658E+04 E0= -.16584658E+04  d E =-.165847E+04
  16 F= -.16584737E+04 E0= -.16584737E+04  d E =-.165847E+04
  17 F= -.16584716E+04 E0= -.16584716E+04  d E =-.165847E+04
  18 F= -.16584754E+04 E0= -.16584754E+04  d E =-.165848E+04
   1 F= -.16584755E+04 E0= -.16584755E+04  d E =-.208915E-17

       N       E                     dE             d eps       ncg     rms          rms(c)
...
DAV:   2    -0.165848520212E+04    0.23123E-01   -0.20491E-01  1065   0.163E+00    0.818E-01
DAV:   3    -0.165847598897E+04    0.92131E-02   -0.41264E-02  1095   0.993E-01    0.517E-01
DAV:   4    -0.165847645145E+04   -0.46248E-03   -0.32158E-02  1200   0.178E+00    0.373E-01
DAV:   5    -0.165847540058E+04    0.10509E-02   -0.16407E-02  1080   0.146E+00    0.210E-01
DAV:   6    -0.165847550290E+04   -0.10232E-03   -0.30752E-03  1080   0.417E-01    0.226E-01
DAV:   7    -0.165847545542E+04    0.47476E-04   -0.39180E-04   555   0.170E-01
   1 F= -.16584755E+04 E0= -.16584755E+04  d E =-.208915E-17

  free  energy   TOTEN  =     -1658.47545542 eV
  energy  without entropy=    -1658.47545542  energy(sigma->0) =    -1658.47545542
```

At this charge every ion could keep its nominal one. It started from PET-MAD's structure, slightly shaken. In 20 steps F fell by 0.27 eV, E0 ended at −1658.4755 eV, and the largest force ended at 0.022 eV/Å. Its electrons are even in number, and this run had no unpaired spins. The relaxation and the second sampling of k took 21 min of wall time on 60 CPU cores.

Its atoms are H 1, Na 2 to 3, Cu 4 to 15, Zn 16 to 27, Ag 28 to 37 and I 38 to 85. These are the relaxed atoms nearest to the defect, and any others that moved far.

| Atom | From the defect (Å) | Offset x, y, z (Å) | Moved (Å) |
|---|---|---|---|
| H1 (the defect's) | 0.00 | 0.00 0.00 0.00 |  |
| Cu4 | 1.58 | 0.32 −0.70 −1.38 | 0.60 |
| Ag29 | 1.81 | 0.82 0.11 1.61 | 0.68 |
| I40 | 2.86 | 2.44 −1.49 −0.01 | 0.44 |
| I38 | 2.92 | −2.18 −1.47 −1.27 | 0.15 |
| I49 | 3.03 | 0.42 1.75 −2.43 | 0.09 |
| I85 | 3.31 | −1.67 −0.33 2.84 | 0.12 |
| Zn27 | 3.41 | −0.55 3.33 −0.49 | 0.13 |
| I43 | 3.55 | 1.09 3.00 1.55 | 0.10 |
| I72 | 3.79 | −2.94 2.40 0.00 | 0.05 |
| I51 | 4.38 | 1.09 −2.18 −3.63 | 0.34 |
| I39 | 4.45 | −0.33 −4.24 1.30 | 0.06 |
| Zn16 | 4.62 | −2.03 −4.09 −0.68 | 0.07 |
| I82 | 4.79 | 2.47 −0.16 4.10 | 0.44 |
| Zn26 | 4.81 | 4.74 −0.27 −0.73 | 0.32 |

These pairs are much closer than any of their kind in the perfect crystal: Cu–Ag at 3.13 Å.

VASP's levels round the last filled one were these, in eV.

```
 k-point     1 :       0.2300   -0.2300    0.2500
  band No.  band energies     occupation
    363       2.6172      2.00000
    364       2.6323      2.00000
    365       2.6425      2.00000
    366       2.7159      2.00000
    367       2.7506      2.00000
    368       2.7944      2.00000
    369       3.0716      0.00000
    370       5.4136      0.00000
    371       5.6929      0.00000
    372       5.6942      0.00000
    373       5.7349      0.00000
    374       5.7729      0.00000
```

The mean potential at the atoms differs from the perfect cell's so that +0.033 eV is added to each, and the perfect cell's highest filled level, 2.796 eV, is taken away. The shares are from VASP's projections on the atoms.

| Band | Level (eV) | Filling | Atoms spanned | Largest shares |
|---|---|---|---|---|
| 368 | 0.03 | 1.00 | 11.7 | Cu10 16%, Cu6 13%, Cu11 13% |
| 369 | 0.31 | 0.00 | 8.7 | Cu4 24%, Ag29 15%, H1 10% |

VASP's potentials at the atoms were these, in eV.

```
       1 -36.7797       2 -51.0003       3 -50.9807       4 -74.1593       5 -72.1926
       6 -72.1189       7 -72.4748       8 -72.2718       9 -72.1539      10 -72.1014
      11 -72.1499      12 -72.3749      13 -72.2013      14 -72.1547      15 -72.2210
      16 -41.9863      17 -41.8920      18 -41.9168      19 -41.9017      20 -41.8358
      21 -41.8517      22 -41.8073      23 -41.8419      24 -41.8270      25 -41.8482
      26 -42.0211      27 -41.9936      28 -79.9082      29 -81.1438      30 -79.8671
      31 -79.8242      32 -79.8366      33 -79.8687      34 -79.8345      35 -79.8597
      36 -79.9079      37 -79.8879      38 -98.3364      39 -97.9380      40 -98.4363
      41 -97.9358      42 -97.8812      43 -98.0660      44 -97.7256      45 -98.0075
      46 -98.0877      47 -97.6519      48 -97.8566      49 -98.2193      50 -97.6495
      51 -98.1227      52 -97.8750      53 -97.7079      54 -97.8860      55 -97.9024
      56 -97.9872      57 -97.8123      58 -97.7831      59 -97.9747      60 -97.9222
      61 -97.7996      62 -97.9011      63 -97.7815      64 -97.8890      65 -97.9680
      66 -97.9794      67 -97.9032      68 -97.5936      69 -97.9195      70 -97.9113
      71 -97.7167      72 -97.9525      73 -97.8872      74 -97.6282      75 -97.9126
      76 -97.8568      77 -97.7080      78 -97.8724      79 -97.8690      80 -97.9276
      81 -97.8291      82 -97.9035      83 -97.9360      84 -97.9136      85 -98.0422
```

The point-charge model gives +0.224 eV for the images. Beyond 6.83 Å the 42 far atoms' potentials differ from the model's by +0.022 V, with a scatter of 0.026 V. So E_corr = 0.224 − (+1)(0.022) = +0.202 eV.

E_defect − E_perfect = −1658.4755 − (−1653.2323) = −5.243 eV.

With the second sampling of k the same atoms gave this.

```
   1 F= -.16584194E+04 E0= -.16584194E+04  d E =-.269427E-17
```

There the difference is −1658.4194 − (−1653.1845) = −5.235 eV. The error bar is √(0.008² + 0.026² + 0.000²), which is rounded to 0.03 eV.

Against the pure elements, with E_F = 0, E_f = −5.243 + (0.202) − (−3.397) + (+1)(2.133) = 0.49 ± 0.03 eV. It becomes 0.49 − (0.00) = 0.49 eV when fixed by the rival phases. The first start shown for this charge has a formation energy lower by 0.053 eV, and that one counts.

##### Charge 0

VASP printed this energy after each step of the relaxation, in eV, and then these last iterations.

```
   1 F= -.16553122E+04 E0= -.16553122E+04  d E =-.695376E-25  mag=     1.0000
   1 F= -.16553767E+04 E0= -.16553767E+04  d E =-.165538E+04  mag=     1.0000
   2 F= -.16554201E+04 E0= -.16554201E+04  d E =-.165542E+04  mag=     1.0000
   3 F= -.16554335E+04 E0= -.16554335E+04  d E =-.165543E+04  mag=     1.0000
   4 F= -.16554383E+04 E0= -.16554383E+04  d E =-.165544E+04  mag=     1.0000
   5 F= -.16554400E+04 E0= -.16554400E+04  d E =-.165544E+04  mag=     1.0000
   6 F= -.16554394E+04 E0= -.16554394E+04  d E =-.165544E+04  mag=     1.0000
   7 F= -.16554398E+04 E0= -.16554398E+04  d E =-.165544E+04  mag=     1.0000
   8 F= -.16554386E+04 E0= -.16554386E+04  d E =-.165544E+04  mag=     1.0000
   9 F= -.16554411E+04 E0= -.16554411E+04  d E =-.165544E+04  mag=     1.0000
  10 F= -.16554411E+04 E0= -.16554411E+04  d E =-.165544E+04  mag=     1.0000
  11 F= -.16554417E+04 E0= -.16554417E+04  d E =-.165544E+04  mag=     1.0000
   1 F= -.16554419E+04 E0= -.16554419E+04  d E =-.786312E-33  mag=     1.0000

       N       E                     dE             d eps       ncg     rms          rms(c)
...
DAV:   3    -0.165545314540E+04    0.32573E-01   -0.15378E-01  2130   0.356E+00    0.112E+00
DAV:   4    -0.165544623612E+04    0.69093E-02   -0.95684E-02  2175   0.308E+00    0.714E-01
DAV:   5    -0.165544106516E+04    0.51710E-02   -0.43237E-02  2385   0.179E+00    0.212E-01
DAV:   6    -0.165544198842E+04   -0.92326E-03   -0.20141E-02  2070   0.398E-01    0.437E-01
DAV:   7    -0.165544194802E+04    0.40396E-04   -0.29671E-03  1995   0.233E-01    0.349E-01
DAV:   8    -0.165544192240E+04    0.25623E-04   -0.23036E-04   960   0.104E-01
   1 F= -.16554419E+04 E0= -.16554419E+04  d E =-.786312E-33  mag=     1.0000

  free  energy   TOTEN  =     -1655.44192240 eV
  energy  without entropy=    -1655.44192240  energy(sigma->0) =    -1655.44192240
```

It has 1 electron more than the nominal charges would give. It started from PET-MAD's structure, with the bonds round one or two ions bent to hold the extra charge, slightly shaken. In 13 steps F fell by 0.13 eV, E0 ended at −1655.4419 eV, and the largest force ended at 0.023 eV/Å. The cell's moment is 1.00 μB. The relaxation and the second sampling of k took 15 min of wall time on 60 CPU cores.

Its atoms are H 1, Na 2 to 3, Cu 4 to 15, Zn 16 to 27, Ag 28 to 37 and I 38 to 85. These are the relaxed atoms nearest to the defect, and any others that moved far or hold much spin, with the moments that VASP found in their spheres.

| Atom | From the defect (Å) | Offset x, y, z (Å) | Moved (Å) | Moment (μB) |
|---|---|---|---|---|
| H1 (the defect's) | 0.00 | 0.00 0.00 0.00 |  | 0.10 |
| Cu4 | 1.58 | 0.44 −0.76 −1.31 | 1.12 | 0.26 |
| Ag29 | 1.83 | 1.07 −0.20 1.47 | 0.44 | 0.12 |
| Zn27 | 2.99 | −0.30 2.86 −0.82 | 0.10 | 0.00 |
| I85 | 3.09 | −1.52 −0.80 2.56 | 0.18 | 0.04 |
| I38 | 3.17 | −1.91 −1.94 −1.64 | 0.06 | 0.03 |
| I49 | 3.19 | 0.59 1.36 −2.83 | 0.07 | 0.03 |
| I40 | 3.22 | 2.53 −1.96 −0.37 | 0.38 | 0.07 |
| I43 | 3.25 | 1.36 2.69 1.23 | 0.08 | 0.03 |
| I72 | 3.37 | −2.72 1.97 −0.32 | 0.03 | 0.00 |
| I82 | 4.75 | 2.72 −0.62 3.84 | 0.33 | 0.01 |
| I39 | 4.82 | −0.15 −4.72 0.98 | 0.04 | 0.00 |
| Ag36 | 4.94 | −1.16 −3.50 3.28 | 0.06 | 0.00 |
| Zn26 | 4.95 | 4.77 −0.77 −1.05 | 0.17 | 0.00 |

These pairs are much closer than any of their kind in the perfect crystal: Cu–Ag at 2.91 Å.

VASP's levels round the last filled one were these, in eV.

```
 spin component 1
 k-point     1 :       0.2300   -0.2300    0.2500
  band No.  band energies     occupation
    364       2.6374      1.00000
    365       2.6663      1.00000
    366       2.6812      1.00000
    367       2.7148      1.00000
    368       2.7709      1.00000
    369       2.9848      1.00000
    370       5.4216      0.00000
    371       5.6961      0.00000
    372       5.7327      0.00000
    373       5.7614      0.00000
    374       5.7676      0.00000
    375       5.8143      0.00000
 spin component 2
 k-point     1 :       0.2300   -0.2300    0.2500
  band No.  band energies     occupation
    363       2.6180      1.00000
    364       2.6465      1.00000
    365       2.6729      1.00000
    366       2.6891      1.00000
    367       2.7199      1.00000
    368       2.7775      1.00000
    369       3.5429      0.00000
    370       5.4276      0.00000
    371       5.7023      0.00000
    372       5.7378      0.00000
    373       5.7667      0.00000
    374       5.7699      0.00000
```

The mean potential at the atoms differs from the perfect cell's so that +0.010 eV is added to each, and the perfect cell's highest filled level, 2.796 eV, is taken away. The shares are from VASP's projections on the atoms.

| Spin | Band | Level (eV) | Filling | Atoms spanned | Largest shares |
|---|---|---|---|---|---|
| up | 369 | 0.20 | 1.00 | 10.2 | Cu4 21%, Ag29 17%, H1 9% |
| up | 370 | 2.64 | 0.00 | 63.7 | Zn17 4%, Zn27 4%, Zn22 3% |
| down | 368 | −0.01 | 1.00 | 19.4 | Cu11 9%, Cu8 9%, Cu10 9% |
| down | 369 | 0.76 | 0.00 | 5.6 | Cu4 35%, Ag29 18%, H1 10% |

But the nominal charges don't describe this state. The lowest empty orbital is led by Cu4, where an electron's potential energy has changed by −1.1 eV, so that ion has been oxidised.

E_defect − E_perfect = −1655.4419 − (−1653.2323) = −2.210 eV.

With the second sampling of k the same atoms gave this.

```
   1 F= -.16553922E+04 E0= -.16553922E+04  d E =-.196723E-17  mag=     1.0000
```

There the difference is −1655.3922 − (−1653.1845) = −2.208 eV. The error bar is √(0.002² + 0.001²), which is rounded to 0.01 eV.

Against the pure elements, with E_F = 0, E_f = −2.210 − (−3.397) = 1.19 ± 0.01 eV. It becomes 1.19 − (0.00) = 1.19 eV when fixed by the rival phases.

##### Charge −1

VASP printed this energy after each step of the relaxation, in eV, and then these last iterations.

```
   1 F= -.16515143E+04 E0= -.16515143E+04  d E =-.132146E-17
   1 F= -.16517231E+04 E0= -.16517231E+04  d E =-.165172E+04
   2 F= -.16518332E+04 E0= -.16518332E+04  d E =-.165183E+04
   3 F= -.16518762E+04 E0= -.16518762E+04  d E =-.165188E+04
   4 F= -.16519089E+04 E0= -.16519089E+04  d E =-.165191E+04
   5 F= -.16519790E+04 E0= -.16519790E+04  d E =-.165198E+04
   6 F= -.16518569E+04 E0= -.16518569E+04  d E =-.165186E+04
   7 F= -.16520323E+04 E0= -.16520323E+04  d E =-.165203E+04
   8 F= -.16520764E+04 E0= -.16520764E+04  d E =-.165208E+04
   9 F= -.16521254E+04 E0= -.16521254E+04  d E =-.165213E+04
  10 F= -.16521445E+04 E0= -.16521445E+04  d E =-.165214E+04
  11 F= -.16521515E+04 E0= -.16521515E+04  d E =-.165215E+04
  12 F= -.16521591E+04 E0= -.16521591E+04  d E =-.165216E+04
  13 F= -.16521630E+04 E0= -.16521630E+04  d E =-.165216E+04
  14 F= -.16521655E+04 E0= -.16521655E+04  d E =-.165217E+04
  15 F= -.16521650E+04 E0= -.16521650E+04  d E =-.165216E+04
  16 F= -.16521679E+04 E0= -.16521679E+04  d E =-.165217E+04
  17 F= -.16521662E+04 E0= -.16521662E+04  d E =-.165217E+04
  18 F= -.16521705E+04 E0= -.16521705E+04  d E =-.165217E+04
  19 F= -.16521703E+04 E0= -.16521703E+04  d E =-.165217E+04
   1 F= -.16521723E+04 E0= -.16521723E+04  d E =-.134718E-24

       N       E                     dE             d eps       ncg     rms          rms(c)
...
DAV:   2    -0.165218636991E+04    0.41080E-01   -0.34751E-01  1095   0.425E+00    0.107E+00
DAV:   3    -0.165217294428E+04    0.13426E-01   -0.77906E-02  1095   0.200E+00    0.633E-01
DAV:   4    -0.165217196553E+04    0.97875E-03   -0.38052E-02  1110   0.158E+00    0.314E-01
DAV:   5    -0.165217217449E+04   -0.20896E-03   -0.13347E-02  1185   0.828E-01    0.222E-01
DAV:   6    -0.165217230642E+04   -0.13193E-03   -0.23399E-03  1020   0.222E-01    0.197E-01
DAV:   7    -0.165217225860E+04    0.47810E-04   -0.20214E-04   465   0.126E-01
   1 F= -.16521723E+04 E0= -.16521723E+04  d E =-.134718E-24

  free  energy   TOTEN  =     -1652.17225860 eV
  energy  without entropy=    -1652.17225860  energy(sigma->0) =    -1652.17225860
```

It has 2 electrons more than the nominal charges would give. It started from PET-MAD's structure, slightly shaken. In 21 steps F fell by 0.66 eV, E0 ended at −1652.1723 eV, and the largest force ended at 0.043 eV/Å. Its electrons are even in number, and this run had no unpaired spins. The relaxation and the second sampling of k took 24 min of wall time on 60 CPU cores.

Its atoms are H 1, Na 2 to 3, Cu 4 to 15, Zn 16 to 27, Ag 28 to 37 and I 38 to 85. These are the relaxed atoms nearest to the defect, and any others that moved far.

| Atom | From the defect (Å) | Offset x, y, z (Å) | Moved (Å) |
|---|---|---|---|
| H1 (the defect's) | 0.00 | 0.00 0.00 0.00 |  |
| Cu4 | 1.58 | 0.70 −0.80 −1.18 | 1.57 |
| Zn27 | 1.77 | 0.00 1.62 −0.71 | 0.74 |
| Ag29 | 2.09 | 1.41 −0.53 1.45 | 0.32 |
| I85 | 3.06 | −1.23 −1.32 2.47 | 0.21 |
| I72 | 3.12 | −2.66 1.58 −0.45 | 0.23 |
| I43 | 3.20 | 1.78 2.39 1.15 | 0.31 |
| I38 | 3.32 | −1.55 −2.32 −1.79 | 0.09 |
| I49 | 3.41 | 0.87 0.89 −3.18 | 0.18 |
| I40 | 3.59 | 2.69 −2.30 −0.56 | 0.24 |
| Cu15 | 4.77 | 0.72 3.39 3.28 | 0.08 |
| I66 | 4.88 | −0.17 4.62 −1.57 | 0.24 |
| Zn19 | 4.91 | −1.75 0.07 4.59 | 0.10 |
| Ag35 | 4.92 | −3.35 3.10 1.83 | 0.12 |

These pairs are much closer than any of their kind in the perfect crystal: Cu–Zn at 2.56 Å, Cu–Ag at 2.74 Å and Ag–Zn at 3.35 Å.

VASP's levels round the last filled one were these, in eV.

```
 k-point     1 :       0.2300   -0.2300    0.2500
  band No.  band energies     occupation
    364       2.6386      2.00000
    365       2.6748      2.00000
    366       2.7055      2.00000
    367       2.7254      2.00000
    368       2.7939      2.00000
    369       3.1168      2.00000
    370       5.4074      0.00000
    371       5.6304      0.00000
    372       5.6757      0.00000
    373       5.7299      0.00000
    374       5.7459      0.00000
    375       5.7898      0.00000
```

The mean potential at the atoms differs from the perfect cell's so that −0.009 eV is added to each, and the perfect cell's highest filled level, 2.796 eV, is taken away. The shares are from VASP's projections on the atoms.

| Band | Level (eV) | Filling | Atoms spanned | Largest shares |
|---|---|---|---|---|
| 369 | 0.31 | 1.00 | 7.1 | Cu4 34%, Ag29 10%, H1 6% |
| 370 | 2.60 | 0.00 | 61.5 | Zn21 4%, Zn22 4%, Zn17 3% |

VASP's potentials at the atoms were these, in eV.

```
       1 -34.8578       2 -51.1437       3 -51.1047       4 -72.4455       5 -72.2590
       6 -72.2618       7 -72.1781       8 -72.1200       9 -72.2348      10 -72.2579
      11 -72.1897      12 -72.1441      13 -72.2654      14 -72.0550      15 -72.1488
      16 -41.8917      17 -41.9926      18 -41.7983      19 -41.9072      20 -41.9401
      21 -42.0202      22 -41.9710      23 -41.9375      24 -41.9733      25 -41.9444
      26 -41.9410      27 -41.5610      28 -79.7738      29 -79.7803      30 -80.0111
      31 -79.9380      32 -79.9424      33 -80.0032      34 -80.0089      35 -79.9051
      36 -79.9627      37 -79.9786      38 -97.8045      39 -97.9316      40 -97.8535
      41 -97.9050      42 -97.9888      43 -97.6293      44 -97.6333      45 -97.9730
      46 -98.0670      47 -97.7005      48 -98.0138      49 -97.6266      50 -97.6468
      51 -97.4252      52 -97.9119      53 -97.8559      54 -97.9697      55 -97.8743
      56 -97.9520      57 -97.8696      58 -97.9030      59 -98.0388      60 -97.9688
      61 -97.9393      62 -98.0852      63 -97.8847      64 -98.0132      65 -97.9575
      66 -97.2893      67 -98.0432      68 -97.7724      69 -97.9922      70 -98.0260
      71 -97.7682      72 -97.6500      73 -98.0550      74 -97.7601      75 -98.0377
      76 -97.9862      77 -97.7601      78 -97.9704      79 -97.9647      80 -98.0280
      81 -97.9248      82 -97.8973      83 -98.0543      84 -97.9470      85 -97.7194
```

The point-charge model gives +0.224 eV for the images. Beyond 6.83 Å the 42 far atoms' potentials differ from the model's by −0.034 V, with a scatter of 0.037 V. So E_corr = 0.224 − (−1)(−0.034) = +0.190 eV.

E_defect − E_perfect = −1652.1723 − (−1653.2323) = 1.060 eV.

With the second sampling of k the same atoms gave this.

```
   1 F= -.16521246E+04 E0= -.16521246E+04  d E =-.568456E-26
```

There the difference is −1652.1246 − (−1653.1845) = 1.060 eV. The error bar is √(0.000² + 0.037² + 0.002²), which is rounded to 0.04 eV.

Against the pure elements, with E_F = 0, E_f = 1.060 + (0.190) − (−3.397) + (−1)(2.133) = 2.51 ± 0.04 eV. It becomes 2.51 − (0.00) = 2.51 eV when fixed by the rival phases.

##### Its transition levels

Its lowest states cross where E_F = (1.19 − (0.44))/1 = 0.75 eV, from +1 to 0 and E_F = (2.51 − (1.19))/1 = 1.33 eV, from 0 to −1.

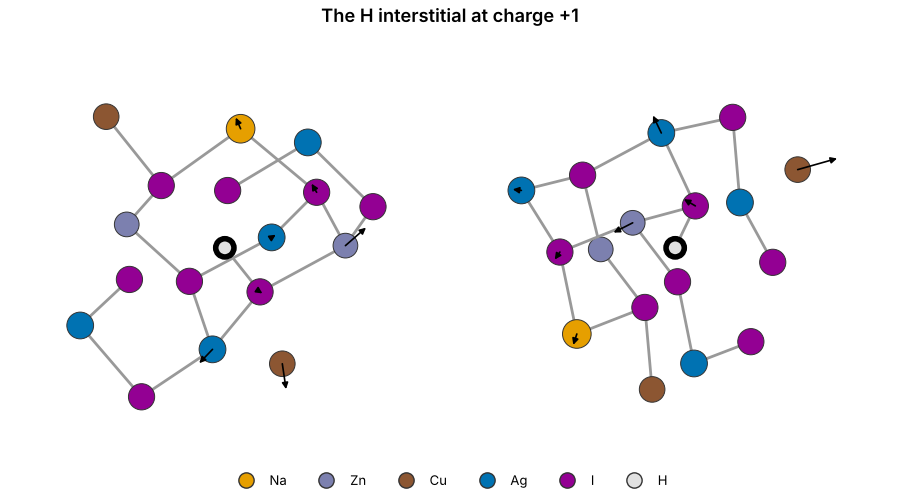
The relaxed atoms within 5.2 Å of the H interstitial at charge +1, in two views. The defect's own atom has a thick black ring. An arrow starts at an atom's new place and shows the move that brought it there, 2 times enlarged, where that is over 0.1 Å.

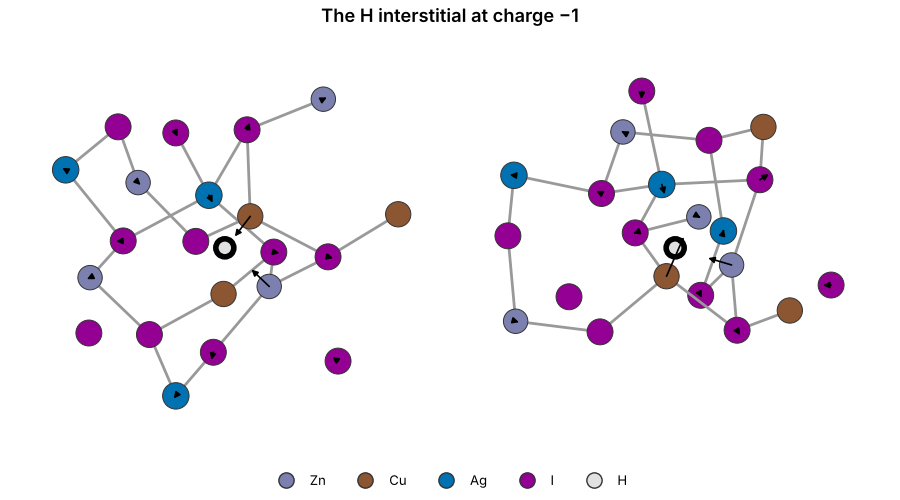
The relaxed atoms within 5.3 Å of the H interstitial at charge −1, in two views. The defect's own atom has a thick black ring. An arrow starts at an atom's new place and shows the move that brought it there, at true scale, where that is over 0.1 Å.

### All the dopants' energies

| Dopant | Charge | fixed by the rival phases (eV) | Error bar (eV) |
|---|---|---|---|
| Sc-on-Zn substitute | +1 | 0.44 | 0.02 |
| Sc-on-Zn substitute | 0 | 2.56 | 0.01 |
| Sc-on-Zn substitute | −1 | 5.93 | 0.05 |
| Te-on-I substitute | 0 | 0.73 | 0.01 |
| Te-on-I substitute | −1 | 2.11 | 0.02 |
| Ca-on-Na substitute | +1 | 0.13 | 0.02 |
| Li-on-Zn substitute | −1 | 1.33 | 0.02 |
| Sr-on-Ag substitute | +1 | 0.54 | 0.02 |
| Sr-on-Ag substitute | 0 | 2.73 | 0.01 |
| Sr-on-Ag substitute | −1 | 5.02 | 0.07 |
| Mg-on-Cu substitute | +1 | −0.07 | 0.01 |
| Mg-on-Cu substitute | 0 | 2.92 | 0.04 |
| H interstitial | +1 | 0.44 | 0.03 |
| H interstitial | 0 | 1.19 | 0.01 |
| H interstitial | −1 | 2.51 | 0.04 |

These are for a Fermi level at the valence band's top. A value that stays negative at the crystal's own Fermi level means that the dopant would alloy with it, or form a compound that wasn't counted.

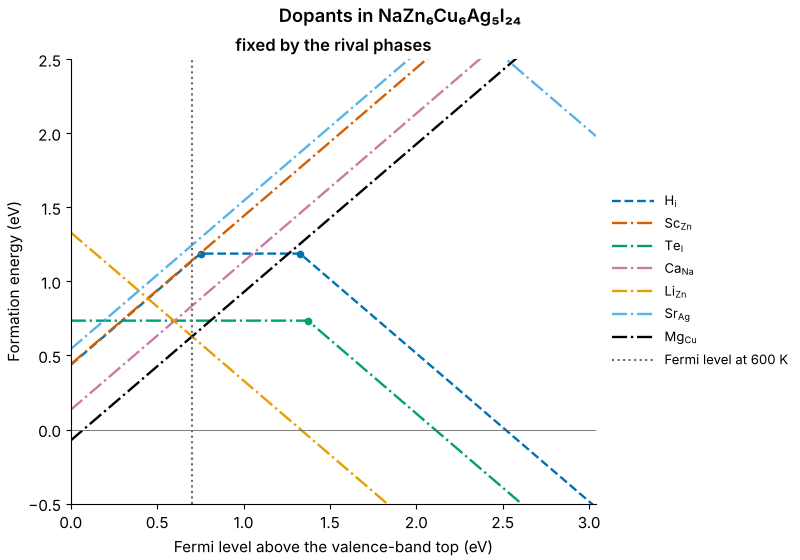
Each dopant's formation energy against the Fermi level, in the lowest of the charge states that gave an energy, at the chemical potentials that the rival phases calculated here fix. A line's slope is the charge, and a dot is a transition level. Each dopant is as rich as its element and the binaries that were calculated allow, and its subscript is the site that it takes, or i between the sites. The dotted line is the Fermi level at which the undoped crystal is neutral at 600 K. Lines above 2.5 eV or below −0.5 eV are cut off.

| Dopant | Transition levels (eV above the valence band's top) |
|---|---|
| Sc-on-Zn substitute | (+1/0) at 2.12 ± 0.01 |
| Te-on-I substitute | (0/−1) at 1.37 ± 0.02 |
| Ca-on-Na substitute | +1 throughout, of the charges tried |
| Li-on-Zn substitute | −1 throughout, of the charges tried |
| Sr-on-Ag substitute | (+1/0) at 2.18 ± 0.02; (0/−1) at 2.29 ± 0.07; at 0 the electron is mainly on a host Zn |
| Mg-on-Cu substitute | (+1/0) at 2.99 ± 0.04 |
| H interstitial | (+1/0) at 0.75 ± 0.02; (0/−1) at 1.33 ± 0.04; at 0 a hole is mainly on a host Cu |

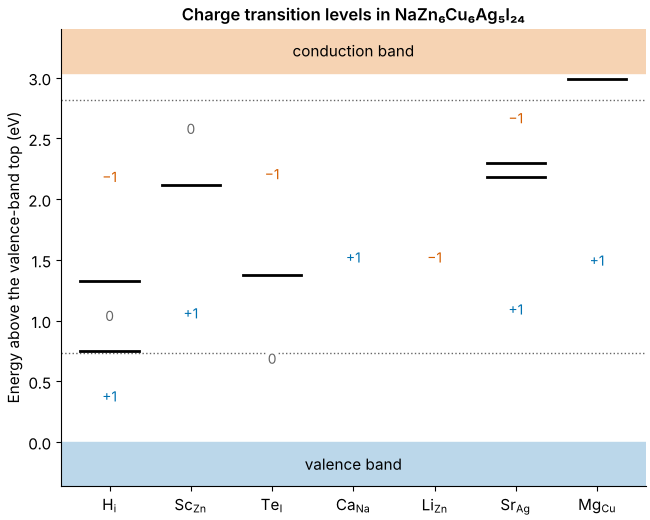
Each dopant's transition levels in the gap, as black bars, with the charge that it takes for a Fermi level between them. Only some charges were tried, so a level can be missing, most of all for a dear defect. One without a bar keeps one of those charges across the gap, and a range too narrow for a label has none. The band edges are HSE06's, and the dotted lines are those of r²SCAN+rVV10.

### What doping would give

For each dopant the neutrality of the crystal was solved again, with 1.0×10¹⁸ of its atoms per cm³ put in whether or not they would dissolve. The native defects reach equilibrium with them at 600 K, and all are then frozen and cooled to 300 K. Where native defects are cheap they take up a dopant's charge, and the carriers stay near the undoped crystal's, which has 1.8×10¹⁴ holes and under 1 electrons per cm³ when fixed by the rival phases.

| Dopant | Condition | Fermi level at 600 K (eV) | Commonest native defect (cm⁻³) | Fermi level at 300 K (eV) | Free holes (cm⁻³) | Free electrons (cm⁻³) | Self-trapped carriers (cm⁻³) | The sought free carrier, middle 68% of 150 draws from the error bars |
|---|---|---|---|---|---|---|---|---|
| Sc-on-Zn substitute | fixed by the rival phases | 0.70 | Ag-on-Na antisite, 7.3×10²⁰ | 0.33 | 1.8×10¹⁴ | under 1 | under 1 | electrons, under 1 |
| Te-on-I substitute | fixed by the rival phases | 0.70 | Ag-on-Na antisite, 7.3×10²⁰ | 0.33 | 1.8×10¹⁴ | under 1 | under 1 | holes, 1.4×10¹⁴ to 2.2×10¹⁴ |
| Ca-on-Na substitute | fixed by the rival phases | 0.70 | Ag-on-Na antisite, 7.3×10²⁰ | 0.33 | 1.8×10¹⁴ | under 1 | under 1 | electrons, under 1 |
| Li-on-Zn substitute | fixed by the rival phases | 0.70 | Ag-on-Na antisite, 7.3×10²⁰ | 0.32 | 1.8×10¹⁴ | under 1 | under 1 | holes, 1.5×10¹⁴ to 2.4×10¹⁴ |
| Sr-on-Ag substitute | fixed by the rival phases | 0.70 | Ag-on-Na antisite, 7.3×10²⁰ | 0.33 | 1.8×10¹⁴ | under 1 | under 1 | electrons, under 1 |
| Mg-on-Cu substitute | fixed by the rival phases | 0.70 | Ag-on-Na antisite, 7.3×10²⁰ | 0.33 | 1.8×10¹⁴ | under 1 | under 1 | electrons, under 1 |
| H interstitial | fixed by the rival phases | 0.70 | Ag-on-Na antisite, 7.3×10²⁰ | 0.73 | 3.1×10⁷ | under 1 | under 1 | electrons, under 1 |

### Limits

Each dopant was tried on one site, from one start for each charge, or from two spin states for a second carrier on an anion or in a d shell, and all of hydrogen's charges started from its neutral structure, with +1 also started as a proton on the one anion nearest to that. One that would rather sit elsewhere, or pair with a native defect, could compensate itself, and that wasn't tested. The error bars leave out the cell's size and the functional.

